# Simulated properties of Cs8Na8LiGaCuAgCl20, polymorph F2 (part 2 of 3)

The nominal charges in Cs8Na8LiGaCuAgCl20 are Cs +1, Na +1, Li +1, Ga +1, Cu +1, Ag +1 and Cl -1. A structure search gave the polymorphs and their orderings their names. “The learned potential” is the interatomic potential of that search. PET-MAD and PET-OMat are open learned potentials, and are named wherever they're used. Our DFT code, like VASP, is a plane-wave DFT code. These logs supplement a report on the compound, whose other calculations supply the inputs that aren't derived here.

F1-1, one ordering of polymorph F2, as relaxed in r²SCAN+rVV10 with no U, in fractional coordinates:
P1; a 9.187, b 10.240, c 13.166, α 101.3, β 106.6, γ 91.7
Cs 0.195 0.696 0.351
Cs 0.778 0.321 0.595
Cs 0.793 0.116 0.872
Cs 0.290 0.973 0.102
Cs 0.277 0.242 0.869
Cs 0.693 0.811 0.084
Cs 0.722 0.515 0.315
Cs 0.248 0.491 0.634
Na 0.623 0.728 0.621
Na 0.386 0.062 0.597
Na 0.997 0.097 0.367
Na 0.605 0.947 0.381
Na 0.387 0.273 0.348
Na 0.988 0.898 0.599
Na 0.274 0.561 0.057
Na 0.987 0.678 0.840
Li 0.312 0.851 0.815
Ga 0.007 0.327 0.163
Cu 0.621 0.489 0.872
Ag 0.889 0.474 0.041
Cl 0.498 0.009 0.934
Cl 0.964 0.094 0.143
Cl 0.880 0.852 0.371
Cl 0.308 0.037 0.381
Cl 0.463 0.731 0.230
Cl 0.657 0.173 0.318
Cl 0.312 0.823 0.632
Cl 0.075 0.937 0.827
Cl 0.101 0.153 0.592
Cl 0.681 0.978 0.597
Cl 0.486 0.509 0.475
Cl 0.906 0.640 0.605
Cl 0.976 0.414 0.863
Cl 0.302 0.665 0.892
Cl 0.528 0.299 0.735
Cl 0.679 0.668 0.816
Cl 0.274 0.331 0.150
Cl 0.082 0.361 0.358
Cl 0.034 0.710 0.076
Cl 0.588 0.462 0.027
Cs has 6 to 9 Cl at 3.25–3.93 Å; Na has 5 or 6 Cl at 2.62–3.20 Å (uncounted ones from 3.24); Li has 4 Cl at 2.30–2.40 Å; Ga has 3 Cl at 2.36–2.51 Å; Cu has 3 Cl at 2.21–2.32 Å; Ag has 3 Cl at 2.61–2.71 Å; Ga–Ag contacts of 2.47 Å.
By those neighbours, the Cs polyhedra share corners, edges and faces with one another and form a three-dimensional network; the Na polyhedra share corners and edges with one another and form a three-dimensional network; no two Li share an anion; no two Ga share an anion; no two Cu share an anion; no two Ag share an anion. All the bonds between cations and anions together form a three-dimensional network.

A calculation below may use another cell or other axes, or relax the structure again.

## Molecular dynamics of Cs8Na8LiGaCuAgCl20, polymorph F2

Classical molecular dynamics in a learned interatomic potential, by velocity Verlet with stochastic rescaling of the velocities and of the cell, which sample the constant-temperature, constant-pressure ensemble. It asks whether the structure survives heat, where it melts, and how its atoms move. The nuclei are classical, which overstates the heat capacity and the expansion of light or stiffly bound atoms near room temperature, and understates their motion. The potential has no explicit electrons. The runs last tens of picoseconds in small boxes, so surviving them shows that nothing happens quickly, and says nothing of slow decomposition.

Polymorph F2 has several orderings. Only F1-1 was run, and it stands for orderings that have 95% of the weight at 300 K. No run is long enough for the orderings to come to equilibrium, so each keeps the one that it began with unless atoms are seen to move.

### The box

Relaxed again in the learned potential, the cell has 40 atoms, with a = 9.221, b = 10.176 and c = 13.198 Å, α = 101.0°, β = 105.9° and γ = 91.2°. Its volume is 29.145 Å³ per atom, 0.6% more than in r²SCAN+rVV10. This is the smallest cell with its shortest edges, and all directions below refer to it.

| Atom | Element | x | y | z |
| --- | --- | --- | --- | --- |
| 1 | Li | 0.3107 | 0.8480 | 0.8152 |
| 2 | Na | 0.6223 | 0.7269 | 0.6220 |
| 3 | Na | 0.3822 | 0.0614 | 0.5951 |
| 4 | Na | 0.9988 | 0.0995 | 0.3702 |
| 5 | Na | 0.6108 | 0.9500 | 0.3828 |
| 6 | Na | 0.3945 | 0.2746 | 0.3467 |
| 7 | Na | 0.9880 | 0.8979 | 0.6011 |
| 8 | Na | 0.2940 | 0.5654 | 0.0628 |
| 9 | Na | 0.9857 | 0.6739 | 0.8389 |
| 10 | Cl | 0.4893 | 0.0059 | 0.9351 |
| 11 | Cl | 0.9644 | 0.0926 | 0.1448 |
| 12 | Cl | 0.8848 | 0.8519 | 0.3714 |
| 13 | Cl | 0.3106 | 0.0394 | 0.3804 |
| 14 | Cl | 0.4713 | 0.7367 | 0.2310 |
| 15 | Cl | 0.6680 | 0.1798 | 0.3253 |
| 16 | Cl | 0.3093 | 0.8216 | 0.6317 |
| 17 | Cl | 0.0746 | 0.9374 | 0.8280 |
| 18 | Cl | 0.0990 | 0.1553 | 0.5936 |
| 19 | Cl | 0.6785 | 0.9776 | 0.5967 |
| 20 | Cl | 0.4865 | 0.5105 | 0.4745 |
| 21 | Cl | 0.9033 | 0.6368 | 0.6048 |
| 22 | Cl | 0.9554 | 0.4058 | 0.8590 |
| 23 | Cl | 0.2938 | 0.6531 | 0.8847 |
| 24 | Cl | 0.5190 | 0.2977 | 0.7333 |
| 25 | Cl | 0.6827 | 0.6848 | 0.8217 |
| 26 | Cl | 0.2745 | 0.3269 | 0.1483 |
| 27 | Cl | 0.0854 | 0.3627 | 0.3556 |
| 28 | Cl | 0.0412 | 0.7016 | 0.0781 |
| 29 | Cl | 0.5937 | 0.4689 | 0.0255 |
| 30 | Cu | 0.6134 | 0.4926 | 0.8609 |
| 31 | Ga | 0.0098 | 0.3249 | 0.1631 |
| 32 | Ag | 0.8882 | 0.4707 | 0.0416 |
| 33 | Cs | 0.2019 | 0.7001 | 0.3518 |
| 34 | Cs | 0.7739 | 0.3191 | 0.5965 |
| 35 | Cs | 0.7826 | 0.1080 | 0.8705 |
| 36 | Cs | 0.2819 | 0.9686 | 0.1004 |
| 37 | Cs | 0.2714 | 0.2460 | 0.8700 |
| 38 | Cs | 0.7032 | 0.8150 | 0.0860 |
| 39 | Cs | 0.7273 | 0.5182 | 0.3165 |
| 40 | Cs | 0.2415 | 0.4889 | 0.6272 |

It was repeated 2×2×2 times, which gives 320 atoms and a box 17.7 Å wide at its narrowest. The time step was 2 fs, set by the lightest atom.

### Heating until it flows

Three independent runs began at 100 K and were heated at 20 K/ps at zero pressure, with the cell free to change size and shape. The first run's table has every element. Each row is a mean over 2 ps. An element's order is the projection of its 20 strongest Bragg amplitudes on those of the crystal at rest, Re Σ F(hkl) F₀(hkl)* / Σ |F₀(hkl)|². Vibration lowers it gently, and melting takes it to 0. Its move is the mean squared shift, in Å², of its atoms' mean positions since two rows before. The order counts as lost from where its mean over the atoms stays under 0.25, which sliding layers or turning groups can bring about too. The box flows from where every element's move stays over 1.5 Å².

| T (K) | Enthalpy (meV/atom) | V (Å³/atom) | Li order | Na order | Cl order | Cu order | Ga order | Ag order | Cs order | Mean order | Li move | Na move | Cl move | Cu move | Ga move | Ag move | Cs move |
| --- | --- | --- | --- | --- | --- | --- | --- | --- | --- | --- | --- | --- | --- | --- | --- | --- | --- |
| 120 | 0.0 | 29.495 | 0.99 | 0.97 | 0.97 | 0.99 | 1.00 | 0.99 | 0.97 | 0.97 | 0.00 | 0.00 | 0.00 | 0.00 | 0.00 | 0.00 | 0.00 |
| 160 | 9.9 | 29.708 | 0.99 | 0.96 | 0.96 | 0.99 | 0.99 | 0.99 | 0.97 | 0.96 | 0.00 | 0.00 | 0.00 | 0.01 | 0.00 | 0.00 | 0.00 |
| 200 | 22.2 | 29.715 | 0.99 | 0.95 | 0.95 | 0.98 | 0.99 | 0.99 | 0.96 | 0.96 | 0.00 | 0.00 | 0.00 | 0.01 | 0.00 | 0.00 | 0.00 |
| 240 | 31.5 | 29.822 | 0.99 | 0.94 | 0.93 | 0.97 | 0.99 | 0.99 | 0.96 | 0.94 | 0.00 | 0.00 | 0.00 | 0.02 | 0.00 | 0.01 | 0.00 |
| 280 | 45.4 | 30.019 | 0.98 | 0.94 | 0.93 | 0.96 | 0.99 | 0.98 | 0.95 | 0.94 | 0.01 | 0.01 | 0.00 | 0.02 | 0.01 | 0.01 | 0.01 |
| 320 | 57.2 | 30.440 | 0.98 | 0.92 | 0.91 | 0.97 | 0.98 | 0.98 | 0.94 | 0.93 | 0.01 | 0.01 | 0.01 | 0.02 | 0.00 | 0.01 | 0.01 |
| 360 | 68.5 | 30.545 | 0.97 | 0.90 | 0.90 | 0.96 | 0.98 | 0.98 | 0.93 | 0.91 | 0.04 | 0.01 | 0.01 | 0.08 | 0.01 | 0.02 | 0.01 |
| 400 | 78.6 | 30.734 | 0.97 | 0.90 | 0.90 | 0.95 | 0.98 | 0.97 | 0.93 | 0.91 | 0.04 | 0.01 | 0.01 | 0.05 | 0.01 | 0.02 | 0.01 |
| 440 | 90.5 | 30.744 | 0.97 | 0.89 | 0.88 | 0.95 | 0.98 | 0.97 | 0.90 | 0.89 | 0.06 | 0.01 | 0.01 | 0.04 | 0.01 | 0.03 | 0.01 |
| 480 | 96.4 | 30.867 | 0.96 | 0.88 | 0.88 | 0.95 | 0.98 | 0.97 | 0.90 | 0.89 | 0.11 | 0.02 | 0.02 | 0.04 | 0.01 | 0.03 | 0.02 |
| 520 | 110.8 | 30.982 | 0.96 | 0.86 | 0.85 | 0.95 | 0.97 | 0.96 | 0.88 | 0.87 | 0.09 | 0.02 | 0.01 | 0.05 | 0.01 | 0.04 | 0.02 |
| 560 | 117.8 | 31.233 | 0.96 | 0.85 | 0.84 | 0.94 | 0.97 | 0.95 | 0.88 | 0.86 | 0.11 | 0.02 | 0.02 | 0.07 | 0.02 | 0.03 | 0.03 |
| 600 | 134.0 | 31.356 | 0.94 | 0.85 | 0.85 | 0.91 | 0.96 | 0.96 | 0.88 | 0.86 | 0.21 | 0.03 | 0.02 | 0.16 | 0.02 | 0.04 | 0.03 |
| 640 | 145.3 | 31.456 | 0.94 | 0.83 | 0.84 | 0.92 | 0.97 | 0.95 | 0.88 | 0.85 | 0.08 | 0.03 | 0.03 | 0.21 | 0.03 | 0.05 | 0.03 |
| 680 | 159.5 | 31.795 | 0.94 | 0.81 | 0.79 | 0.92 | 0.97 | 0.95 | 0.86 | 0.82 | 0.10 | 0.03 | 0.03 | 0.16 | 0.02 | 0.03 | 0.03 |
| 720 | 174.2 | 32.385 | 0.95 | 0.78 | 0.76 | 0.91 | 0.95 | 0.91 | 0.81 | 0.79 | 0.07 | 0.07 | 0.05 | 0.33 | 0.11 | 0.13 | 0.08 |
| 760 | 188.2 | 33.006 | 0.92 | 0.79 | 0.77 | 0.89 | 0.96 | 0.94 | 0.84 | 0.81 | 0.14 | 0.06 | 0.06 | 0.21 | 0.07 | 0.13 | 0.06 |
| 800 | 200.1 | 33.164 | 0.91 | 0.75 | 0.74 | 0.86 | 0.95 | 0.92 | 0.80 | 0.77 | 0.07 | 0.11 | 0.07 | 0.20 | 0.13 | 0.21 | 0.09 |
| 840 | 226.9 | 33.555 | 0.87 | 0.69 | 0.69 | 0.84 | 0.90 | 0.89 | 0.78 | 0.73 | 0.35 | 0.16 | 0.12 | 0.52 | 0.67 | 0.23 | 0.13 |
| 880 | 235.0 | 33.709 | 0.89 | 0.70 | 0.68 | 0.74 | 0.87 | 0.86 | 0.75 | 0.71 | 0.37 | 0.15 | 0.12 | 2.04 | 0.81 | 0.62 | 0.14 |
| 920 | 243.6 | 33.618 | 0.83 | 0.68 | 0.65 | 0.76 | 0.86 | 0.81 | 0.72 | 0.69 | 0.55 | 0.19 | 0.17 | 1.40 | 0.15 | 0.61 | 0.17 |
| 960 | 258.7 | 33.910 | 0.85 | 0.61 | 0.61 | 0.68 | 0.79 | 0.70 | 0.69 | 0.64 | 0.15 | 0.24 | 0.22 | 1.35 | 0.99 | 2.68 | 0.30 |
| 1000 | 282.9 | 34.392 | 0.84 | 0.56 | 0.56 | 0.74 | 0.72 | 0.74 | 0.64 | 0.60 | 1.12 | 0.62 | 0.44 | 1.48 | 1.16 | 0.81 | 0.50 |
| 1040 | 297.1 | 35.354 | 0.75 | 0.43 | 0.40 | 0.70 | 0.58 | 0.63 | 0.51 | 0.46 | 0.99 | 0.76 | 1.37 | 3.03 | 2.92 | 3.65 | 0.78 |
| 1080 | 336.5 | 36.695 | 0.54 | 0.20 | 0.19 | 0.53 | 0.42 | 0.37 | 0.31 | 0.24 | 9.38 | 3.70 | 3.64 | 3.08 | 3.71 | 3.68 | 2.92 |
| 1120 | 369.6 | 38.309 | 0.29 | 0.08 | 0.06 | 0.23 | 0.20 | 0.12 | 0.11 | 0.09 | 24.75 | 10.11 | 9.21 | 7.52 | 10.32 | 14.86 | 9.78 |
| 1160 | 383.9 | 39.375 | 0.11 | 0.03 | 0.01 | 0.09 | 0.14 | 0.09 | -0.01 | 0.02 | 27.40 | 15.67 | 12.47 | 15.75 | 14.19 | 18.78 | 12.91 |
| 1200 | 405.5 | 40.670 | 0.06 | 0.03 | 0.01 | 0.07 | 0.08 | 0.14 | -0.02 | 0.02 | 19.28 | 17.12 | 13.38 | 17.86 | 14.82 | 16.11 | 11.81 |
| 1240 | 413.6 | 40.568 | -0.03 | 0.00 | 0.01 | 0.12 | 0.11 | 0.05 | -0.01 | 0.01 | 12.19 | 17.46 | 16.54 | 18.84 | 19.50 | 23.30 | 14.56 |
| 1280 | 433.1 | 41.397 | 0.00 | -0.01 | 0.00 | 0.14 | 0.02 | 0.04 | -0.03 | 0.00 | 27.46 | 12.47 | 16.81 | 25.94 | 23.04 | 15.67 | 15.56 |
| 1320 | 447.7 | 42.186 | -0.02 | 0.00 | 0.01 | 0.14 | -0.03 | -0.02 | -0.02 | 0.00 | 15.45 | 17.96 | 19.40 | 22.57 | 23.62 | 12.02 | 17.53 |

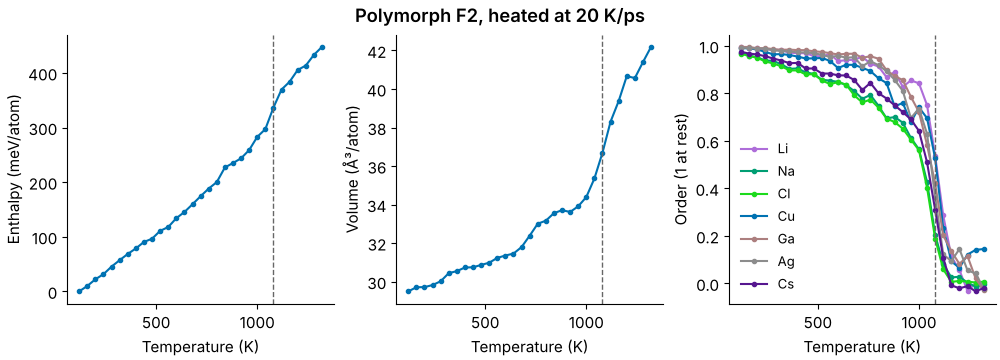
The enthalpy (from the first point), volume and each element's order as polymorph F2 is heated at 20 K/ps in the learned potential. The dashed line, at 1080 K, is where the order's mean over the atoms falls under 0.25 for good.

Heated at 20 K/ps, the crystal lost its order at about 1080 K and flowed from there. A perfect crystal with no surface superheats at this rate, so it would melt below where it flowed.

Another run, with the order's mean over the atoms, and the least move among the elements:

| T (K) | Enthalpy (meV/atom) | V (Å³/atom) | Mean order | Move |
| --- | --- | --- | --- | --- |
| 120 | 0.0 | 29.371 | 0.97 | 0.00 |
| 160 | 10.5 | 29.495 | 0.95 | 0.00 |
| 200 | 20.5 | 29.770 | 0.96 | 0.00 |
| 240 | 31.6 | 29.915 | 0.94 | 0.00 |
| 280 | 44.1 | 30.048 | 0.93 | 0.00 |
| 320 | 51.4 | 29.977 | 0.92 | 0.01 |
| 360 | 67.2 | 30.329 | 0.90 | 0.01 |
| 400 | 73.9 | 30.629 | 0.91 | 0.01 |
| 440 | 83.5 | 30.496 | 0.91 | 0.01 |
| 480 | 99.8 | 30.777 | 0.88 | 0.02 |
| 520 | 114.7 | 31.409 | 0.88 | 0.01 |
| 560 | 120.7 | 31.344 | 0.87 | 0.01 |
| 600 | 130.0 | 31.599 | 0.87 | 0.02 |
| 640 | 148.3 | 32.086 | 0.83 | 0.02 |
| 680 | 165.7 | 32.207 | 0.79 | 0.02 |
| 720 | 178.4 | 32.209 | 0.81 | 0.04 |
| 760 | 180.4 | 32.082 | 0.79 | 0.06 |
| 800 | 195.2 | 32.554 | 0.80 | 0.07 |
| 840 | 209.4 | 33.418 | 0.74 | 0.12 |
| 880 | 225.6 | 33.666 | 0.71 | 0.11 |
| 920 | 238.5 | 33.390 | 0.73 | 0.17 |
| 960 | 253.2 | 33.731 | 0.64 | 0.25 |
| 1000 | 273.0 | 34.536 | 0.62 | 0.24 |
| 1040 | 302.6 | 34.915 | 0.51 | 0.97 |
| 1080 | 334.7 | 35.587 | 0.26 | 3.14 |
| 1120 | 361.7 | 37.345 | 0.05 | 7.83 |
| 1160 | 374.6 | 37.968 | 0.02 | 5.39 |
| 1200 | 395.5 | 39.018 | 0.02 | 9.71 |
| 1240 | 411.0 | 40.036 | 0.01 | 14.66 |
| 1280 | 437.0 | 41.311 | 0.02 | 9.47 |
| 1320 | 455.8 | 43.113 | 0.00 | 17.68 |

Another run, with the order's mean over the atoms, and the least move among the elements:

| T (K) | Enthalpy (meV/atom) | V (Å³/atom) | Mean order | Move |
| --- | --- | --- | --- | --- |
| 120 | 0.0 | 29.480 | 0.98 | 0.00 |
| 160 | 9.2 | 29.722 | 0.97 | 0.00 |
| 200 | 19.4 | 29.775 | 0.97 | 0.00 |
| 240 | 30.4 | 30.163 | 0.95 | 0.00 |
| 280 | 43.1 | 29.978 | 0.94 | 0.00 |
| 320 | 53.5 | 30.276 | 0.93 | 0.00 |
| 360 | 63.6 | 30.471 | 0.94 | 0.01 |
| 400 | 77.1 | 30.272 | 0.92 | 0.01 |
| 440 | 89.7 | 30.764 | 0.92 | 0.01 |
| 480 | 100.8 | 31.077 | 0.90 | 0.01 |
| 520 | 112.0 | 30.913 | 0.87 | 0.01 |
| 560 | 131.4 | 31.312 | 0.85 | 0.02 |
| 600 | 139.4 | 31.338 | 0.84 | 0.02 |
| 640 | 145.8 | 31.639 | 0.84 | 0.02 |
| 680 | 155.5 | 31.601 | 0.82 | 0.04 |
| 720 | 173.0 | 32.129 | 0.81 | 0.04 |
| 760 | 184.4 | 32.329 | 0.78 | 0.06 |
| 800 | 188.7 | 32.254 | 0.81 | 0.04 |
| 840 | 206.4 | 32.462 | 0.77 | 0.08 |
| 880 | 223.5 | 33.158 | 0.72 | 0.08 |
| 920 | 233.9 | 33.683 | 0.72 | 0.14 |
| 960 | 260.5 | 34.355 | 0.65 | 0.27 |
| 1000 | 279.4 | 34.874 | 0.58 | 0.39 |
| 1040 | 305.0 | 35.711 | 0.44 | 1.26 |
| 1080 | 325.2 | 36.244 | 0.19 | 2.51 |
| 1120 | 356.4 | 36.846 | 0.06 | 5.37 |
| 1160 | 374.2 | 37.145 | 0.02 | 9.99 |
| 1200 | 390.1 | 38.348 | 0.01 | 12.46 |
| 1240 | 415.2 | 39.479 | -0.01 | 5.85 |
| 1280 | 437.6 | 41.094 | 0.00 | 11.45 |
| 1320 | 447.6 | 41.507 | -0.02 | 13.66 |

Read in the same way, the runs give:

| Run | Order lost (K) | Flows (K) |
| --- | --- | --- |
| 1 | 1080 | 1080 |
| 2 | 1120 | 1080 |
| 3 | 1080 | 1080 |

Over 3 independent heating runs the order was lost at 1093 ± 20 K. That error is the runs' scatter, and leaves out the potential's own. It is the standard error of the mean, or half the step between rows if that is larger.

### The crystal beside its own melt

A second copy of the box was melted, and cooled to 800 K. That melt and the crystal were each followed there for 8 ps at zero pressure. The enthalpy is from the crystal at rest. Errors are from five blocks, and are doubled, since blocks so short are correlated.

|  | Enthalpy (meV/atom) | V (Å³/atom) |
| --- | --- | --- |
| Crystal | 231.4 ± 5.9 | 32.722 ± 0.299 |
| Melt | 301.2 ± 4.0 | 36.839 ± 0.340 |

So the heat of melting at that temperature is 301.2 − 231.4 = 70 ± 7 meV per atom, and the volume changes by 36.839/32.722 − 1 = 13%. A melt that is thick at that temperature may not have had time to settle, which those errors leave out.

A surface takes away the barrier to melting, so such a melt was stacked on a slab of the crystal 37.2 Å thick, cut across the a axis where that leaves the least dipole. That gave 960 atoms, 58.9 Å long, with two interfaces of 571 Å². Copies settled for 4 ps at each temperature and then ran for 40 ps at zero pressure. Melting takes up heat and freezing gives it out, so the enthalpy shows which side grows. The table has it in meV per atom, from the mean of each run's first three values.

| Time (ps) | 650 K | 730 K | 810 K | 890 K | 970 K | 1060 K |
| --- | --- | --- | --- | --- | --- | --- |
| 1 | 2.0 | 2.7 | -1.4 | -2.1 | -8.6 | -11.6 |
| 3 | -0.2 | -0.1 | 0.4 | -3.7 | 2.7 | 4.4 |
| 5 | -1.8 | -2.6 | 1.0 | 5.8 | 5.9 | 7.2 |
| 7 | 1.4 | -1.0 | 0.7 | 5.9 | 8.9 | 3.9 |
| 9 | 2.9 | -0.5 | 5.7 | 9.5 | 5.0 | 10.8 |
| 11 | 3.0 | -2.8 | 9.7 | 15.9 | 7.2 | 11.3 |
| 13 | 2.5 | -1.6 | 8.1 | 18.5 | 9.5 | 19.4 |
| 15 | 3.4 | -0.3 | 12.9 | 18.0 | 12.4 | 14.9 |
| 17 | 1.5 | 6.2 | 8.4 | 24.1 | 12.1 | 19.1 |
| 19 | 1.7 | 5.0 | 15.1 | 25.5 | 9.7 | 14.8 |
| 21 | 1.9 | 6.9 | 14.5 | 26.6 | 10.9 | 22.7 |
| 23 | 2.7 | 7.0 | 15.1 | 28.8 | 21.2 | 19.1 |
| 25 | 1.1 | 5.0 | 18.3 | 28.9 | 18.0 | 17.3 |
| 27 | -1.4 | 8.4 | 22.4 | 23.6 | 17.1 | 17.7 |
| 29 | 1.9 | 2.7 | 22.4 | 26.2 | 22.8 | 15.5 |
| 31 | -0.1 | 6.8 | 23.8 | 19.4 | 20.9 | 14.0 |
| 33 | -0.1 | 3.0 | 27.3 | 15.9 | 17.6 | 10.3 |
| 35 | 1.8 | 6.0 | 20.7 | 20.4 | 15.1 | 12.8 |
| 37 | -0.5 | 3.0 | 26.2 | 19.3 | 19.0 | 16.5 |
| 39 | -0.8 | 4.5 | 26.8 | 19.6 | 24.1 | 13.5 |

The mean of the last three values, over the heat of melting of 70 meV per atom, is the run's rise, which is about the share of the box that melted between those times. It misses what melted sooner, so it can be small in a hot run whose slab has gone. Its error is from the scatter between successive values, taken 1.6 times since they are correlated. The table also gives the share of each element's atoms in the slab that ended within 1.5 Å of where they began, and the share of the melt's atoms within 0.7 Å of the crystal's lattice, carried on beyond its faces, at the start and at the end. A run melts if its rise is over 6% and over twice its error. If instead no element kept 30% of its places, its slab counts as gone, by melting while it settled, provided that a colder run melted. Otherwise it has only left its places, as sliding would do too. It grows if half the melt ends on the lattice, or if the enthalpy fell by 6% and the share on the lattice rose by 10 points, since a cold melt also gives out heat by relaxing.

| T (K) | Rise (%) | Li kept (%) | Na kept (%) | Cl kept (%) | Cu kept (%) | Ga kept (%) | Ag kept (%) | Cs kept (%) | Melt on the lattice (%) | Verdict |
| --- | --- | --- | --- | --- | --- | --- | --- | --- | --- | --- |
| 650 | 0 ± 2 | 62 | 86 | 80 | 81 | 81 | 88 | 85 | 1 to 1 | steady |
| 730 | 6 ± 4 | 56 | 64 | 67 | 62 | 50 | 56 | 65 | 2 to 2 | steady |
| 810 | 35 ± 4 | 0 | 5 | 4 | 0 | 6 | 0 | 2 | 2 to 2 | melts |
| 890 | 28 ± 5 | 0 | 1 | 1 | 0 | 0 | 0 | 1 | 2 to 1 | melts |
| 970 | 28 ± 6 | 0 | 0 | 0 | 0 | 0 | 0 | 0 | 1 to 2 | melts |
| 1060 | 20 ± 7 | 0 | 0 | 0 | 0 | 0 | 0 | 0 | 2 to 3 | melts |

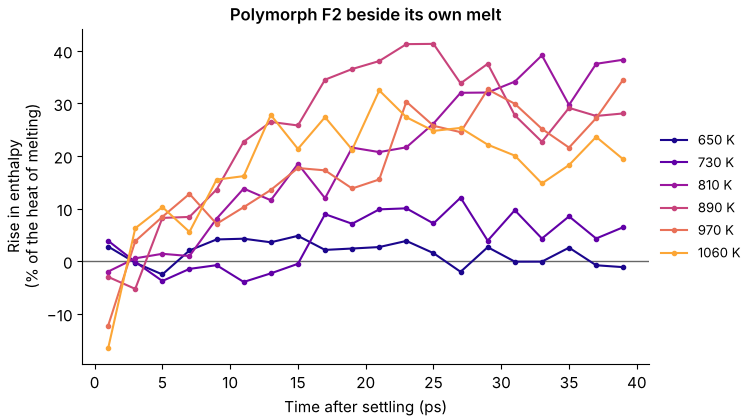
The enthalpy of a box of polymorph F2 and its melt against time, at 6 temperatures, from each run's start and as a share of the heat of melting. A rising line is melting, and a falling one is growth or a relaxing melt. A level line is a slab that neither melts nor grows, or one that has already gone.

Beside its own melt it melted from 810 K, and at 730 K did not clearly melt in 40 ps. It was never seen to grow, so the melting point may be well below 810 K, and below runs in which the slab stood. A complex crystal grows far more slowly than it melts, and a slab this thin can melt a little below the bulk. This is melting to a liquid of the same composition, and a real sample may first split into other compounds, which takes longer than any of these runs.

### Runs at fixed temperatures

Independent runs began from the crystal at rest. Each settled for 10 ps and was measured for 20 ps at zero pressure, and then ran for 20 ps in its mean cell with a weak thermostat, so that the vibrations are undisturbed. The temperatures were chosen from the runs above. The enthalpy is measured from the crystal at rest, and errors are from five blocks.

| T set (K) | T found (K) | Enthalpy (meV/atom) | V (Å³/atom) | a (Å) | b (Å) | c (Å) | α (°) | β (°) | γ (°) |
| --- | --- | --- | --- | --- | --- | --- | --- | --- | --- |
| 300 | 299 | 79.7 ± 0.8 | 30.161 ± 0.046 | 9.381 ± 0.009 | 10.247 ± 0.007 | 13.327 ± 0.012 | 101.23 ± 0.17 | 105.48 ± 0.11 | 91.66 ± 0.09 |
| 400 | 403 | 109.1 ± 1.5 | 30.666 ± 0.037 | 9.355 ± 0.019 | 10.331 ± 0.027 | 13.479 ± 0.020 | 101.19 ± 0.20 | 105.58 ± 0.13 | 91.41 ± 0.18 |
| 500 | 495 | 136.1 ± 0.7 | 31.189 ± 0.057 | 9.499 ± 0.018 | 10.258 ± 0.018 | 13.545 ± 0.029 | 100.33 ± 0.23 | 105.45 ± 0.28 | 91.44 ± 0.22 |
| 575 | 582 | 161.6 ± 1.9 | 31.537 ± 0.114 | 9.513 ± 0.024 | 10.311 ± 0.025 | 13.588 ± 0.020 | 100.64 ± 0.23 | 105.27 ± 0.10 | 90.38 ± 0.16 |
| 675 | 679 | 192.4 ± 2.6 | 32.189 ± 0.101 | 9.619 ± 0.036 | 10.426 ± 0.028 | 13.651 ± 0.019 | 101.13 ± 0.42 | 105.92 ± 0.36 | 91.08 ± 0.16 |

A run that is still changing shows a drift. These are successive tenths of each measured stretch, as the enthalpy in meV per atom and V in Å³ per atom.

| Tenth | 300 K | 400 K | 500 K | 575 K | 675 K |
| --- | --- | --- | --- | --- | --- |
| 1 | 79.5, 30.387 | 109.5, 30.854 | 141.1, 31.210 | 158.3, 31.366 | 189.8, 32.011 |
| 2 | 79.5, 30.221 | 109.0, 30.594 | 133.2, 31.040 | 158.0, 31.114 | 185.1, 32.070 |
| 3 | 82.9, 30.020 | 111.6, 30.742 | 133.5, 30.974 | 154.9, 31.319 | 195.7, 32.082 |
| 4 | 81.1, 30.132 | 117.8, 30.732 | 138.0, 31.174 | 159.3, 31.308 | 185.5, 31.661 |
| 5 | 81.3, 30.298 | 111.9, 30.739 | 138.6, 31.036 | 165.8, 31.581 | 188.2, 32.199 |
| 6 | 81.0, 30.178 | 103.1, 30.690 | 132.8, 31.170 | 165.5, 31.840 | 196.8, 32.635 |
| 7 | 78.3, 30.169 | 105.1, 30.596 | 129.2, 31.286 | 168.0, 31.950 | 201.9, 32.184 |
| 8 | 78.4, 30.046 | 107.8, 30.616 | 138.8, 31.259 | 164.2, 31.717 | 202.7, 32.505 |
| 9 | 78.5, 30.203 | 108.5, 30.643 | 141.1, 31.460 | 161.6, 31.561 | 191.1, 32.307 |
| 10 | 76.4, 29.960 | 107.1, 30.458 | 135.0, 31.287 | 160.7, 31.611 | 187.6, 32.231 |

Straight lines were put through the runs at 300, 400, 500, 575 and 675 K. They take the two coldest runs, and further ones for as long as the framework stands, no element diffuses and the relaxed frame stays within 3 meV per atom of the coldest's (below). A line's slope is Σ (T − T̄) y / Σ (T − T̄)², where T is the temperature found and Σ (T − T̄)² = 88247 K². With y = ln V, the volume's expansion is 14.864/88247 = 168 ± 8 × 10⁻⁶/K. The same for a, b and c gives 71 ± 16, 35 ± 18 and 60 ± 8 × 10⁻⁶/K. With y the enthalpy in meV, the heat capacity is 26122/88247 = 0.2960 meV/K per atom, or 3.43 ± 0.07 k. The errors are from the blocks' errors, or from the points' scatter about the line where that is larger. These are means over that range with classical nuclei, and a classical harmonic crystal has exactly 3 k.

### Whether it survives

The last frame of each run was relaxed at 0 K, cell and all. A crystal that only vibrated returns to its starting energy, one that gathered defects ends above it, and an end below it is a lower structure or distortion that this box can hold. The framework counts as standing if the order's mean over the atoms is over 0.2 and some element's is over 0.3.

| T (K) | Li order | Na order | Cl order | Cu order | Ga order | Ag order | Cs order | Mean order | Relaxed energy (meV/atom) | Relaxed V (Å³/atom) | Atoms off their sites |
| --- | --- | --- | --- | --- | --- | --- | --- | --- | --- | --- | --- |
| 300 | 0.98 | 0.93 | 0.92 | 0.97 | 0.99 | 0.98 | 0.95 | 0.93 | 0.0 | 29.142 | 0 |
| 400 | 0.97 | 0.90 | 0.90 | 0.95 | 0.98 | 0.97 | 0.92 | 0.91 | 0.0 | 29.140 | 0 |
| 500 | 0.96 | 0.88 | 0.87 | 0.95 | 0.98 | 0.96 | 0.90 | 0.89 | 0.7 | 29.148 | 2 Li |
| 575 | 0.94 | 0.86 | 0.85 | 0.93 | 0.97 | 0.95 | 0.88 | 0.87 | 0.4 | 29.141 | 1 Li |
| 675 | 0.93 | 0.80 | 0.79 | 0.91 | 0.95 | 0.94 | 0.84 | 0.82 | 0.4 | 29.142 | 1 Li |

The framework stood for 50 ps at 300, 400, 500, 575 and 675 K. Relaxed at 0 K, the last frame from 300 and 400 K returned to the starting structure. That from 500 K ended 0.7 meV per atom above the starting structure, with 2 atoms more than 0.7 Å from any starting site of their element. That from 675 K ended level with the starting structure, with 1 atom more than 0.7 Å from any starting site of its element, and 575 K gave such a state too. Most Li atoms were at some time over 1 Å from their first site at 675 K, though no D was resolved. Wide swings, groups that turn or tilt, and a few hops can each do that. Most Cu atoms were at some time over 1 Å from their first site at 575 K, though no D was resolved. Wide swings, groups that turn or tilt, and a few hops can each do that. No element's own diffusion was resolved while the framework stood.

### Thermal motion

The atoms' paths were followed over the last 40 ps of each run.

The mean squared displacement of Li, in Å²:

| Time (ps) | 300 K | 400 K | 500 K | 575 K | 675 K |
| --- | --- | --- | --- | --- | --- |
| 0.05 | 0.112 | 0.163 | 0.215 | 0.259 | 0.316 |
| 0.10 | 0.112 | 0.177 | 0.249 | 0.322 | 0.405 |
| 0.15 | 0.177 | 0.264 | 0.374 | 0.457 | 0.560 |
| 0.25 | 0.193 | 0.310 | 0.464 | 0.580 | 0.716 |
| 0.45 | 0.228 | 0.372 | 0.577 | 0.739 | 0.906 |
| 0.75 | 0.239 | 0.413 | 0.629 | 0.827 | 1.001 |
| 1.35 | 0.223 | 0.423 | 0.609 | 0.797 | 0.981 |
| 2.30 | 0.214 | 0.409 | 0.582 | 0.796 | 0.951 |
| 4.00 | 0.206 | 0.401 | 0.604 | 0.764 | 0.956 |
| 6.00 | 0.228 | 0.406 | 0.627 | 0.772 | 0.998 |
| 8.00 | 0.209 | 0.444 | 0.600 | 0.774 | 0.978 |
| 10.00 | 0.218 | 0.416 | 0.541 | 0.760 | 0.886 |
| 12.00 | 0.190 | 0.413 | 0.628 | 0.767 | 1.095 |
| 14.00 | 0.222 | 0.435 | 0.658 | 0.771 | 1.042 |
| 16.00 | 0.193 | 0.429 | 0.542 | 0.774 | 0.947 |

The mean squared displacement of Na, in Å²:

| Time (ps) | 300 K | 400 K | 500 K | 575 K | 675 K |
| --- | --- | --- | --- | --- | --- |
| 0.05 | 0.067 | 0.092 | 0.112 | 0.132 | 0.156 |
| 0.10 | 0.164 | 0.228 | 0.281 | 0.334 | 0.400 |
| 0.15 | 0.199 | 0.281 | 0.355 | 0.425 | 0.525 |
| 0.25 | 0.213 | 0.299 | 0.389 | 0.464 | 0.598 |
| 0.45 | 0.214 | 0.301 | 0.399 | 0.482 | 0.641 |
| 0.75 | 0.221 | 0.309 | 0.414 | 0.498 | 0.674 |
| 1.35 | 0.210 | 0.292 | 0.390 | 0.474 | 0.633 |
| 2.30 | 0.202 | 0.287 | 0.380 | 0.457 | 0.622 |
| 4.00 | 0.199 | 0.293 | 0.395 | 0.476 | 0.623 |
| 6.00 | 0.203 | 0.292 | 0.392 | 0.470 | 0.640 |
| 8.00 | 0.200 | 0.301 | 0.389 | 0.479 | 0.641 |
| 10.00 | 0.205 | 0.297 | 0.396 | 0.487 | 0.633 |
| 12.00 | 0.205 | 0.290 | 0.388 | 0.480 | 0.658 |
| 14.00 | 0.211 | 0.281 | 0.386 | 0.469 | 0.645 |
| 16.00 | 0.206 | 0.281 | 0.395 | 0.480 | 0.649 |

The mean squared displacement of Cl, in Å²:

| Time (ps) | 300 K | 400 K | 500 K | 575 K | 675 K |
| --- | --- | --- | --- | --- | --- |
| 0.05 | 0.046 | 0.062 | 0.076 | 0.089 | 0.105 |
| 0.10 | 0.126 | 0.172 | 0.213 | 0.252 | 0.301 |
| 0.15 | 0.175 | 0.242 | 0.305 | 0.365 | 0.445 |
| 0.25 | 0.190 | 0.271 | 0.352 | 0.429 | 0.547 |
| 0.45 | 0.212 | 0.294 | 0.384 | 0.473 | 0.612 |
| 0.75 | 0.212 | 0.298 | 0.394 | 0.490 | 0.648 |
| 1.35 | 0.196 | 0.277 | 0.359 | 0.453 | 0.591 |
| 2.30 | 0.189 | 0.272 | 0.356 | 0.442 | 0.575 |
| 4.00 | 0.192 | 0.277 | 0.373 | 0.457 | 0.579 |
| 6.00 | 0.197 | 0.271 | 0.352 | 0.453 | 0.603 |
| 8.00 | 0.191 | 0.282 | 0.361 | 0.466 | 0.609 |
| 10.00 | 0.189 | 0.274 | 0.365 | 0.453 | 0.584 |
| 12.00 | 0.187 | 0.270 | 0.348 | 0.446 | 0.616 |
| 14.00 | 0.187 | 0.267 | 0.362 | 0.465 | 0.614 |
| 16.00 | 0.195 | 0.273 | 0.361 | 0.464 | 0.602 |

The mean squared displacement of Cu, in Å²:

| Time (ps) | 300 K | 400 K | 500 K | 575 K | 675 K |
| --- | --- | --- | --- | --- | --- |
| 0.05 | 0.027 | 0.036 | 0.045 | 0.052 | 0.062 |
| 0.10 | 0.091 | 0.122 | 0.151 | 0.176 | 0.208 |
| 0.15 | 0.175 | 0.236 | 0.293 | 0.343 | 0.401 |
| 0.25 | 0.348 | 0.469 | 0.588 | 0.694 | 0.794 |
| 0.45 | 0.477 | 0.657 | 0.861 | 1.044 | 1.182 |
| 0.75 | 0.502 | 0.690 | 0.910 | 1.105 | 1.318 |
| 1.35 | 0.426 | 0.602 | 0.765 | 0.993 | 1.284 |
| 2.30 | 0.390 | 0.604 | 0.837 | 1.031 | 1.303 |
| 4.00 | 0.427 | 0.587 | 0.816 | 1.049 | 1.265 |
| 6.00 | 0.425 | 0.590 | 0.802 | 1.023 | 1.230 |
| 8.00 | 0.377 | 0.560 | 0.793 | 1.106 | 1.300 |
| 10.00 | 0.403 | 0.587 | 0.753 | 0.822 | 1.337 |
| 12.00 | 0.374 | 0.569 | 0.739 | 0.995 | 1.277 |
| 14.00 | 0.406 | 0.559 | 0.789 | 1.181 | 1.206 |
| 16.00 | 0.472 | 0.607 | 0.791 | 1.059 | 1.243 |

The mean squared displacement of Ga, in Å²:

| Time (ps) | 300 K | 400 K | 500 K | 575 K | 675 K |
| --- | --- | --- | --- | --- | --- |
| 0.05 | 0.022 | 0.030 | 0.037 | 0.043 | 0.051 |
| 0.10 | 0.059 | 0.084 | 0.101 | 0.121 | 0.144 |
| 0.15 | 0.100 | 0.143 | 0.169 | 0.205 | 0.248 |
| 0.25 | 0.172 | 0.248 | 0.294 | 0.360 | 0.447 |
| 0.45 | 0.193 | 0.285 | 0.355 | 0.451 | 0.595 |
| 0.75 | 0.190 | 0.272 | 0.347 | 0.440 | 0.615 |
| 1.35 | 0.156 | 0.228 | 0.287 | 0.379 | 0.557 |
| 2.30 | 0.164 | 0.235 | 0.298 | 0.374 | 0.548 |
| 4.00 | 0.155 | 0.243 | 0.331 | 0.378 | 0.549 |
| 6.00 | 0.152 | 0.242 | 0.303 | 0.351 | 0.547 |
| 8.00 | 0.152 | 0.254 | 0.313 | 0.402 | 0.579 |
| 10.00 | 0.137 | 0.225 | 0.314 | 0.364 | 0.510 |
| 12.00 | 0.153 | 0.252 | 0.310 | 0.354 | 0.547 |
| 14.00 | 0.138 | 0.223 | 0.312 | 0.424 | 0.578 |
| 16.00 | 0.166 | 0.228 | 0.321 | 0.445 | 0.523 |

The mean squared displacement of Ag, in Å²:

| Time (ps) | 300 K | 400 K | 500 K | 575 K | 675 K |
| --- | --- | --- | --- | --- | --- |
| 0.05 | 0.016 | 0.023 | 0.028 | 0.031 | 0.038 |
| 0.10 | 0.055 | 0.077 | 0.094 | 0.107 | 0.132 |
| 0.15 | 0.105 | 0.148 | 0.180 | 0.205 | 0.256 |
| 0.25 | 0.203 | 0.294 | 0.359 | 0.419 | 0.531 |
| 0.45 | 0.287 | 0.441 | 0.540 | 0.684 | 0.900 |
| 0.75 | 0.274 | 0.399 | 0.512 | 0.689 | 0.950 |
| 1.35 | 0.214 | 0.323 | 0.395 | 0.547 | 0.786 |
| 2.30 | 0.233 | 0.345 | 0.434 | 0.567 | 0.804 |
| 4.00 | 0.209 | 0.339 | 0.426 | 0.569 | 0.776 |
| 6.00 | 0.225 | 0.333 | 0.463 | 0.532 | 0.799 |
| 8.00 | 0.208 | 0.371 | 0.410 | 0.631 | 0.816 |
| 10.00 | 0.204 | 0.323 | 0.439 | 0.589 | 0.784 |
| 12.00 | 0.194 | 0.339 | 0.428 | 0.585 | 0.835 |
| 14.00 | 0.208 | 0.321 | 0.412 | 0.652 | 0.871 |
| 16.00 | 0.204 | 0.356 | 0.373 | 0.589 | 0.825 |

The mean squared displacement of Cs, in Å²:

| Time (ps) | 300 K | 400 K | 500 K | 575 K | 675 K |
| --- | --- | --- | --- | --- | --- |
| 0.05 | 0.014 | 0.019 | 0.023 | 0.027 | 0.032 |
| 0.10 | 0.051 | 0.068 | 0.085 | 0.100 | 0.116 |
| 0.15 | 0.100 | 0.136 | 0.170 | 0.200 | 0.234 |
| 0.25 | 0.199 | 0.273 | 0.346 | 0.411 | 0.488 |
| 0.45 | 0.263 | 0.376 | 0.498 | 0.617 | 0.756 |
| 0.75 | 0.208 | 0.294 | 0.403 | 0.519 | 0.670 |
| 1.35 | 0.200 | 0.286 | 0.374 | 0.475 | 0.611 |
| 2.30 | 0.193 | 0.276 | 0.372 | 0.461 | 0.581 |
| 4.00 | 0.197 | 0.288 | 0.381 | 0.484 | 0.593 |
| 6.00 | 0.198 | 0.285 | 0.382 | 0.489 | 0.601 |
| 8.00 | 0.197 | 0.294 | 0.373 | 0.491 | 0.618 |
| 10.00 | 0.189 | 0.283 | 0.368 | 0.480 | 0.591 |
| 12.00 | 0.181 | 0.284 | 0.365 | 0.459 | 0.590 |
| 14.00 | 0.189 | 0.285 | 0.378 | 0.489 | 0.621 |
| 16.00 | 0.203 | 0.285 | 0.353 | 0.501 | 0.615 |

U is the variance of an atom's position along one direction, for the atoms that kept to one site, with their mean position over each picosecond within 1 Å of it, and B = 8π²U is the thermal factor that diffraction would measure. Their errors are from the scatter among copies of one site, and from how far the run was off its temperature, and are doubled, since the copies don't move independently. The counts and the furthest move compare an atom's mean position in the last picosecond with that in the first, so they leave out vibration and fast turning. D is a sixth of the slope of the mean squared displacement, between a tenth and four tenths of the run. It is resolved if it's over three times its error, from resampling the atoms, and ten atoms went beyond 2 Å, or if it's over twice its error and five went beyond 6 Å. The element then diffuses if two went beyond 6 Å, and otherwise D is an upper limit. Short of that, it changes place if any atom went beyond 2 Å, and strays if over a quarter of its atoms didn't keep to one site. Otherwise it vibrates, off its site if half its atoms ended over 0.5 Å from any.

| T (K) | Element | Atoms | Kept one site | Median from a site (Å) | U (Å²) | B (Å²) | Over 2 Å | Over 6 Å | Furthest (Å) | D (cm²/s) | Verdict |
| --- | --- | --- | --- | --- | --- | --- | --- | --- | --- | --- | --- |
| 300 | Li | 8 | 8 | 0.08 | 0.0362 ± 0.0023 | 2.86 ± 0.18 | 0 | 0 | 0.2 | not resolved | vibrates |
| 300 | Na | 64 | 64 | 0.08 | 0.0342 ± 0.0005 | 2.70 ± 0.04 | 0 | 0 | 0.3 | not resolved | vibrates |
| 300 | Cl | 160 | 160 | 0.09 | 0.0322 ± 0.0003 | 2.55 ± 0.03 | 0 | 0 | 0.3 | not resolved | vibrates |
| 300 | Cu | 8 | 8 | 0.14 | 0.0696 ± 0.0033 | 5.49 ± 0.26 | 0 | 0 | 0.5 | not resolved | vibrates |
| 300 | Ga | 8 | 8 | 0.07 | 0.0267 ± 0.0015 | 2.11 ± 0.12 | 0 | 0 | 0.2 | not resolved | vibrates |
| 300 | Ag | 8 | 8 | 0.16 | 0.0373 ± 0.0013 | 2.95 ± 0.10 | 0 | 0 | 0.3 | not resolved | vibrates |
| 300 | Cs | 64 | 64 | 0.10 | 0.0328 ± 0.0006 | 2.59 ± 0.05 | 0 | 0 | 0.3 | not resolved | vibrates |
| 400 | Li | 8 | 6 | 0.22 | 0.0646 ± 0.0103 | 5.10 ± 0.81 | 0 | 0 | 0.6 | not resolved | vibrates |
| 400 | Na | 64 | 64 | 0.15 | 0.0481 ± 0.0010 | 3.80 ± 0.08 | 0 | 0 | 0.3 | not resolved | vibrates |
| 400 | Cl | 160 | 160 | 0.15 | 0.0457 ± 0.0009 | 3.61 ± 0.07 | 0 | 0 | 0.5 | not resolved | vibrates |
| 400 | Cu | 8 | 7 | 0.24 | 0.1007 ± 0.0053 | 7.95 ± 0.41 | 0 | 0 | 0.5 | not resolved | vibrates |
| 400 | Ga | 8 | 8 | 0.11 | 0.0388 ± 0.0018 | 3.07 ± 0.14 | 0 | 0 | 0.2 | not resolved | vibrates |
| 400 | Ag | 8 | 8 | 0.18 | 0.0562 ± 0.0044 | 4.43 ± 0.35 | 0 | 0 | 0.3 | not resolved | vibrates |
| 400 | Cs | 64 | 64 | 0.19 | 0.0470 ± 0.0012 | 3.71 ± 0.09 | 0 | 0 | 0.4 | not resolved | vibrates |
| 500 | Li | 8 | 6 | 0.20 | 0.0945 ± 0.0145 | 7.46 ± 1.15 | 0 | 0 | 0.8 | not resolved | vibrates |
| 500 | Na | 64 | 64 | 0.14 | 0.0640 ± 0.0016 | 5.05 ± 0.12 | 0 | 0 | 0.4 | not resolved | vibrates |
| 500 | Cl | 160 | 160 | 0.15 | 0.0596 ± 0.0013 | 4.71 ± 0.10 | 0 | 0 | 0.5 | not resolved | vibrates |
| 500 | Cu | 8 | 7 | 0.22 | 0.1270 ± 0.0153 | 10.03 ± 1.21 | 0 | 0 | 0.6 | not resolved | vibrates |
| 500 | Ga | 8 | 8 | 0.12 | 0.0492 ± 0.0034 | 3.88 ± 0.27 | 0 | 0 | 0.3 | not resolved | vibrates |
| 500 | Ag | 8 | 8 | 0.18 | 0.0709 ± 0.0065 | 5.60 ± 0.51 | 0 | 0 | 0.4 | not resolved | vibrates |
| 500 | Cs | 64 | 64 | 0.18 | 0.0623 ± 0.0017 | 4.92 ± 0.14 | 0 | 0 | 0.6 | not resolved | vibrates |
| 575 | Li | 8 | 4 | 0.31 | 0.1293 ± 0.0053 | 10.21 ± 0.42 | 0 | 0 | 0.8 | not resolved | strays |
| 575 | Na | 64 | 64 | 0.14 | 0.0777 ± 0.0024 | 6.14 ± 0.19 | 0 | 0 | 0.5 | not resolved | vibrates |
| 575 | Cl | 160 | 160 | 0.17 | 0.0744 ± 0.0019 | 5.87 ± 0.15 | 0 | 0 | 0.6 | not resolved | vibrates |
| 575 | Cu | 8 | 3 | 0.42 | none | none | 0 | 0 | 0.9 | not resolved | strays |
| 575 | Ga | 8 | 8 | 0.21 | 0.0630 ± 0.0024 | 4.97 ± 0.19 | 0 | 0 | 0.4 | not resolved | vibrates |
| 575 | Ag | 8 | 8 | 0.26 | 0.0936 ± 0.0045 | 7.39 ± 0.35 | 0 | 0 | 0.4 | not resolved | vibrates |
| 575 | Cs | 64 | 64 | 0.22 | 0.0785 ± 0.0024 | 6.20 ± 0.19 | 0 | 0 | 0.5 | not resolved | vibrates |
| 675 | Li | 8 | 2 | 0.31 | none | none | 0 | 0 | 0.9 | not resolved | strays |
| 675 | Na | 64 | 64 | 0.21 | 0.1049 ± 0.0021 | 8.28 ± 0.16 | 0 | 0 | 0.6 | not resolved | vibrates |
| 675 | Cl | 160 | 159 | 0.22 | 0.0979 ± 0.0015 | 7.73 ± 0.12 | 0 | 0 | 0.7 | not resolved | vibrates |
| 675 | Cu | 8 | 5 | 0.33 | 0.1991 ± 0.0152 | 15.72 ± 1.20 | 0 | 0 | 1.1 | not resolved | strays |
| 675 | Ga | 8 | 5 | 0.20 | 0.0858 ± 0.0091 | 6.77 ± 0.72 | 0 | 0 | 0.8 | not resolved | strays |
| 675 | Ag | 8 | 7 | 0.28 | 0.1281 ± 0.0074 | 10.12 ± 0.58 | 0 | 0 | 0.6 | not resolved | vibrates |
| 675 | Cs | 64 | 64 | 0.24 | 0.1007 ± 0.0025 | 7.95 ± 0.20 | 0 | 0 | 0.7 | not resolved | vibrates |

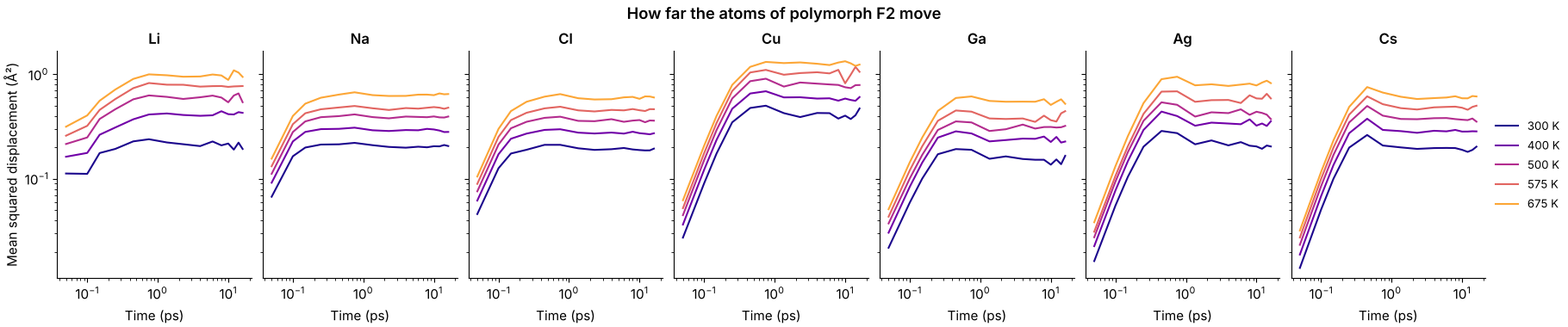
Each element's mean squared displacement against time in polymorph F2, with no defects put in. A level line is bounded motion, such as vibration or a group's turning, and one that keeps rising is hopping, diffusion or the sliding of layers or chains.

### Radial distributions

g(r) is the density of one element's atoms at a distance r from another's, over their mean density. It was gathered in the mean cell in steps of 0.05 Å, and is printed in steps of 0.1 Å from the first that isn't empty.

At 300 K:

| r (Å) | Li–Li | Li–Na | Li–Cl | Li–Cu | Li–Ga | Li–Ag | Li–Cs | Na–Na | Na–Cl | Na–Cu | Na–Ga | Na–Ag | Na–Cs | Cl–Cl | Cl–Cu | Cl–Ga | Cl–Ag | Cl–Cs | Cu–Cu | Cu–Ga | Cu–Ag | Cu–Cs | Ga–Ga | Ga–Ag | Ga–Cs | Ag–Ag | Ag–Cs | Cs–Cs |
| --- | --- | --- | --- | --- | --- | --- | --- | --- | --- | --- | --- | --- | --- | --- | --- | --- | --- | --- | --- | --- | --- | --- | --- | --- | --- | --- | --- | --- |
| 2.05 | 0 | 0 | 0.14 | 0 | 0 | 0 | 0 | 0 | 0 | 0 | 0 | 0 | 0 | 0 | 0.31 | 0 | 0 | 0 | 0 | 0 | 0 | 0 | 0 | 0 | 0 | 0 | 0 | 0 |
| 2.15 | 0 | 0 | 1.66 | 0 | 0 | 0 | 0 | 0 | 0 | 0 | 0 | 0 | 0 | 0 | 4.42 | 0.13 | 0 | 0 | 0 | 0 | 0 | 0 | 0 | 0 | 0 | 0 | 0 | 0 |
| 2.25 | 0 | 0 | 6.63 | 0 | 0 | 0 | 0 | 0 | 0 | 0 | 0 | 0 | 0 | 0 | 10.48 | 3.21 | 0 | 0 | 0 | 0 | 0 | 0 | 0 | 0.46 | 0 | 0 | 0 | 0 |
| 2.35 | 0 | 0 | 11.10 | 0 | 0 | 0 | 0 | 0 | 0.03 | 0 | 0 | 0 | 0 | 0 | 7.19 | 8.58 | 0.32 | 0 | 0 | 0 | 0 | 0 | 0 | 30.47 | 0 | 0 | 0 | 0 |
| 2.45 | 0 | 0 | 8.22 | 0 | 0 | 0 | 0 | 0 | 0.58 | 0 | 0 | 0 | 0 | 0 | 3.56 | 7.13 | 2.12 | 0 | 0 | 0 | 0 | 0 | 0 | 80.72 | 0 | 0 | 0 | 0 |
| 2.55 | 0 | 0 | 3.41 | 0 | 0 | 0 | 0 | 0 | 3.23 | 0 | 0 | 0 | 0 | 0 | 1.32 | 3.15 | 5.93 | 0 | 0 | 0 | 1.10 | 0 | 0 | 40.90 | 0 | 0 | 0 | 0 |
| 2.65 | 0 | 0 | 1.44 | 0 | 0 | 0 | 0 | 0 | 6.20 | 0 | 0 | 0 | 0 | 0 | 0.70 | 1.70 | 6.20 | 0 | 0 | 0 | 4.76 | 0 | 0 | 4.84 | 0 | 0 | 0 | 0 |
| 2.75 | 0 | 0 | 0.50 | 0 | 0 | 0 | 0 | 0 | 6.96 | 0 | 0 | 0 | 0 | 0 | 0.54 | 0.42 | 3.27 | 0 | 0 | 0 | 5.69 | 0 | 0 | 0.65 | 0 | 0 | 0 | 0 |
| 2.85 | 0 | 0 | 0.16 | 0 | 0 | 0 | 0 | 0 | 5.53 | 0 | 0 | 0 | 0 | 0 | 0.36 | 0.09 | 1.77 | 0 | 0 | 0 | 8.51 | 0 | 0 | 0 | 0 | 0 | 0 | 0 |
| 2.95 | 0 | 0 | 0.12 | 0 | 0 | 0 | 0 | 0 | 3.76 | 0 | 0 | 0 | 0 | 0 | 0.33 | 0.03 | 0.64 | 0.01 | 0 | 0 | 15.42 | 0 | 0 | 0 | 0 | 0 | 0 | 0 |
| 3.05 | 0 | 0.03 | 0.08 | 0 | 0 | 0 | 0 | 0 | 2.26 | 0 | 0 | 0.03 | 0 | 0 | 0.52 | 0.05 | 0.20 | 0.17 | 0 | 0 | 16.23 | 0 | 0 | 0 | 0 | 0 | 0 | 0 |
| 3.15 | 0 | 0.12 | 0.09 | 0 | 0 | 0 | 0 | 0 | 1.39 | 0 | 0 | 0.18 | 0 | 0.01 | 0.62 | 0 | 0.05 | 1.07 | 0 | 0 | 14.22 | 0 | 0 | 0 | 0 | 0 | 0 | 0 |
| 3.25 | 0 | 0.48 | 0.02 | 0 | 0 | 0 | 0 | 0.03 | 0.90 | 0.03 | 0 | 0.23 | 0.01 | 0.05 | 0.56 | 0 | 0.06 | 3.05 | 0 | 0 | 12.31 | 0 | 0 | 0 | 0 | 0 | 0 | 0 |
| 3.35 | 0 | 1.47 | 0.11 | 0 | 0 | 0 | 0.13 | 0.07 | 0.54 | 0.18 | 0.03 | 0.59 | 0.02 | 0.15 | 0.78 | 0 | 0 | 4.89 | 0 | 0 | 9.39 | 0.08 | 0 | 0 | 0 | 0 | 0.03 | 0 |
| 3.45 | 0 | 2.11 | 0.07 | 0.20 | 0 | 0 | 0.17 | 0.25 | 0.34 | 0.38 | 0.23 | 0.68 | 0.11 | 0.38 | 0.75 | 0 | 0.04 | 5.56 | 0 | 0 | 5.65 | 0.20 | 0 | 0 | 0 | 0 | 0.15 | 0 |
| 3.55 | 0 | 3.38 | 0.17 | 0.19 | 0 | 0 | 0.74 | 0.61 | 0.26 | 0.43 | 0.54 | 1.24 | 0.19 | 0.71 | 0.66 | 0.01 | 0.16 | 4.81 | 0 | 0 | 3.06 | 0.62 | 0 | 0 | 0 | 0 | 0.26 | 0 |
| 3.65 | 0 | 4.07 | 0.23 | 0.36 | 0 | 0 | 1.28 | 1.15 | 0.19 | 0.74 | 1.55 | 1.67 | 0.35 | 1.28 | 0.65 | 0.02 | 0.29 | 3.42 | 0 | 0 | 1.98 | 1.26 | 0 | 0 | 0.16 | 0 | 0.79 | 0.01 |
| 3.75 | 0 | 3.07 | 0.33 | 0.34 | 0 | 0 | 2.81 | 2.02 | 0.10 | 1.15 | 2.77 | 1.94 | 0.58 | 1.90 | 0.52 | 0.08 | 0.54 | 2.12 | 0 | 0 | 0.52 | 2.40 | 0 | 0 | 0.91 | 0 | 1.96 | 0.02 |
| 3.85 | 0 | 2.15 | 0.58 | 0.48 | 0 | 0 | 4.11 | 3.18 | 0.12 | 1.50 | 3.66 | 2.35 | 0.84 | 2.53 | 0.43 | 0.19 | 0.84 | 1.37 | 0 | 0 | 0.33 | 3.79 | 0 | 0 | 1.70 | 0 | 3.15 | 0.03 |
| 3.95 | 0 | 1.83 | 0.60 | 0.62 | 0 | 0 | 4.87 | 3.93 | 0.08 | 1.42 | 3.74 | 2.19 | 1.48 | 2.78 | 0.34 | 0.42 | 1.09 | 0.88 | 0 | 0 | 0 | 4.96 | 0 | 0 | 2.76 | 0 | 3.29 | 0.09 |
| 4.05 | 0 | 2.14 | 0.67 | 0.59 | 0 | 0 | 4.19 | 4.06 | 0.10 | 1.83 | 3.31 | 2.05 | 2.06 | 2.75 | 0.44 | 1.06 | 1.21 | 0.55 | 0 | 0 | 0 | 5.28 | 0 | 0 | 3.78 | 0 | 3.51 | 0.27 |
| 4.15 | 0 | 1.82 | 0.70 | 1.12 | 0 | 0 | 3.02 | 3.95 | 0.10 | 1.83 | 2.61 | 1.39 | 2.66 | 2.49 | 0.37 | 1.87 | 1.32 | 0.47 | 0 | 0 | 0 | 4.91 | 0 | 0 | 4.21 | 0 | 3.34 | 0.68 |
| 4.25 | 0 | 2.23 | 0.64 | 2.24 | 0 | 0 | 2.21 | 3.14 | 0.13 | 2.19 | 1.69 | 0.95 | 3.02 | 2.22 | 0.42 | 1.80 | 1.56 | 0.43 | 0 | 0 | 0 | 3.92 | 0 | 0 | 3.41 | 0 | 2.99 | 1.16 |
| 4.35 | 0 | 1.87 | 0.72 | 2.28 | 0 | 0 | 1.78 | 2.03 | 0.13 | 1.83 | 1.03 | 0.33 | 3.40 | 1.91 | 0.39 | 1.66 | 1.82 | 0.44 | 0 | 0 | 0 | 3.06 | 0 | 0 | 2.71 | 0 | 2.59 | 1.74 |
| 4.45 | 0 | 1.53 | 0.49 | 2.67 | 0 | 0 | 1.50 | 1.37 | 0.18 | 1.67 | 0.59 | 0.23 | 3.47 | 1.67 | 0.47 | 1.06 | 1.55 | 0.40 | 0 | 0 | 0 | 1.99 | 0 | 0 | 2.50 | 0 | 1.70 | 2.23 |
| 4.55 | 0 | 1.30 | 0.31 | 4.04 | 0 | 0 | 1.45 | 0.80 | 0.21 | 1.09 | 0.48 | 0.04 | 3.36 | 1.45 | 0.55 | 0.58 | 1.03 | 0.41 | 0 | 0 | 0 | 1.57 | 0 | 0 | 1.64 | 0 | 1.49 | 2.55 |
| 4.65 | 0 | 1.55 | 0.40 | 4.10 | 0 | 0 | 1.26 | 0.39 | 0.30 | 1.14 | 0.14 | 0 | 2.86 | 1.24 | 0.55 | 0.52 | 0.62 | 0.40 | 0 | 0.11 | 0 | 0.72 | 0 | 0 | 1.69 | 0 | 1.22 | 2.47 |
| 4.75 | 0 | 1.67 | 0.56 | 5.32 | 0 | 0 | 1.33 | 0.21 | 0.41 | 0.87 | 0.12 | 0.01 | 2.38 | 1.01 | 0.51 | 0.59 | 0.54 | 0.34 | 0 | 0.96 | 0 | 0.43 | 0 | 0 | 1.24 | 0 | 0.97 | 2.32 |
| 4.85 | 0 | 1.38 | 0.46 | 3.97 | 0 | 0 | 1.25 | 0.12 | 0.57 | 0.80 | 0.03 | 0 | 1.84 | 0.79 | 0.64 | 0.92 | 0.48 | 0.37 | 0 | 1.54 | 0 | 0.20 | 0 | 0 | 0.84 | 0 | 0.73 | 1.85 |
| 4.95 | 0 | 0.81 | 0.59 | 4.03 | 0 | 0 | 0.76 | 0.18 | 0.81 | 1.43 | 0.02 | 0 | 1.29 | 0.59 | 0.60 | 0.85 | 0.50 | 0.37 | 0 | 1.47 | 0 | 0.05 | 0 | 0 | 0.81 | 0 | 1.10 | 1.34 |
| 5.05 | 0 | 0.58 | 0.72 | 2.92 | 0 | 0 | 0.72 | 0.32 | 0.95 | 1.38 | 0 | 0 | 0.95 | 0.51 | 0.85 | 0.73 | 0.53 | 0.44 | 0 | 3.94 | 0 | 0.03 | 0 | 0 | 0.92 | 0 | 0.76 | 1.33 |
| 5.15 | 0 | 0.35 | 0.90 | 2.90 | 0 | 0 | 0.25 | 0.56 | 1.10 | 0.95 | 0 | 0.09 | 0.60 | 0.51 | 0.91 | 0.75 | 0.64 | 0.48 | 0 | 5.07 | 0 | 0.03 | 0 | 0 | 0.87 | 0 | 0.79 | 1.16 |
| 5.25 | 0 | 0.10 | 1.10 | 1.83 | 0 | 0 | 0.21 | 0.70 | 1.22 | 0.78 | 0 | 0.11 | 0.41 | 0.55 | 1.17 | 0.75 | 0.81 | 0.53 | 0 | 5.38 | 0 | 0.01 | 0 | 0 | 0.63 | 0 | 0.81 | 1.22 |
| 5.35 | 0 | 0.06 | 1.28 | 0.68 | 0 | 0 | 0.15 | 0.65 | 1.26 | 0.64 | 0 | 0.14 | 0.28 | 0.60 | 1.06 | 0.76 | 0.83 | 0.58 | 0 | 4.70 | 0 | 0.09 | 0 | 0 | 0.74 | 0 | 0.70 | 1.17 |
| 5.45 | 0 | 0.01 | 1.51 | 0.98 | 0 | 0 | 0.26 | 0.49 | 1.27 | 0.37 | 0.01 | 0.36 | 0.24 | 0.64 | 1.31 | 0.80 | 0.89 | 0.59 | 0 | 4.13 | 0 | 0.20 | 0 | 0 | 0.64 | 0 | 0.76 | 1.19 |
| 5.55 | 0 | 0.01 | 1.34 | 0.39 | 0 | 0 | 0.60 | 0.36 | 1.20 | 0.24 | 0.01 | 0.49 | 0.21 | 0.73 | 1.30 | 0.95 | 1.05 | 0.57 | 0 | 3.35 | 0 | 0.34 | 0 | 0 | 1.07 | 0 | 1.04 | 0.96 |
| 5.65 | 0 | 0.10 | 1.35 | 0.22 | 0 | 0 | 0.90 | 0.38 | 1.18 | 0.35 | 0.08 | 0.56 | 0.20 | 0.74 | 1.24 | 1.02 | 1.07 | 0.56 | 0 | 1.43 | 0 | 0.49 | 0 | 0 | 1.44 | 0 | 1.07 | 0.73 |
| 5.75 | 0 | 0.13 | 1.57 | 0.07 | 0 | 0 | 1.35 | 0.35 | 1.11 | 0.41 | 0.18 | 0.87 | 0.28 | 0.77 | 1.09 | 1.03 | 1.10 | 0.51 | 0 | 1.74 | 0 | 0.73 | 0 | 0 | 1.46 | 0 | 1.61 | 0.47 |
| 5.85 | 0 | 0.18 | 1.55 | 0 | 0 | 0.07 | 1.22 | 0.37 | 1.12 | 0.48 | 0.44 | 1.10 | 0.50 | 0.76 | 1.18 | 0.85 | 1.29 | 0.61 | 0 | 0.35 | 0 | 0.74 | 0 | 0 | 1.71 | 0 | 1.64 | 0.29 |
| 5.95 | 0 | 0.30 | 1.52 | 0.14 | 0 | 0 | 1.25 | 0.41 | 1.16 | 0.74 | 0.55 | 1.21 | 0.80 | 0.76 | 1.25 | 1.07 | 1.07 | 0.74 | 0 | 0.07 | 0 | 0.79 | 0 | 0 | 1.55 | 0 | 1.48 | 0.18 |

At 400 K:

| r (Å) | Li–Li | Li–Na | Li–Cl | Li–Cu | Li–Ga | Li–Ag | Li–Cs | Na–Na | Na–Cl | Na–Cu | Na–Ga | Na–Ag | Na–Cs | Cl–Cl | Cl–Cu | Cl–Ga | Cl–Ag | Cl–Cs | Cu–Cu | Cu–Ga | Cu–Ag | Cu–Cs | Ga–Ga | Ga–Ag | Ga–Cs | Ag–Ag | Ag–Cs | Cs–Cs |
| --- | --- | --- | --- | --- | --- | --- | --- | --- | --- | --- | --- | --- | --- | --- | --- | --- | --- | --- | --- | --- | --- | --- | --- | --- | --- | --- | --- | --- |
| 2.05 | 0 | 0 | 0.26 | 0 | 0 | 0 | 0 | 0 | 0 | 0 | 0 | 0 | 0 | 0 | 0.60 | 0 | 0 | 0 | 0 | 0 | 0 | 0 | 0 | 0 | 0 | 0 | 0 | 0 |
| 2.15 | 0 | 0 | 2.54 | 0 | 0 | 0 | 0 | 0 | 0 | 0 | 0 | 0 | 0 | 0 | 4.96 | 0.31 | 0 | 0 | 0 | 0 | 0 | 0 | 0 | 0 | 0 | 0 | 0 | 0 |
| 2.25 | 0 | 0 | 7.50 | 0 | 0 | 0 | 0 | 0 | 0 | 0 | 0 | 0 | 0 | 0 | 8.23 | 3.15 | 0 | 0 | 0 | 0 | 0 | 0 | 0 | 1.44 | 0 | 0 | 0 | 0 |
| 2.35 | 0 | 0 | 9.44 | 0 | 0 | 0 | 0 | 0 | 0.07 | 0 | 0 | 0 | 0 | 0 | 7.22 | 8.04 | 0.55 | 0 | 0 | 0 | 0 | 0 | 0 | 32.88 | 0 | 0 | 0 | 0 |
| 2.45 | 0 | 0 | 7.04 | 0 | 0 | 0 | 0 | 0 | 0.88 | 0 | 0 | 0 | 0 | 0 | 4.34 | 6.74 | 2.62 | 0 | 0 | 0 | 0 | 0 | 0 | 68.24 | 0 | 0 | 0 | 0 |
| 2.55 | 0 | 0 | 3.54 | 0 | 0 | 0 | 0 | 0 | 3.39 | 0 | 0 | 0 | 0 | 0 | 1.85 | 3.49 | 5.49 | 0 | 0 | 0 | 1.12 | 0 | 0 | 44.17 | 0 | 0 | 0 | 0 |
| 2.65 | 0 | 0 | 1.83 | 0 | 0 | 0 | 0 | 0 | 5.92 | 0 | 0 | 0 | 0 | 0 | 1.10 | 1.92 | 5.53 | 0 | 0 | 0 | 2.44 | 0 | 0 | 10.84 | 0 | 0 | 0 | 0 |
| 2.75 | 0 | 0 | 0.83 | 0 | 0 | 0 | 0 | 0 | 6.36 | 0 | 0 | 0 | 0 | 0 | 0.79 | 0.65 | 3.13 | 0 | 0 | 0 | 5.79 | 0 | 0 | 1.63 | 0 | 0 | 0 | 0 |
| 2.85 | 0 | 0 | 0.47 | 0 | 0 | 0 | 0 | 0 | 5.16 | 0 | 0 | 0 | 0 | 0 | 0.62 | 0.23 | 1.94 | 0 | 0 | 0 | 9.28 | 0 | 0 | 0.30 | 0 | 0 | 0 | 0 |
| 2.95 | 0 | 0 | 0.25 | 0.28 | 0 | 0 | 0 | 0 | 3.68 | 0 | 0 | 0 | 0 | 0 | 0.41 | 0.08 | 0.76 | 0.04 | 0 | 0 | 12.67 | 0 | 0 | 0 | 0 | 0 | 0 | 0 |
| 3.05 | 0 | 0.06 | 0.11 | 0.27 | 0 | 0 | 0 | 0.01 | 2.52 | 0 | 0 | 0.07 | 0 | 0 | 0.49 | 0.06 | 0.34 | 0.35 | 0 | 0 | 12.82 | 0 | 0 | 0 | 0 | 0 | 0 | 0 |
| 3.15 | 0 | 0.18 | 0.14 | 0 | 0 | 0 | 0 | 0 | 1.62 | 0.06 | 0 | 0.21 | 0 | 0.01 | 0.63 | 0 | 0.14 | 1.32 | 0 | 0 | 13.04 | 0 | 0 | 0 | 0 | 0 | 0 | 0 |
| 3.25 | 0 | 0.63 | 0.15 | 0.23 | 0 | 0 | 0 | 0.05 | 1.04 | 0.11 | 0 | 0.49 | 0.02 | 0.06 | 0.48 | 0 | 0.13 | 3.05 | 0 | 0 | 9.22 | 0.06 | 0 | 0 | 0 | 0 | 0 | 0 |
| 3.35 | 0 | 1.54 | 0.08 | 0.22 | 0 | 0 | 0.08 | 0.18 | 0.70 | 0.22 | 0.11 | 0.54 | 0.03 | 0.20 | 0.52 | 0 | 0.08 | 4.54 | 0 | 0 | 10.45 | 0.08 | 0 | 0 | 0.03 | 0 | 0.03 | 0 |
| 3.45 | 0 | 2.05 | 0.09 | 0.20 | 0 | 0 | 0.28 | 0.28 | 0.43 | 0.38 | 0.18 | 0.87 | 0.09 | 0.46 | 0.55 | 0 | 0.08 | 4.92 | 0 | 0 | 7.61 | 0.62 | 0 | 0 | 0.03 | 0 | 0.23 | 0 |
| 3.55 | 0 | 3.02 | 0.36 | 0.20 | 0 | 0 | 0.53 | 0.77 | 0.30 | 0.60 | 0.72 | 1.01 | 0.19 | 0.81 | 0.55 | 0.01 | 0.29 | 4.42 | 0 | 0 | 4.66 | 0.87 | 0 | 0 | 0.12 | 0 | 0.51 | 0 |
| 3.65 | 0 | 3.02 | 0.40 | 0.92 | 0 | 0 | 1.69 | 1.41 | 0.21 | 0.83 | 1.49 | 1.53 | 0.33 | 1.35 | 0.56 | 0.08 | 0.35 | 3.32 | 0 | 0 | 4.03 | 1.74 | 0 | 0 | 0.36 | 0 | 1.12 | 0.01 |
| 3.75 | 0 | 2.78 | 0.42 | 0.51 | 0 | 0 | 2.45 | 2.13 | 0.17 | 1.13 | 2.36 | 1.52 | 0.53 | 1.88 | 0.47 | 0.13 | 0.62 | 2.34 | 0 | 0 | 1.92 | 2.30 | 0 | 0 | 0.69 | 0 | 2.10 | 0.03 |
| 3.85 | 0 | 2.35 | 0.49 | 1.48 | 0 | 0 | 3.66 | 2.87 | 0.12 | 1.26 | 3.41 | 2.24 | 0.93 | 2.31 | 0.44 | 0.32 | 0.74 | 1.54 | 0 | 0 | 0.83 | 3.45 | 0 | 0 | 1.73 | 0 | 2.59 | 0.05 |
| 3.95 | 0 | 2.23 | 0.38 | 1.42 | 0 | 0 | 3.91 | 3.58 | 0.11 | 1.68 | 3.28 | 1.78 | 1.46 | 2.57 | 0.43 | 0.68 | 0.95 | 1.10 | 0 | 0 | 0.47 | 4.65 | 0 | 0 | 2.34 | 0 | 2.86 | 0.12 |
| 4.05 | 0 | 2.01 | 0.57 | 1.93 | 0 | 0 | 3.70 | 3.58 | 0.11 | 1.75 | 3.15 | 1.83 | 1.90 | 2.58 | 0.49 | 1.07 | 1.06 | 0.76 | 0 | 0 | 0 | 4.45 | 0 | 0 | 3.01 | 0 | 3.01 | 0.26 |
| 4.15 | 0 | 2.15 | 0.60 | 2.55 | 0 | 0 | 3.65 | 3.44 | 0.11 | 1.75 | 2.23 | 1.58 | 2.53 | 2.41 | 0.40 | 1.29 | 1.27 | 0.60 | 0 | 0 | 0.57 | 4.29 | 0 | 0 | 3.63 | 0 | 3.17 | 0.61 |
| 4.25 | 0 | 2.19 | 0.57 | 2.69 | 0 | 0 | 2.71 | 2.92 | 0.12 | 1.84 | 2.22 | 1.00 | 3.01 | 2.18 | 0.40 | 1.66 | 1.63 | 0.49 | 0 | 0 | 0 | 3.91 | 0 | 0 | 3.06 | 0 | 2.32 | 1.06 |
| 4.35 | 0 | 2.26 | 0.56 | 2.84 | 0 | 0 | 1.87 | 2.31 | 0.16 | 1.44 | 1.11 | 0.45 | 3.27 | 1.92 | 0.39 | 1.44 | 1.76 | 0.46 | 0 | 0 | 0 | 2.73 | 0 | 0 | 3.00 | 0 | 2.39 | 1.60 |
| 4.45 | 0 | 1.80 | 0.54 | 3.83 | 0 | 0 | 1.82 | 1.57 | 0.19 | 1.47 | 0.92 | 0.56 | 3.40 | 1.68 | 0.49 | 1.13 | 1.50 | 0.44 | 0 | 0.12 | 0 | 2.32 | 0 | 0 | 2.57 | 0 | 2.10 | 2.01 |
| 4.55 | 0 | 1.75 | 0.42 | 3.18 | 0 | 0 | 1.81 | 1.00 | 0.23 | 1.72 | 0.58 | 0.30 | 3.18 | 1.44 | 0.55 | 0.78 | 0.95 | 0.39 | 0 | 0 | 0 | 1.80 | 0 | 0 | 2.37 | 0 | 1.68 | 2.18 |
| 4.65 | 0 | 1.50 | 0.54 | 2.83 | 0 | 0 | 1.45 | 0.66 | 0.31 | 1.21 | 0.38 | 0.11 | 2.84 | 1.26 | 0.55 | 0.73 | 0.74 | 0.36 | 0 | 0.45 | 0 | 1.06 | 0 | 0 | 1.75 | 0 | 1.54 | 2.54 |
| 4.75 | 0 | 1.31 | 0.51 | 3.78 | 0 | 0 | 1.19 | 0.39 | 0.41 | 1.12 | 0.16 | 0.03 | 2.26 | 1.08 | 0.61 | 0.62 | 0.54 | 0.41 | 0 | 0.86 | 0 | 0.57 | 0 | 0 | 1.56 | 0 | 1.00 | 2.37 |
| 4.85 | 0 | 1.21 | 0.53 | 3.31 | 0 | 0 | 0.79 | 0.21 | 0.53 | 1.08 | 0.14 | 0.01 | 1.96 | 0.87 | 0.66 | 0.70 | 0.61 | 0.39 | 0 | 1.55 | 0 | 0.43 | 0 | 0 | 1.21 | 0 | 1.21 | 1.95 |
| 4.95 | 0 | 1.03 | 0.60 | 2.60 | 0 | 0 | 0.91 | 0.18 | 0.72 | 1.13 | 0.07 | 0.04 | 1.44 | 0.70 | 0.61 | 0.86 | 0.50 | 0.43 | 0 | 2.59 | 0 | 0.24 | 0 | 0 | 0.91 | 0 | 1.06 | 1.87 |
| 5.05 | 0 | 0.73 | 0.75 | 2.88 | 0 | 0 | 0.78 | 0.33 | 0.87 | 1.13 | 0.01 | 0.04 | 1.05 | 0.60 | 0.76 | 0.78 | 0.58 | 0.43 | 0 | 2.68 | 0 | 0.17 | 0 | 0 | 0.75 | 0 | 1.06 | 1.48 |
| 5.15 | 0 | 0.31 | 0.88 | 2.21 | 0 | 0 | 0.46 | 0.47 | 1.04 | 0.90 | 0 | 0.13 | 0.77 | 0.58 | 0.88 | 0.73 | 0.76 | 0.45 | 0 | 3.23 | 0 | 0.07 | 0 | 0 | 0.75 | 0 | 0.89 | 1.45 |
| 5.25 | 0 | 0.16 | 1.02 | 1.06 | 0 | 0 | 0.31 | 0.64 | 1.17 | 0.86 | 0.01 | 0.19 | 0.54 | 0.60 | 1.00 | 0.85 | 0.77 | 0.52 | 0 | 4.61 | 0 | 0.06 | 0 | 0 | 0.77 | 0 | 0.80 | 1.24 |
| 5.35 | 0 | 0.14 | 1.29 | 1.02 | 0 | 0 | 0.20 | 0.62 | 1.19 | 0.70 | 0.01 | 0.32 | 0.41 | 0.57 | 1.22 | 0.78 | 0.69 | 0.57 | 0 | 4.86 | 0 | 0.14 | 0 | 0 | 0.76 | 0 | 0.76 | 1.10 |
| 5.45 | 0 | 0.08 | 1.36 | 1.08 | 0 | 0 | 0.28 | 0.58 | 1.22 | 0.48 | 0 | 0.36 | 0.27 | 0.63 | 1.23 | 0.71 | 0.90 | 0.56 | 0 | 4.60 | 0 | 0.27 | 0 | 0 | 0.92 | 0 | 0.89 | 1.14 |
| 5.55 | 0 | 0.06 | 1.51 | 1.03 | 0 | 0 | 0.49 | 0.49 | 1.23 | 0.36 | 0.04 | 0.47 | 0.21 | 0.71 | 1.28 | 0.78 | 0.99 | 0.56 | 0 | 3.25 | 0 | 0.26 | 0 | 0 | 0.88 | 0 | 0.93 | 0.93 |
| 5.65 | 0 | 0.12 | 1.38 | 0.54 | 0 | 0 | 0.81 | 0.44 | 1.20 | 0.44 | 0.10 | 0.61 | 0.26 | 0.74 | 1.32 | 1.01 | 0.99 | 0.57 | 0 | 1.45 | 0 | 0.54 | 0 | 0 | 1.19 | 0 | 1.06 | 0.62 |
| 5.75 | 0 | 0.17 | 1.57 | 0.30 | 0 | 0.07 | 1.18 | 0.43 | 1.13 | 0.37 | 0.25 | 0.90 | 0.35 | 0.79 | 1.15 | 0.97 | 1.05 | 0.61 | 0 | 1.70 | 0 | 0.64 | 0 | 0 | 1.64 | 0 | 1.43 | 0.47 |
| 5.85 | 0 | 0.26 | 1.34 | 0.14 | 0 | 0.14 | 1.27 | 0.43 | 1.17 | 0.52 | 0.30 | 1.05 | 0.50 | 0.77 | 1.14 | 1.02 | 1.14 | 0.64 | 0 | 1.14 | 0 | 0.64 | 0 | 0 | 1.38 | 0 | 1.52 | 0.34 |
| 5.95 | 0 | 0.32 | 1.47 | 0 | 0 | 0.21 | 1.09 | 0.40 | 1.21 | 0.59 | 0.46 | 1.24 | 0.78 | 0.80 | 1.23 | 1.02 | 1.12 | 0.78 | 0 | 0.62 | 0 | 0.77 | 0 | 0 | 1.43 | 0 | 1.40 | 0.21 |

At 500 K:

| r (Å) | Li–Li | Li–Na | Li–Cl | Li–Cu | Li–Ga | Li–Ag | Li–Cs | Na–Na | Na–Cl | Na–Cu | Na–Ga | Na–Ag | Na–Cs | Cl–Cl | Cl–Cu | Cl–Ga | Cl–Ag | Cl–Cs | Cu–Cu | Cu–Ga | Cu–Ag | Cu–Cs | Ga–Ga | Ga–Ag | Ga–Cs | Ag–Ag | Ag–Cs | Cs–Cs |
| --- | --- | --- | --- | --- | --- | --- | --- | --- | --- | --- | --- | --- | --- | --- | --- | --- | --- | --- | --- | --- | --- | --- | --- | --- | --- | --- | --- | --- |
| 2.05 | 0 | 0 | 0.47 | 0 | 0 | 0 | 0 | 0 | 0 | 0 | 0 | 0 | 0 | 0 | 0.70 | 0 | 0 | 0 | 0 | 0 | 0 | 0 | 0 | 0 | 0 | 0 | 0 | 0 |
| 2.15 | 0 | 0 | 2.80 | 0 | 0 | 0 | 0 | 0 | 0 | 0 | 0 | 0 | 0 | 0 | 4.39 | 0.24 | 0 | 0 | 0 | 0 | 0 | 0 | 0 | 0 | 0 | 0 | 0 | 0 |
| 2.25 | 0 | 0 | 6.55 | 0 | 0 | 0 | 0 | 0 | 0.01 | 0 | 0 | 0 | 0 | 0 | 8.48 | 3.47 | 0.05 | 0 | 0 | 0 | 0 | 0 | 0 | 1.44 | 0 | 0 | 0 | 0 |
| 2.35 | 0 | 0 | 8.33 | 0 | 0 | 0 | 0 | 0 | 0.20 | 0 | 0 | 0 | 0 | 0 | 7.60 | 7.46 | 0.80 | 0 | 0 | 0 | 0 | 0 | 0 | 34.88 | 0 | 0 | 0 | 0 |
| 2.45 | 0 | 0 | 6.66 | 0 | 0 | 0 | 0 | 0 | 1.21 | 0 | 0 | 0 | 0 | 0 | 4.23 | 6.77 | 2.75 | 0 | 0 | 0 | 0 | 0 | 0 | 63.26 | 0 | 0 | 0 | 0 |
| 2.55 | 0 | 0 | 4.18 | 0 | 0 | 0 | 0 | 0 | 3.57 | 0 | 0 | 0 | 0 | 0 | 2.05 | 3.41 | 5.50 | 0 | 0 | 0 | 1.53 | 0 | 0 | 45.23 | 0 | 0 | 0 | 0 |
| 2.65 | 0 | 0 | 2.47 | 0 | 0 | 0 | 0 | 0 | 5.70 | 0 | 0 | 0 | 0 | 0 | 1.24 | 2.11 | 4.69 | 0 | 0 | 0 | 2.79 | 0 | 0 | 13.17 | 0 | 0 | 0 | 0 |
| 2.75 | 0 | 0 | 1.21 | 0.32 | 0 | 0 | 0 | 0 | 5.83 | 0 | 0 | 0 | 0 | 0 | 0.73 | 0.66 | 2.87 | 0 | 0 | 0 | 6.91 | 0 | 0 | 2.97 | 0 | 0 | 0 | 0 |
| 2.85 | 0 | 0 | 0.57 | 0 | 0 | 0 | 0 | 0 | 4.94 | 0 | 0 | 0 | 0 | 0 | 0.51 | 0.40 | 1.84 | 0 | 0 | 0 | 9.47 | 0 | 0 | 0.31 | 0 | 0 | 0 | 0 |
| 2.95 | 0 | 0 | 0.26 | 0 | 0 | 0 | 0 | 0 | 3.51 | 0 | 0 | 0 | 0 | 0 | 0.53 | 0.14 | 1.19 | 0.07 | 0 | 0 | 12.57 | 0 | 0 | 0.28 | 0 | 0 | 0 | 0 |
| 3.05 | 0 | 0.10 | 0.20 | 0 | 0 | 0 | 0 | 0.02 | 2.38 | 0.03 | 0 | 0.07 | 0 | 0 | 0.45 | 0.08 | 0.51 | 0.46 | 0 | 0 | 12.29 | 0 | 0 | 0 | 0 | 0 | 0 | 0 |
| 3.15 | 0 | 0.31 | 0.23 | 0.51 | 0 | 0 | 0.06 | 0.02 | 1.66 | 0.09 | 0 | 0.19 | 0 | 0.02 | 0.64 | 0.05 | 0.29 | 1.51 | 0 | 0 | 9.78 | 0 | 0 | 0 | 0 | 0 | 0 | 0 |
| 3.25 | 0 | 0.64 | 0.11 | 0.24 | 0 | 0 | 0.06 | 0.03 | 1.10 | 0.09 | 0 | 0.38 | 0.03 | 0.07 | 0.56 | 0.04 | 0.31 | 3.21 | 0 | 0 | 9.61 | 0.12 | 0 | 0 | 0 | 0 | 0.06 | 0 |
| 3.35 | 0 | 1.38 | 0.14 | 0.66 | 0 | 0 | 0.14 | 0.17 | 0.76 | 0.19 | 0.11 | 0.58 | 0.03 | 0.21 | 0.48 | 0.03 | 0.16 | 4.30 | 0 | 0 | 9.73 | 0.16 | 0 | 0 | 0 | 0 | 0.17 | 0 |
| 3.45 | 0 | 1.92 | 0.13 | 1.46 | 0 | 0 | 0.26 | 0.44 | 0.54 | 0.47 | 0.26 | 0.88 | 0.07 | 0.45 | 0.48 | 0.05 | 0.09 | 4.50 | 0 | 0 | 7.11 | 0.41 | 0 | 0 | 0 | 0 | 0.31 | 0 |
| 3.55 | 0 | 2.46 | 0.22 | 1.58 | 0 | 0 | 0.47 | 0.79 | 0.39 | 0.79 | 0.88 | 1.37 | 0.18 | 0.80 | 0.53 | 0.04 | 0.26 | 4.08 | 0 | 0 | 3.94 | 0.96 | 0 | 0 | 0.20 | 0 | 0.71 | 0 |
| 3.65 | 0 | 2.70 | 0.27 | 0.93 | 0 | 0 | 1.32 | 1.44 | 0.31 | 0.84 | 1.42 | 1.19 | 0.40 | 1.22 | 0.51 | 0.08 | 0.32 | 3.17 | 0 | 0 | 3.74 | 1.67 | 0 | 0 | 0.26 | 0 | 1.02 | 0.02 |
| 3.75 | 0 | 2.54 | 0.43 | 1.07 | 0 | 0 | 2.23 | 1.94 | 0.24 | 1.19 | 2.09 | 1.59 | 0.66 | 1.79 | 0.33 | 0.25 | 0.56 | 2.37 | 0 | 0 | 2.48 | 2.72 | 0 | 0 | 1.01 | 0 | 1.45 | 0.04 |
| 3.85 | 0 | 2.64 | 0.45 | 1.84 | 0 | 0 | 3.01 | 2.59 | 0.18 | 1.55 | 3.01 | 1.76 | 0.94 | 2.22 | 0.48 | 0.42 | 0.90 | 1.73 | 0 | 0 | 1.50 | 3.07 | 0 | 0 | 1.15 | 0 | 1.85 | 0.09 |
| 3.95 | 0 | 2.30 | 0.55 | 1.91 | 0 | 0 | 3.32 | 3.15 | 0.14 | 1.51 | 3.32 | 2.27 | 1.41 | 2.42 | 0.38 | 0.77 | 1.06 | 1.24 | 0 | 0 | 1.12 | 3.71 | 0 | 0 | 2.28 | 0 | 2.60 | 0.23 |
| 4.05 | 0 | 2.35 | 0.40 | 2.26 | 0 | 0 | 4.09 | 3.49 | 0.14 | 1.55 | 2.74 | 1.51 | 1.81 | 2.46 | 0.45 | 0.93 | 0.96 | 0.86 | 0 | 0 | 1.36 | 3.87 | 0 | 0 | 2.70 | 0 | 3.21 | 0.37 |
| 4.15 | 0 | 2.02 | 0.43 | 3.76 | 0 | 0 | 3.19 | 3.12 | 0.14 | 1.62 | 2.31 | 1.26 | 2.39 | 2.39 | 0.35 | 1.49 | 1.45 | 0.72 | 0 | 0 | 0.58 | 3.73 | 0 | 0 | 2.92 | 0 | 2.81 | 0.78 |
| 4.25 | 0 | 2.12 | 0.49 | 2.21 | 0 | 0 | 2.87 | 3.12 | 0.15 | 1.59 | 2.03 | 1.13 | 2.88 | 2.15 | 0.39 | 1.47 | 1.43 | 0.57 | 0 | 0 | 0.42 | 3.44 | 0 | 0 | 2.91 | 0 | 2.46 | 1.18 |
| 4.35 | 0 | 1.87 | 0.62 | 3.00 | 0 | 0 | 2.44 | 2.38 | 0.17 | 1.77 | 1.43 | 0.79 | 3.10 | 2.02 | 0.43 | 1.31 | 1.65 | 0.49 | 0 | 0.13 | 0.27 | 3.20 | 0 | 0 | 3.02 | 0 | 2.46 | 1.47 |
| 4.45 | 0 | 2.08 | 0.61 | 2.77 | 0 | 0 | 2.18 | 1.61 | 0.20 | 1.51 | 1.14 | 0.53 | 3.19 | 1.75 | 0.51 | 1.19 | 1.27 | 0.44 | 0 | 0 | 0 | 2.66 | 0 | 0 | 2.99 | 0 | 1.80 | 1.87 |
| 4.55 | 0 | 1.90 | 0.55 | 2.74 | 0 | 0 | 1.90 | 1.26 | 0.28 | 1.47 | 0.78 | 0.29 | 3.17 | 1.54 | 0.52 | 0.86 | 1.06 | 0.40 | 0 | 0.12 | 0 | 2.03 | 0 | 0 | 2.56 | 0 | 1.93 | 2.16 |
| 4.65 | 0 | 1.70 | 0.42 | 3.10 | 0 | 0 | 1.65 | 0.75 | 0.36 | 1.22 | 0.37 | 0.20 | 2.83 | 1.36 | 0.68 | 0.69 | 0.84 | 0.39 | 0 | 0.34 | 0 | 1.29 | 0 | 0 | 1.98 | 0 | 1.39 | 2.04 |
| 4.75 | 0 | 1.44 | 0.64 | 3.19 | 0 | 0 | 1.31 | 0.72 | 0.43 | 0.98 | 0.25 | 0.12 | 2.38 | 1.12 | 0.73 | 0.64 | 0.70 | 0.38 | 0 | 1.43 | 0 | 0.88 | 0 | 0 | 1.68 | 0 | 1.44 | 2.18 |
| 4.85 | 0 | 1.34 | 0.58 | 2.52 | 0 | 0 | 1.07 | 0.44 | 0.55 | 1.04 | 0.16 | 0.04 | 1.95 | 0.94 | 0.73 | 0.71 | 0.53 | 0.40 | 0 | 1.48 | 0 | 0.69 | 0 | 0 | 1.23 | 0 | 1.32 | 1.89 |
| 4.95 | 0 | 0.78 | 0.78 | 1.92 | 0 | 0 | 0.67 | 0.33 | 0.72 | 1.13 | 0.15 | 0.08 | 1.56 | 0.77 | 0.72 | 0.75 | 0.51 | 0.43 | 0 | 3.55 | 0 | 0.38 | 0 | 0 | 1.08 | 0 | 0.97 | 1.85 |
| 5.05 | 0 | 0.63 | 0.81 | 2.14 | 0 | 0 | 0.69 | 0.41 | 0.86 | 1.01 | 0.10 | 0.10 | 1.21 | 0.72 | 0.89 | 0.64 | 0.54 | 0.43 | 0 | 2.62 | 0 | 0.32 | 0 | 0 | 0.89 | 0 | 1.06 | 1.47 |
| 5.15 | 0 | 0.57 | 0.88 | 1.78 | 0 | 0 | 0.56 | 0.47 | 0.98 | 1.12 | 0.05 | 0.18 | 0.88 | 0.62 | 0.96 | 0.72 | 0.61 | 0.47 | 0 | 3.83 | 0 | 0.13 | 0 | 0 | 0.89 | 0 | 1.09 | 1.39 |
| 5.25 | 0 | 0.33 | 1.21 | 1.26 | 0 | 0 | 0.50 | 0.55 | 1.08 | 0.92 | 0 | 0.17 | 0.62 | 0.63 | 1.07 | 0.76 | 0.67 | 0.52 | 0 | 3.60 | 0 | 0.17 | 0 | 0 | 0.79 | 0 | 1.02 | 1.31 |
| 5.35 | 0 | 0.21 | 1.16 | 1.83 | 0 | 0 | 0.25 | 0.60 | 1.20 | 0.69 | 0.03 | 0.28 | 0.45 | 0.61 | 0.99 | 0.68 | 0.75 | 0.54 | 0 | 3.30 | 0 | 0.23 | 0 | 0 | 0.69 | 0 | 0.88 | 1.18 |
| 5.45 | 0 | 0.16 | 1.21 | 1.17 | 0 | 0 | 0.24 | 0.51 | 1.15 | 0.50 | 0.09 | 0.40 | 0.33 | 0.66 | 1.07 | 0.79 | 0.82 | 0.56 | 0 | 3.18 | 0 | 0.26 | 0 | 0 | 1.03 | 0 | 0.83 | 1.11 |
| 5.55 | 0 | 0.18 | 1.37 | 0.48 | 0 | 0 | 0.47 | 0.46 | 1.16 | 0.34 | 0.08 | 0.44 | 0.26 | 0.67 | 1.13 | 0.82 | 0.92 | 0.55 | 0 | 2.51 | 0 | 0.37 | 0 | 0 | 1.11 | 0 | 1.05 | 1.00 |
| 5.65 | 0 | 0.15 | 1.50 | 0.62 | 0 | 0 | 0.80 | 0.40 | 1.14 | 0.51 | 0.20 | 0.64 | 0.30 | 0.69 | 1.21 | 0.90 | 1.01 | 0.62 | 0 | 2.73 | 0 | 0.42 | 0 | 0 | 1.27 | 0 | 1.23 | 0.70 |
| 5.75 | 0 | 0.17 | 1.27 | 0.45 | 0 | 0.07 | 0.92 | 0.33 | 1.15 | 0.38 | 0.23 | 0.87 | 0.41 | 0.70 | 1.26 | 0.89 | 1.06 | 0.64 | 0 | 1.81 | 0 | 0.61 | 0 | 0 | 1.34 | 0 | 1.12 | 0.57 |
| 5.85 | 0 | 0.27 | 1.47 | 0.29 | 0 | 0.22 | 0.97 | 0.36 | 1.16 | 0.52 | 0.51 | 0.91 | 0.58 | 0.77 | 1.14 | 1.07 | 1.25 | 0.66 | 0 | 1.16 | 0 | 0.66 | 0 | 0 | 1.66 | 0 | 1.29 | 0.45 |
| 5.95 | 0 | 0.19 | 1.36 | 0.35 | 0 | 0.14 | 1.25 | 0.33 | 1.19 | 0.51 | 0.50 | 0.96 | 0.83 | 0.74 | 1.22 | 1.15 | 1.19 | 0.72 | 0 | 0.77 | 0 | 0.82 | 0 | 0 | 1.30 | 0 | 1.44 | 0.33 |

At 575 K:

| r (Å) | Li–Li | Li–Na | Li–Cl | Li–Cu | Li–Ga | Li–Ag | Li–Cs | Na–Na | Na–Cl | Na–Cu | Na–Ga | Na–Ag | Na–Cs | Cl–Cl | Cl–Cu | Cl–Ga | Cl–Ag | Cl–Cs | Cu–Cu | Cu–Ga | Cu–Ag | Cu–Cs | Ga–Ga | Ga–Ag | Ga–Cs | Ag–Ag | Ag–Cs | Cs–Cs |
| --- | --- | --- | --- | --- | --- | --- | --- | --- | --- | --- | --- | --- | --- | --- | --- | --- | --- | --- | --- | --- | --- | --- | --- | --- | --- | --- | --- | --- |
| 1.95 | 0 | 0 | 0.13 | 0 | 0 | 0 | 0 | 0 | 0 | 0 | 0 | 0 | 0 | 0 | 0.03 | 0 | 0 | 0 | 0 | 0 | 0 | 0 | 0 | 0 | 0 | 0 | 0 | 0 |
| 2.05 | 0 | 0 | 0.50 | 0 | 0 | 0 | 0 | 0 | 0 | 0 | 0 | 0 | 0 | 0 | 1.09 | 0 | 0 | 0 | 0 | 0 | 0 | 0 | 0 | 0 | 0 | 0 | 0 | 0 |
| 2.15 | 0 | 0 | 2.80 | 0 | 0 | 0 | 0 | 0 | 0 | 0 | 0 | 0 | 0 | 0 | 5.03 | 0.40 | 0 | 0 | 0 | 0 | 0 | 0 | 0 | 0 | 0 | 0 | 0 | 0 |
| 2.25 | 0 | 0 | 6.69 | 0 | 0 | 0 | 0 | 0 | 0.02 | 0 | 0 | 0 | 0 | 0 | 8.26 | 3.52 | 0.07 | 0 | 0 | 0 | 0 | 0 | 0 | 5.86 | 0 | 0 | 0 | 0 |
| 2.35 | 0 | 0 | 7.76 | 0 | 0 | 0 | 0 | 0 | 0.30 | 0 | 0 | 0 | 0 | 0 | 6.37 | 7.19 | 1.10 | 0 | 0 | 0 | 0 | 0 | 0 | 25.25 | 0 | 0 | 0 | 0 |
| 2.45 | 0 | 0 | 6.91 | 0 | 0 | 0 | 0 | 0 | 1.43 | 0 | 0 | 0 | 0 | 0 | 3.83 | 5.98 | 2.85 | 0 | 0 | 0 | 0.41 | 0 | 0 | 57.56 | 0 | 0 | 0 | 0 |
| 2.55 | 0 | 0 | 4.00 | 0 | 0 | 0 | 0 | 0 | 3.68 | 0 | 0 | 0 | 0 | 0 | 2.24 | 3.87 | 5.16 | 0 | 0 | 0 | 0.76 | 0 | 0 | 49.58 | 0 | 0 | 0 | 0 |
| 2.65 | 0 | 0 | 2.15 | 0 | 0 | 0 | 0 | 0 | 5.39 | 0 | 0 | 0 | 0 | 0 | 1.65 | 1.72 | 4.33 | 0 | 0 | 0 | 4.25 | 0 | 0 | 15.07 | 0 | 0 | 0 | 0 |
| 2.75 | 0 | 0 | 1.18 | 0 | 0 | 0 | 0 | 0 | 5.64 | 0 | 0 | 0 | 0 | 0 | 0.76 | 1.07 | 2.96 | 0 | 0 | 0 | 6.30 | 0 | 0 | 6.35 | 0 | 0 | 0 | 0 |
| 2.85 | 0 | 0 | 0.79 | 0.30 | 0 | 0 | 0 | 0 | 4.54 | 0 | 0 | 0 | 0 | 0 | 0.90 | 0.59 | 1.70 | 0.01 | 0 | 0 | 7.10 | 0 | 0 | 1.54 | 0 | 0 | 0 | 0 |
| 2.95 | 0 | 0.07 | 0.59 | 0.28 | 0 | 0 | 0 | 0 | 3.51 | 0.04 | 0 | 0 | 0 | 0 | 0.68 | 0.16 | 1.15 | 0.12 | 0 | 0 | 11.50 | 0 | 0 | 0 | 0 | 0 | 0 | 0 |
| 3.05 | 0 | 0.07 | 0.41 | 0.80 | 0 | 0 | 0 | 0.03 | 2.49 | 0.03 | 0 | 0.13 | 0 | 0 | 0.50 | 0.15 | 0.68 | 0.57 | 0 | 0 | 10.77 | 0.03 | 0 | 0 | 0 | 0 | 0 | 0 |
| 3.15 | 0 | 0.47 | 0.19 | 0.25 | 0 | 0 | 0.03 | 0.03 | 1.74 | 0.03 | 0 | 0.25 | 0.01 | 0.02 | 0.57 | 0.05 | 0.42 | 1.70 | 0 | 0 | 8.59 | 0.10 | 0 | 0 | 0 | 0 | 0.03 | 0 |
| 3.25 | 0 | 0.59 | 0.19 | 1.43 | 0 | 0 | 0.03 | 0.09 | 1.18 | 0.15 | 0.03 | 0.27 | 0.01 | 0.10 | 0.60 | 0.08 | 0.26 | 3.13 | 0 | 0 | 8.54 | 0.24 | 0 | 0 | 0 | 0 | 0.06 | 0 |
| 3.35 | 0 | 1.26 | 0.25 | 1.10 | 0 | 0 | 0.11 | 0.19 | 0.89 | 0.34 | 0.14 | 0.50 | 0.03 | 0.27 | 0.49 | 0.07 | 0.18 | 4.06 | 0 | 0 | 6.73 | 0.39 | 0 | 0 | 0 | 0 | 0.14 | 0 |
| 3.45 | 0 | 1.74 | 0.32 | 1.27 | 0 | 0 | 0.55 | 0.57 | 0.58 | 0.39 | 0.31 | 0.92 | 0.13 | 0.53 | 0.45 | 0.08 | 0.34 | 4.40 | 0 | 0 | 6.94 | 0.55 | 0 | 0 | 0.08 | 0 | 0.45 | 0 |
| 3.55 | 0 | 2.19 | 0.18 | 2.20 | 0 | 0 | 0.89 | 0.75 | 0.42 | 0.67 | 0.85 | 1.07 | 0.24 | 0.88 | 0.39 | 0.09 | 0.33 | 3.92 | 0 | 0 | 5.57 | 1.35 | 0 | 0 | 0.32 | 0 | 1.04 | 0 |
| 3.65 | 0 | 2.28 | 0.26 | 1.89 | 0 | 0 | 1.34 | 1.31 | 0.32 | 0.80 | 1.65 | 1.20 | 0.41 | 1.21 | 0.45 | 0.13 | 0.39 | 2.99 | 0 | 0 | 3.20 | 1.67 | 0 | 0 | 0.57 | 0 | 1.27 | 0.02 |
| 3.75 | 0 | 2.30 | 0.36 | 2.33 | 0 | 0 | 2.03 | 2.04 | 0.27 | 1.22 | 2.04 | 1.65 | 0.67 | 1.70 | 0.47 | 0.30 | 0.73 | 2.34 | 0 | 0 | 3.94 | 2.41 | 0 | 0 | 1.05 | 0 | 1.56 | 0.06 |
| 3.85 | 0 | 3.21 | 0.33 | 3.90 | 0 | 0 | 2.64 | 2.45 | 0.20 | 1.23 | 2.41 | 1.97 | 0.97 | 1.98 | 0.42 | 0.57 | 0.66 | 1.79 | 0 | 0 | 3.55 | 2.75 | 0 | 0 | 1.58 | 0 | 1.78 | 0.09 |
| 3.95 | 0 | 2.59 | 0.31 | 4.34 | 0 | 0 | 3.03 | 2.76 | 0.16 | 1.39 | 2.23 | 1.67 | 1.43 | 2.31 | 0.30 | 0.78 | 0.99 | 1.36 | 0 | 0 | 2.26 | 3.40 | 0 | 0 | 1.93 | 0 | 2.37 | 0.21 |
| 4.05 | 0 | 2.53 | 0.47 | 2.30 | 0 | 0 | 3.21 | 3.21 | 0.16 | 1.49 | 2.74 | 1.59 | 1.88 | 2.40 | 0.42 | 1.03 | 0.99 | 0.97 | 0 | 0.15 | 1.38 | 3.54 | 0 | 0 | 2.16 | 0 | 2.58 | 0.45 |
| 4.15 | 0 | 2.44 | 0.43 | 3.20 | 0 | 0 | 3.00 | 2.86 | 0.15 | 1.79 | 2.52 | 1.22 | 2.39 | 2.33 | 0.41 | 1.19 | 1.35 | 0.74 | 0 | 0.14 | 1.32 | 3.36 | 0 | 0 | 2.59 | 0 | 2.19 | 0.72 |
| 4.25 | 0 | 2.12 | 0.54 | 2.64 | 0 | 0 | 2.89 | 2.80 | 0.14 | 1.74 | 1.84 | 1.10 | 2.74 | 2.19 | 0.52 | 1.28 | 1.37 | 0.59 | 0 | 0.27 | 0.70 | 3.42 | 0 | 0 | 2.79 | 0 | 2.43 | 0.98 |
| 4.35 | 0 | 2.01 | 0.48 | 2.26 | 0 | 0 | 2.46 | 2.47 | 0.18 | 1.73 | 1.58 | 0.85 | 2.92 | 2.01 | 0.31 | 1.42 | 1.43 | 0.52 | 0 | 0.13 | 0.53 | 2.73 | 0 | 0 | 3.25 | 0 | 2.22 | 1.45 |
| 4.45 | 0 | 1.74 | 0.55 | 2.79 | 0 | 0 | 2.34 | 1.99 | 0.21 | 1.86 | 1.46 | 0.64 | 2.99 | 1.78 | 0.52 | 1.07 | 1.38 | 0.48 | 0 | 0.26 | 0.13 | 2.39 | 0 | 0 | 2.71 | 0 | 2.19 | 1.84 |
| 4.55 | 0 | 2.12 | 0.55 | 2.06 | 0 | 0 | 2.05 | 1.40 | 0.27 | 1.30 | 0.91 | 0.41 | 2.98 | 1.52 | 0.46 | 0.90 | 1.07 | 0.41 | 0 | 0.12 | 0 | 1.77 | 0 | 0 | 2.75 | 0 | 1.91 | 1.94 |
| 4.65 | 0 | 1.48 | 0.66 | 3.03 | 0 | 0 | 1.93 | 1.05 | 0.36 | 1.28 | 0.45 | 0.31 | 2.82 | 1.33 | 0.67 | 0.71 | 0.84 | 0.41 | 0 | 0.57 | 0 | 1.52 | 0 | 0 | 2.21 | 0 | 1.63 | 2.13 |
| 4.75 | 0 | 1.68 | 0.63 | 2.34 | 0 | 0 | 1.17 | 0.73 | 0.45 | 0.99 | 0.44 | 0.13 | 2.45 | 1.19 | 0.82 | 0.73 | 0.67 | 0.43 | 0 | 1.11 | 0 | 1.27 | 0 | 0 | 1.88 | 0 | 1.80 | 2.25 |
| 4.85 | 0 | 1.00 | 0.76 | 1.92 | 0 | 0 | 1.12 | 0.50 | 0.53 | 1.15 | 0.32 | 0.12 | 2.05 | 0.99 | 0.81 | 0.74 | 0.51 | 0.41 | 0 | 2.14 | 0 | 0.92 | 0 | 0 | 1.26 | 0 | 1.31 | 1.96 |
| 4.95 | 0 | 0.88 | 0.68 | 2.87 | 0 | 0 | 0.81 | 0.49 | 0.68 | 1.29 | 0.21 | 0.14 | 1.62 | 0.85 | 0.81 | 0.67 | 0.62 | 0.41 | 0 | 2.36 | 0 | 0.63 | 0 | 0 | 1.06 | 0 | 1.13 | 1.84 |
| 5.05 | 0 | 0.63 | 0.90 | 1.87 | 0 | 0 | 0.75 | 0.41 | 0.80 | 0.95 | 0.09 | 0.20 | 1.28 | 0.75 | 0.82 | 0.56 | 0.53 | 0.50 | 0 | 2.84 | 0 | 0.48 | 0 | 0 | 0.91 | 0 | 1.20 | 1.62 |
| 5.15 | 0 | 0.62 | 0.86 | 1.05 | 0 | 0 | 0.66 | 0.40 | 0.92 | 0.84 | 0.08 | 0.19 | 1.01 | 0.68 | 0.96 | 0.68 | 0.67 | 0.50 | 0 | 3.59 | 0 | 0.30 | 0 | 0 | 0.73 | 0 | 1.22 | 1.54 |
| 5.25 | 0 | 0.31 | 1.05 | 1.00 | 0 | 0 | 0.59 | 0.56 | 1.09 | 0.74 | 0.03 | 0.19 | 0.72 | 0.65 | 0.97 | 0.81 | 0.72 | 0.51 | 0 | 3.38 | 0 | 0.32 | 0 | 0 | 0.77 | 0 | 0.90 | 1.35 |
| 5.35 | 0 | 0.31 | 1.19 | 0.44 | 0 | 0 | 0.43 | 0.55 | 1.12 | 0.55 | 0.07 | 0.34 | 0.45 | 0.61 | 1.09 | 0.65 | 0.73 | 0.53 | 0 | 2.72 | 0 | 0.33 | 0 | 0 | 0.93 | 0 | 0.95 | 1.23 |
| 5.45 | 0 | 0.15 | 1.29 | 0.76 | 0 | 0.17 | 0.28 | 0.54 | 1.18 | 0.72 | 0.06 | 0.42 | 0.38 | 0.65 | 1.20 | 0.60 | 0.84 | 0.56 | 0 | 2.79 | 0 | 0.28 | 0 | 0 | 0.88 | 0 | 0.99 | 1.06 |
| 5.55 | 0 | 0.24 | 1.40 | 0.41 | 0 | 0.08 | 0.67 | 0.50 | 1.21 | 0.52 | 0.12 | 0.58 | 0.34 | 0.66 | 1.12 | 0.78 | 0.89 | 0.58 | 0 | 2.13 | 0 | 0.60 | 0 | 0 | 1.15 | 0 | 0.96 | 0.89 |
| 5.65 | 0 | 0.11 | 1.38 | 0.71 | 0 | 0 | 0.79 | 0.46 | 1.15 | 0.52 | 0.20 | 0.56 | 0.36 | 0.69 | 1.14 | 0.86 | 0.87 | 0.61 | 0 | 1.88 | 0 | 0.60 | 0 | 0 | 1.46 | 0 | 0.83 | 0.74 |
| 5.75 | 0 | 0.18 | 1.33 | 0.15 | 0 | 0.15 | 0.84 | 0.40 | 1.13 | 0.42 | 0.34 | 0.85 | 0.41 | 0.74 | 1.24 | 0.95 | 1.01 | 0.64 | 0 | 1.67 | 0.08 | 0.59 | 0 | 0 | 1.41 | 0 | 1.19 | 0.57 |
| 5.85 | 0 | 0.26 | 1.41 | 0.29 | 0 | 0.22 | 0.92 | 0.40 | 1.20 | 0.50 | 0.37 | 0.84 | 0.58 | 0.74 | 1.13 | 1.22 | 1.21 | 0.65 | 0 | 1.69 | 0 | 0.84 | 0 | 0 | 1.37 | 0 | 1.19 | 0.46 |
| 5.95 | 0 | 0.26 | 1.39 | 0.21 | 0 | 0.35 | 1.05 | 0.40 | 1.17 | 0.59 | 0.46 | 1.25 | 0.80 | 0.76 | 1.18 | 1.12 | 1.12 | 0.73 | 0 | 1.77 | 0 | 0.77 | 0 | 0 | 1.36 | 0 | 1.21 | 0.35 |

At 675 K:

| r (Å) | Li–Li | Li–Na | Li–Cl | Li–Cu | Li–Ga | Li–Ag | Li–Cs | Na–Na | Na–Cl | Na–Cu | Na–Ga | Na–Ag | Na–Cs | Cl–Cl | Cl–Cu | Cl–Ga | Cl–Ag | Cl–Cs | Cu–Cu | Cu–Ga | Cu–Ag | Cu–Cs | Ga–Ga | Ga–Ag | Ga–Cs | Ag–Ag | Ag–Cs | Cs–Cs |
| --- | --- | --- | --- | --- | --- | --- | --- | --- | --- | --- | --- | --- | --- | --- | --- | --- | --- | --- | --- | --- | --- | --- | --- | --- | --- | --- | --- | --- |
| 1.95 | 0 | 0 | 0.03 | 0 | 0 | 0 | 0 | 0 | 0 | 0 | 0 | 0 | 0 | 0 | 0.20 | 0 | 0 | 0 | 0 | 0 | 0 | 0 | 0 | 0 | 0 | 0 | 0 | 0 |
| 2.05 | 0 | 0 | 0.94 | 0 | 0 | 0 | 0 | 0 | 0 | 0 | 0 | 0 | 0 | 0 | 1.13 | 0 | 0 | 0 | 0 | 0 | 0 | 0 | 0 | 0 | 0 | 0 | 0 | 0 |
| 2.15 | 0 | 0 | 3.66 | 0 | 0 | 0 | 0 | 0 | 0 | 0 | 0 | 0 | 0 | 0 | 5.52 | 0.49 | 0 | 0 | 0 | 0 | 0 | 0 | 0 | 0 | 0 | 0 | 0 | 0 |
| 2.25 | 0 | 0 | 6.71 | 0 | 0 | 0 | 0 | 0 | 0.04 | 0 | 0 | 0 | 0 | 0 | 7.77 | 3.72 | 0.17 | 0 | 0 | 0 | 0 | 0 | 0 | 4.48 | 0 | 0 | 0 | 0 |
| 2.35 | 0 | 0 | 6.88 | 0 | 0 | 0 | 0 | 0 | 0.38 | 0 | 0 | 0 | 0 | 0 | 6.03 | 6.27 | 1.06 | 0 | 0 | 0 | 0 | 0 | 0 | 28.61 | 0 | 0 | 0 | 0 |
| 2.45 | 0 | 0 | 5.88 | 0 | 0 | 0 | 0 | 0 | 1.84 | 0 | 0 | 0 | 0 | 0 | 4.21 | 5.87 | 3.53 | 0 | 0 | 0 | 1.71 | 0 | 0 | 57.03 | 0 | 0 | 0 | 0 |
| 2.55 | 0 | 0 | 3.81 | 0 | 0 | 0 | 0 | 0 | 3.71 | 0 | 0 | 0 | 0 | 0 | 2.21 | 3.91 | 4.47 | 0 | 0 | 0 | 2.35 | 0 | 0 | 41.90 | 0 | 0 | 0 | 0 |
| 2.65 | 0 | 0 | 2.56 | 0 | 0 | 0 | 0 | 0 | 5.10 | 0.05 | 0 | 0 | 0 | 0 | 1.48 | 2.10 | 3.91 | 0 | 0 | 0 | 8.43 | 0 | 0 | 20.21 | 0 | 0 | 0 | 0 |
| 2.75 | 0 | 0.04 | 1.56 | 0 | 0 | 0 | 0 | 0 | 5.14 | 0 | 0 | 0 | 0 | 0 | 0.88 | 1.19 | 3.19 | 0 | 0 | 0 | 9.48 | 0 | 0 | 5.73 | 0 | 0 | 0 | 0 |
| 2.85 | 0 | 0.04 | 0.90 | 0.32 | 0 | 0 | 0 | 0 | 4.42 | 0 | 0 | 0 | 0 | 0 | 0.67 | 0.68 | 1.94 | 0.02 | 0 | 0 | 8.46 | 0 | 0 | 1.89 | 0 | 0 | 0 | 0 |
| 2.95 | 0 | 0.11 | 0.54 | 0.59 | 0 | 0 | 0 | 0 | 3.33 | 0 | 0 | 0.07 | 0 | 0 | 0.71 | 0.25 | 1.18 | 0.20 | 0 | 0 | 8.54 | 0 | 0 | 2.07 | 0 | 0 | 0 | 0 |
| 3.05 | 0 | 0.31 | 0.40 | 0.83 | 0 | 0 | 0 | 0.02 | 2.50 | 0.14 | 0.03 | 0.17 | 0 | 0.01 | 0.50 | 0.21 | 0.75 | 0.73 | 0 | 0 | 9.39 | 0.03 | 0 | 0.55 | 0 | 0 | 0 | 0 |
| 3.15 | 0 | 0.58 | 0.30 | 1.28 | 0 | 0 | 0.03 | 0.06 | 1.74 | 0.16 | 0.07 | 0.39 | 0.01 | 0.05 | 0.36 | 0.17 | 0.40 | 1.70 | 0 | 0 | 9.28 | 0.10 | 0 | 0.26 | 0 | 0 | 0 | 0 |
| 3.25 | 0 | 0.85 | 0.28 | 0.49 | 0 | 0 | 0.09 | 0.11 | 1.26 | 0.30 | 0.18 | 0.63 | 0.02 | 0.13 | 0.39 | 0.10 | 0.44 | 3.04 | 0 | 0 | 6.99 | 0.24 | 0 | 0.24 | 0 | 0 | 0.06 | 0 |
| 3.35 | 0 | 1.39 | 0.18 | 1.15 | 0 | 0 | 0.23 | 0.34 | 0.91 | 0.23 | 0.28 | 0.82 | 0.09 | 0.29 | 0.49 | 0.13 | 0.27 | 3.68 | 0 | 0 | 5.94 | 0.68 | 0 | 0 | 0 | 0 | 0.11 | 0 |
| 3.45 | 0 | 1.89 | 0.21 | 0.22 | 0 | 0 | 0.51 | 0.65 | 0.71 | 0.38 | 0.70 | 0.97 | 0.16 | 0.51 | 0.48 | 0.14 | 0.30 | 3.99 | 0 | 0 | 6.46 | 0.81 | 0 | 0 | 0.13 | 0 | 0.38 | 0.01 |
| 3.55 | 0 | 1.96 | 0.25 | 1.43 | 0 | 0 | 1.04 | 0.88 | 0.53 | 0.66 | 1.06 | 1.24 | 0.24 | 0.84 | 0.58 | 0.16 | 0.36 | 3.64 | 0 | 0 | 5.69 | 1.09 | 0 | 0 | 0.28 | 0 | 0.84 | 0.01 |
| 3.65 | 0 | 2.17 | 0.25 | 0.96 | 0 | 0 | 1.63 | 1.36 | 0.44 | 0.75 | 1.71 | 0.96 | 0.47 | 1.23 | 0.39 | 0.28 | 0.55 | 3.04 | 0 | 0 | 3.46 | 1.87 | 0 | 0 | 0.65 | 0 | 0.96 | 0.05 |
| 3.75 | 0 | 2.39 | 0.35 | 2.38 | 0 | 0 | 2.16 | 1.85 | 0.35 | 0.93 | 1.66 | 1.39 | 0.79 | 1.57 | 0.63 | 0.30 | 0.53 | 2.44 | 0 | 0 | 3.83 | 2.42 | 0 | 0 | 1.02 | 0 | 1.46 | 0.09 |
| 3.85 | 0 | 2.55 | 0.40 | 2.42 | 0 | 0 | 2.38 | 2.35 | 0.31 | 1.42 | 2.09 | 1.45 | 1.13 | 1.90 | 0.47 | 0.47 | 0.72 | 1.89 | 0 | 0 | 2.59 | 2.87 | 0 | 0 | 1.34 | 0 | 2.05 | 0.13 |
| 3.95 | 0 | 2.28 | 0.30 | 2.30 | 0 | 0 | 3.16 | 2.50 | 0.22 | 1.39 | 2.44 | 1.42 | 1.42 | 2.16 | 0.47 | 0.76 | 0.81 | 1.48 | 0 | 0.17 | 3.12 | 2.71 | 0 | 0 | 2.22 | 0 | 2.26 | 0.27 |
| 4.05 | 0 | 2.13 | 0.35 | 1.87 | 0 | 0 | 3.24 | 2.83 | 0.19 | 1.42 | 2.44 | 1.54 | 1.92 | 2.21 | 0.41 | 0.95 | 1.18 | 1.17 | 0 | 0 | 1.09 | 2.85 | 0 | 0 | 2.08 | 0 | 2.24 | 0.48 |
| 4.15 | 0 | 2.07 | 0.57 | 1.63 | 0 | 0 | 3.05 | 2.72 | 0.18 | 1.47 | 2.25 | 1.38 | 2.11 | 2.29 | 0.42 | 1.04 | 1.25 | 0.93 | 0 | 0 | 0.60 | 3.75 | 0 | 0 | 2.64 | 0 | 2.46 | 0.68 |
| 4.25 | 0 | 2.01 | 0.45 | 1.85 | 0 | 0 | 2.39 | 2.56 | 0.20 | 1.56 | 1.51 | 1.08 | 2.41 | 2.12 | 0.47 | 1.24 | 1.19 | 0.70 | 0 | 0.14 | 0.71 | 2.96 | 0 | 0 | 2.34 | 0 | 2.30 | 0.88 |
| 4.35 | 0 | 1.97 | 0.50 | 1.89 | 0 | 0 | 2.68 | 2.32 | 0.20 | 1.29 | 1.42 | 0.85 | 2.76 | 2.00 | 0.56 | 1.17 | 1.30 | 0.61 | 0 | 0.54 | 0.55 | 2.86 | 0 | 0 | 2.81 | 0 | 2.50 | 1.23 |
| 4.45 | 0 | 1.70 | 0.54 | 2.72 | 0 | 0 | 2.44 | 1.87 | 0.24 | 1.43 | 1.36 | 0.49 | 2.90 | 1.82 | 0.51 | 1.22 | 1.20 | 0.55 | 0 | 0.13 | 0.39 | 2.51 | 0 | 0 | 2.33 | 0 | 2.17 | 1.54 |
| 4.55 | 0 | 1.75 | 0.62 | 2.11 | 0 | 0 | 1.98 | 1.60 | 0.28 | 1.70 | 1.04 | 0.50 | 2.89 | 1.69 | 0.62 | 0.77 | 1.32 | 0.48 | 0 | 0.75 | 0 | 2.15 | 0 | 0 | 2.57 | 0 | 1.84 | 1.69 |
| 4.65 | 0 | 1.83 | 0.60 | 2.72 | 0 | 0 | 1.72 | 1.19 | 0.37 | 1.48 | 0.68 | 0.47 | 2.55 | 1.34 | 0.64 | 0.78 | 1.04 | 0.47 | 0 | 0.83 | 0.23 | 1.45 | 0 | 0 | 2.40 | 0 | 1.84 | 1.85 |
| 4.75 | 0 | 1.36 | 0.59 | 2.27 | 0 | 0 | 1.31 | 0.92 | 0.44 | 1.31 | 0.40 | 0.34 | 2.44 | 1.23 | 0.48 | 0.73 | 0.70 | 0.44 | 0 | 1.82 | 0.11 | 1.31 | 0 | 0 | 2.06 | 0 | 1.39 | 1.85 |
| 4.85 | 0 | 1.43 | 0.77 | 2.07 | 0 | 0 | 1.26 | 0.74 | 0.49 | 0.91 | 0.33 | 0.18 | 2.07 | 1.10 | 0.70 | 0.70 | 0.68 | 0.43 | 0 | 1.31 | 0 | 1.02 | 0 | 0 | 1.51 | 0 | 1.39 | 1.96 |
| 4.95 | 0 | 1.16 | 0.59 | 2.71 | 0 | 0 | 0.84 | 0.58 | 0.61 | 1.14 | 0.45 | 0.14 | 1.67 | 0.97 | 0.75 | 0.66 | 0.61 | 0.44 | 0 | 2.93 | 0.10 | 0.66 | 0 | 0 | 1.06 | 0 | 1.19 | 1.89 |
| 5.05 | 0 | 0.82 | 0.92 | 1.90 | 0 | 0 | 0.88 | 0.65 | 0.73 | 1.17 | 0.21 | 0.21 | 1.36 | 0.82 | 0.79 | 0.80 | 0.63 | 0.42 | 0 | 3.31 | 0 | 0.67 | 0 | 0 | 1.02 | 0 | 1.24 | 1.82 |
| 5.15 | 0 | 0.77 | 0.94 | 2.62 | 0 | 0 | 0.65 | 0.52 | 0.85 | 0.99 | 0.17 | 0.23 | 1.06 | 0.73 | 0.83 | 0.77 | 0.66 | 0.45 | 0 | 4.25 | 0 | 0.47 | 0 | 0 | 0.99 | 0 | 1.05 | 1.63 |
| 5.25 | 0 | 0.51 | 0.91 | 1.49 | 0 | 0 | 0.55 | 0.58 | 0.93 | 0.79 | 0.08 | 0.36 | 0.92 | 0.66 | 0.92 | 0.82 | 0.75 | 0.49 | 0 | 2.32 | 0 | 0.33 | 0 | 0 | 0.99 | 0 | 1.00 | 1.47 |
| 5.35 | 0 | 0.40 | 1.20 | 1.70 | 0 | 0.09 | 0.45 | 0.54 | 1.06 | 0.84 | 0.16 | 0.29 | 0.65 | 0.63 | 1.06 | 0.81 | 0.74 | 0.49 | 0 | 3.13 | 0 | 0.40 | 0 | 0 | 1.00 | 0 | 1.11 | 1.27 |
| 5.45 | 0 | 0.31 | 1.19 | 0.95 | 0 | 0 | 0.50 | 0.51 | 1.10 | 0.73 | 0.22 | 0.50 | 0.53 | 0.62 | 1.05 | 0.78 | 0.73 | 0.56 | 0 | 2.93 | 0 | 0.40 | 0 | 0 | 0.93 | 0 | 1.04 | 1.18 |
| 5.55 | 0 | 0.29 | 1.32 | 0.83 | 0 | 0.17 | 0.62 | 0.48 | 1.14 | 0.58 | 0.12 | 0.57 | 0.52 | 0.67 | 1.17 | 0.86 | 0.87 | 0.56 | 0 | 2.33 | 0 | 0.47 | 0 | 0 | 1.15 | 0 | 1.00 | 0.95 |
| 5.65 | 0 | 0.24 | 1.28 | 0.81 | 0 | 0.08 | 0.71 | 0.34 | 1.19 | 0.58 | 0.18 | 0.61 | 0.42 | 0.67 | 1.12 | 0.91 | 0.90 | 0.61 | 0 | 2.57 | 0 | 0.43 | 0 | 0 | 1.23 | 0 | 1.23 | 0.82 |
| 5.75 | 0 | 0.26 | 1.36 | 0.46 | 0 | 0.15 | 0.85 | 0.45 | 1.22 | 0.47 | 0.25 | 0.65 | 0.54 | 0.64 | 1.26 | 0.97 | 0.87 | 0.61 | 0 | 1.55 | 0 | 0.71 | 0 | 0 | 1.28 | 0 | 1.27 | 0.64 |
| 5.85 | 0 | 0.32 | 1.40 | 0.90 | 0 | 0.45 | 0.83 | 0.38 | 1.25 | 0.59 | 0.32 | 0.74 | 0.66 | 0.70 | 1.13 | 1.00 | 0.98 | 0.71 | 0 | 1.12 | 0 | 0.78 | 0 | 0 | 1.39 | 0 | 1.11 | 0.62 |
| 5.95 | 0 | 0.34 | 1.39 | 0.72 | 0 | 0.36 | 0.77 | 0.28 | 1.20 | 0.58 | 0.34 | 0.96 | 0.76 | 0.72 | 1.20 | 0.99 | 1.08 | 0.77 | 0 | 1.38 | 0.07 | 0.45 | 0 | 0 | 1.45 | 0 | 1.16 | 0.52 |

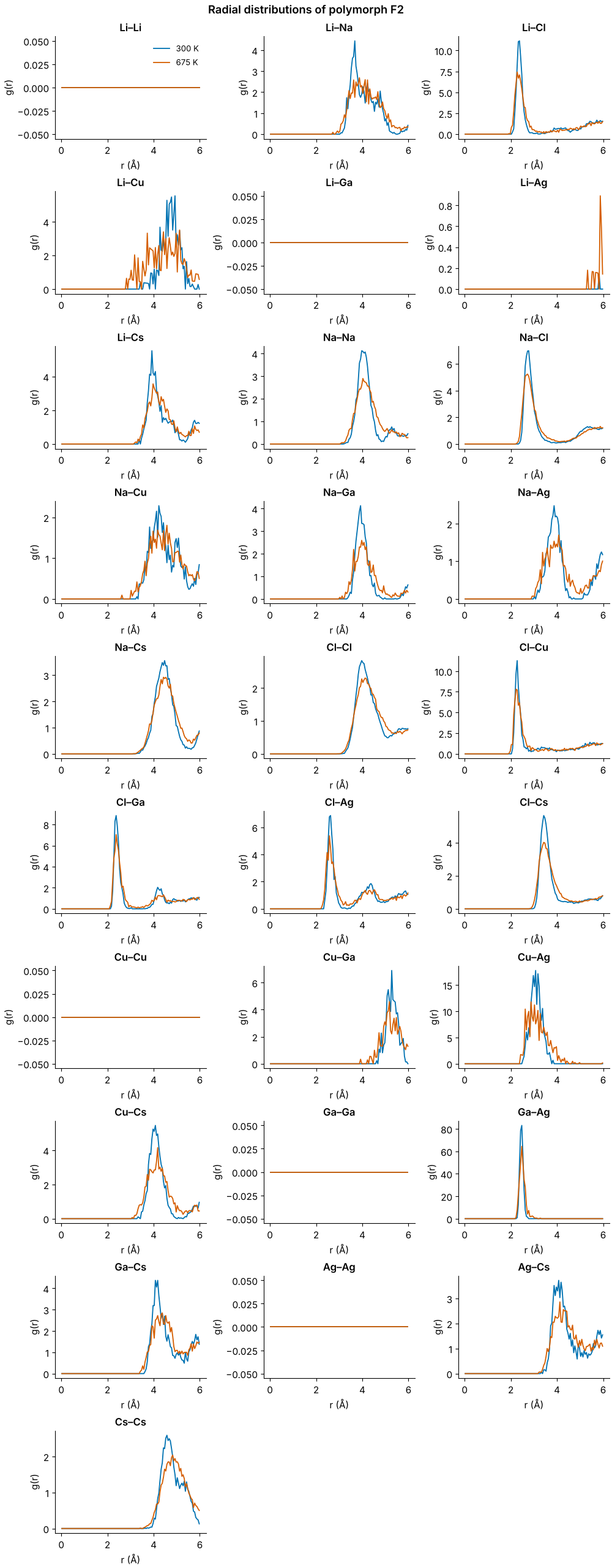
The radial distribution of each pair of elements in polymorph F2, at 300 and 675 K.

The number of neighbours is the integral of 4πr²ρ g(r) out to the minimum after the first peak, on the finer steps. A peak under 0.8 doesn't count, and a pair is left out unless g(r), smoothed, then falls to under 1 and under 0.6 of the peak within the range gathered.

| T (K) | Pair | Peak (Å) | Height | Minimum (Å) | Of the second round the first | Of the first round the second |
| --- | --- | --- | --- | --- | --- | --- |
| 300 | Li–Na | 3.68 | 4.4 | 5.55 | 5.00 | 0.63 |
| 400 | Li–Na | 3.58 | 3.4 | 5.55 | 5.05 | 0.63 |
| 500 | Li–Na | 3.73 | 2.9 | 5.70 | 5.13 | 0.64 |
| 575 | Li–Na | 3.88 | 3.6 | 5.70 | 5.13 | 0.64 |
| 675 | Li–Na | 3.88 | 2.7 | 5.70 | 5.13 | 0.64 |
| 300 | Li–Cl | 2.38 | 11.1 | 3.25 | 4.01 | 0.20 |
| 400 | Li–Cl | 2.33 | 9.6 | 3.40 | 4.06 | 0.20 |
| 500 | Li–Cl | 2.38 | 8.4 | 3.35 | 4.04 | 0.20 |
| 575 | Li–Cl | 2.33 | 8.2 | 3.25 | 4.02 | 0.20 |
| 675 | Li–Cl | 2.27 | 7.4 | 3.40 | 4.03 | 0.20 |
| 300 | Li–Cu | 4.78 | 5.5 | 5.85 | 0.99 | 0.99 |
| 575 | Li–Cu | 3.98 | 4.8 | 5.80 | 0.96 | 0.96 |
| 675 | Li–Cu | 3.18 | 2.0 | 3.45 | 0.05 | 0.05 |
| 300 | Li–Cs | 3.93 | 5.5 | 5.35 | 4.99 | 0.62 |
| 400 | Li–Cs | 3.93 | 3.9 | 5.40 | 5.00 | 0.62 |
| 500 | Li–Cs | 4.03 | 4.7 | 5.45 | 5.02 | 0.63 |
| 575 | Li–Cs | 3.98 | 3.7 | 5.45 | 5.00 | 0.63 |
| 675 | Li–Cs | 3.98 | 3.6 | 5.40 | 4.94 | 0.62 |
| 300 | Na–Na | 3.98 | 4.1 | 4.90 | 3.77 | 3.77 |
| 400 | Na–Na | 3.98 | 3.9 | 4.95 | 3.76 | 3.76 |
| 575 | Na–Na | 4.03 | 3.4 | 5.85 | 4.73 | 4.73 |
| 300 | Na–Cl | 2.78 | 7.0 | 4.00 | 5.48 | 2.19 |
| 400 | Na–Cl | 2.73 | 6.5 | 4.05 | 5.49 | 2.20 |
| 500 | Na–Cl | 2.73 | 6.1 | 4.10 | 5.47 | 2.19 |
| 575 | Na–Cl | 2.73 | 5.7 | 4.20 | 5.50 | 2.20 |
| 675 | Na–Cl | 2.73 | 5.2 | 4.15 | 5.45 | 2.18 |
| 300 | Na–Cu | 4.23 | 2.3 | 4.80 | 0.33 | 2.65 |
| 400 | Na–Cu | 4.28 | 1.9 | 5.60 | 0.51 | 4.09 |
| 500 | Na–Cu | 4.28 | 2.0 | 5.55 | 0.49 | 3.95 |
| 575 | Na–Cu | 4.42 | 2.2 | 5.80 | 0.53 | 4.21 |
| 675 | Na–Cu | 4.17 | 1.7 | 5.80 | 0.53 | 4.20 |
| 300 | Na–Ga | 3.93 | 4.1 | 5.15 | 0.38 | 3.00 |
| 400 | Na–Ga | 3.88 | 4.0 | 5.40 | 0.38 | 3.01 |
| 500 | Na–Ga | 3.88 | 3.6 | 5.30 | 0.37 | 3.00 |
| 575 | Na–Ga | 4.12 | 2.9 | 5.30 | 0.37 | 2.98 |
| 675 | Na–Ga | 3.98 | 2.6 | 5.30 | 0.37 | 2.96 |
| 300 | Na–Ag | 3.88 | 2.5 | 4.90 | 0.25 | 2.00 |
| 400 | Na–Ag | 3.88 | 2.4 | 4.90 | 0.25 | 2.00 |
| 500 | Na–Ag | 3.93 | 2.3 | 4.90 | 0.25 | 1.99 |
| 575 | Na–Ag | 3.83 | 2.1 | 4.85 | 0.24 | 1.96 |
| 675 | Na–Ag | 4.08 | 1.7 | 4.95 | 0.25 | 1.98 |
| 300 | Na–Cs | 4.48 | 3.6 | 5.60 | 5.44 | 5.44 |
| 400 | Na–Cs | 4.42 | 3.5 | 5.60 | 5.40 | 5.40 |
| 500 | Na–Cs | 4.48 | 3.3 | 5.55 | 5.33 | 5.33 |
| 575 | Na–Cs | 4.48 | 3.1 | 5.60 | 5.36 | 5.36 |
| 675 | Na–Cs | 4.42 | 2.9 | 5.65 | 5.37 | 5.37 |
| 300 | Cl–Cl | 3.98 | 2.8 | 5.10 | 9.66 | 9.66 |
| 400 | Cl–Cl | 3.98 | 2.6 | 5.20 | 9.83 | 9.83 |
| 500 | Cl–Cl | 4.03 | 2.5 | 5.25 | 9.97 | 9.97 |
| 575 | Cl–Cl | 3.98 | 2.5 | 5.35 | 10.23 | 10.23 |
| 675 | Cl–Cl | 4.12 | 2.3 | 5.40 | 10.31 | 10.31 |
| 300 | Cl–Cu | 2.27 | 11.3 | 2.90 | 0.16 | 3.26 |
| 400 | Cl–Cu | 2.27 | 8.6 | 4.00 | 0.24 | 4.71 |
| 500 | Cl–Cu | 2.23 | 8.6 | 4.00 | 0.23 | 4.60 |
| 575 | Cl–Cu | 2.27 | 9.1 | 3.95 | 0.23 | 4.51 |
| 675 | Cl–Cu | 2.23 | 7.8 | 3.25 | 0.18 | 3.55 |
| 300 | Cl–Ga | 2.38 | 8.9 | 3.20 | 0.15 | 3.00 |
| 400 | Cl–Ga | 2.38 | 8.2 | 3.25 | 0.15 | 3.00 |
| 500 | Cl–Ga | 2.38 | 7.7 | 3.30 | 0.15 | 2.99 |
| 575 | Cl–Ga | 2.38 | 7.8 | 3.20 | 0.15 | 2.96 |
| 675 | Cl–Ga | 2.38 | 7.0 | 3.30 | 0.15 | 2.98 |
| 300 | Cl–Ag | 2.62 | 6.9 | 3.40 | 0.15 | 3.00 |
| 400 | Cl–Ag | 2.58 | 6.1 | 3.40 | 0.15 | 3.00 |
| 500 | Cl–Ag | 2.53 | 5.5 | 3.45 | 0.15 | 3.03 |
| 575 | Cl–Ag | 2.53 | 5.7 | 3.35 | 0.15 | 2.95 |
| 675 | Cl–Ag | 2.58 | 5.4 | 3.45 | 0.15 | 3.02 |
| 300 | Cl–Cs | 3.43 | 5.6 | 4.80 | 3.35 | 8.37 |
| 400 | Cl–Cs | 3.43 | 5.0 | 4.65 | 3.21 | 8.03 |
| 500 | Cl–Cs | 3.48 | 4.5 | 4.80 | 3.29 | 8.22 |
| 575 | Cl–Cs | 3.43 | 4.4 | 4.85 | 3.30 | 8.25 |
| 675 | Cl–Cs | 3.43 | 4.0 | 4.90 | 3.35 | 8.36 |
| 300 | Cu–Ag | 3.08 | 17.8 | 4.00 | 1.00 | 1.00 |
| 400 | Cu–Ag | 3.08 | 15.0 | 4.35 | 1.00 | 1.00 |
| 500 | Cu–Ag | 2.93 | 13.9 | 4.50 | 1.00 | 1.00 |
| 575 | Cu–Ag | 2.98 | 13.6 | 4.65 | 1.00 | 1.00 |
| 675 | Cu–Ag | 2.88 | 11.8 | 5.15 | 1.00 | 1.00 |
| 300 | Cu–Cs | 4.08 | 5.5 | 5.25 | 5.00 | 0.63 |
| 400 | Cu–Cs | 4.03 | 4.9 | 5.25 | 4.99 | 0.62 |
| 500 | Cu–Cs | 4.08 | 4.1 | 5.25 | 4.97 | 0.62 |
| 575 | Cu–Cs | 4.12 | 3.8 | 5.25 | 4.92 | 0.62 |
| 675 | Cu–Cs | 4.17 | 4.2 | 5.30 | 4.93 | 0.62 |
| 300 | Ga–Ag | 2.48 | 83.1 | 2.90 | 1.00 | 1.00 |
| 400 | Ga–Ag | 2.48 | 70.9 | 3.05 | 1.00 | 1.00 |
| 500 | Ga–Ag | 2.43 | 63.3 | 3.15 | 1.00 | 1.00 |
| 575 | Ga–Ag | 2.48 | 63.9 | 3.05 | 1.00 | 1.00 |
| 675 | Ga–Ag | 2.48 | 64.4 | 3.45 | 1.00 | 1.00 |
| 300 | Ga–Cs | 4.08 | 4.4 | 5.30 | 4.85 | 0.61 |
| 400 | Ga–Cs | 4.12 | 3.7 | 5.10 | 4.47 | 0.56 |
| 500 | Ga–Cs | 4.23 | 3.2 | 5.35 | 4.86 | 0.61 |
| 575 | Ga–Cs | 4.38 | 3.3 | 5.25 | 4.63 | 0.58 |
| 675 | Ga–Cs | 4.38 | 2.8 | 5.40 | 4.88 | 0.61 |
| 300 | Ag–Cs | 4.08 | 3.7 | 5.35 | 4.90 | 0.61 |
| 400 | Ag–Cs | 4.12 | 3.4 | 5.35 | 4.88 | 0.61 |
| 500 | Ag–Cs | 4.08 | 3.4 | 5.45 | 5.01 | 0.63 |
| 575 | Ag–Cs | 4.08 | 2.6 | 5.65 | 5.52 | 0.69 |

### Vibrational spectra

Each element's spectrum is the power of the Fourier transform of its velocities, in overlapping windows of 4 ps, with the frequencies corrected for the time step. For comparison the 960 harmonic modes of the same box were found at 0 K by finite displacements, up to 12.1 THz, and none is imaginary beyond 0.3i THz. The difference between the two is from expansion and anharmonic motion.

The spectrum of Li in 1/THz, smoothed by a Gaussian of σ = 0.15 THz, up to 13.9 THz and without the empty rows:

| THz | Harmonic | 300 K | 400 K | 500 K | 575 K | 675 K |
| --- | --- | --- | --- | --- | --- | --- |
| 0.12 | 0.001 | 0.001 | 0.002 | 0.002 | 0.002 | 0.003 |
| 0.38 | 0.003 | 0.003 | 0.006 | 0.006 | 0.008 | 0.008 |
| 0.62 | 0.005 | 0.008 | 0.010 | 0.013 | 0.016 | 0.014 |
| 0.88 | 0.008 | 0.012 | 0.013 | 0.019 | 0.021 | 0.019 |
| 1.12 | 0.011 | 0.015 | 0.016 | 0.022 | 0.023 | 0.024 |
| 1.38 | 0.011 | 0.017 | 0.018 | 0.023 | 0.024 | 0.027 |
| 1.62 | 0.014 | 0.019 | 0.022 | 0.025 | 0.026 | 0.030 |
| 1.88 | 0.016 | 0.020 | 0.025 | 0.028 | 0.029 | 0.029 |
| 2.12 | 0.014 | 0.024 | 0.028 | 0.033 | 0.030 | 0.030 |
| 2.38 | 0.020 | 0.032 | 0.032 | 0.036 | 0.034 | 0.034 |
| 2.62 | 0.034 | 0.036 | 0.033 | 0.036 | 0.038 | 0.037 |
| 2.88 | 0.029 | 0.033 | 0.035 | 0.034 | 0.038 | 0.039 |
| 3.12 | 0.027 | 0.033 | 0.035 | 0.033 | 0.038 | 0.041 |
| 3.38 | 0.026 | 0.034 | 0.034 | 0.033 | 0.039 | 0.041 |
| 3.62 | 0.021 | 0.035 | 0.035 | 0.031 | 0.040 | 0.040 |
| 3.88 | 0.029 | 0.032 | 0.036 | 0.029 | 0.042 | 0.038 |
| 4.12 | 0.021 | 0.029 | 0.033 | 0.030 | 0.044 | 0.040 |
| 4.38 | 0.017 | 0.027 | 0.034 | 0.032 | 0.045 | 0.045 |
| 4.62 | 0.014 | 0.026 | 0.033 | 0.034 | 0.043 | 0.048 |
| 4.88 | 0.015 | 0.025 | 0.029 | 0.036 | 0.044 | 0.046 |
| 5.12 | 0.016 | 0.022 | 0.029 | 0.036 | 0.046 | 0.046 |
| 5.38 | 0.013 | 0.022 | 0.030 | 0.036 | 0.046 | 0.048 |
| 5.62 | 0.009 | 0.025 | 0.031 | 0.036 | 0.050 | 0.052 |
| 5.88 | 0.010 | 0.026 | 0.033 | 0.037 | 0.055 | 0.057 |
| 6.12 | 0.008 | 0.026 | 0.037 | 0.038 | 0.055 | 0.056 |
| 6.38 | 0.008 | 0.028 | 0.045 | 0.044 | 0.057 | 0.058 |
| 6.62 | 0.008 | 0.036 | 0.055 | 0.052 | 0.057 | 0.069 |
| 6.88 | 0.006 | 0.046 | 0.058 | 0.058 | 0.058 | 0.080 |
| 7.12 | 0.004 | 0.055 | 0.057 | 0.066 | 0.069 | 0.083 |
| 7.38 | 0.008 | 0.057 | 0.065 | 0.076 | 0.085 | 0.078 |
| 7.62 | 0.005 | 0.064 | 0.083 | 0.082 | 0.092 | 0.081 |
| 7.88 | 0.007 | 0.086 | 0.093 | 0.093 | 0.097 | 0.093 |
| 8.12 | 0.008 | 0.114 | 0.097 | 0.105 | 0.107 | 0.103 |
| 8.38 | 0.005 | 0.145 | 0.112 | 0.104 | 0.109 | 0.111 |
| 8.62 | 0.145 | 0.159 | 0.116 | 0.106 | 0.113 | 0.120 |
| 8.88 | 0.569 | 0.137 | 0.107 | 0.117 | 0.119 | 0.127 |
| 9.12 | 0.378 | 0.107 | 0.109 | 0.133 | 0.122 | 0.130 |
| 9.38 | 0.027 | 0.104 | 0.141 | 0.143 | 0.132 | 0.126 |
| 9.62 | 0.000 | 0.117 | 0.167 | 0.138 | 0.138 | 0.128 |
| 9.88 | 0.000 | 0.134 | 0.172 | 0.139 | 0.133 | 0.136 |
| 10.12 | 0.000 | 0.151 | 0.179 | 0.146 | 0.134 | 0.135 |
| 10.38 | 0.004 | 0.160 | 0.172 | 0.162 | 0.150 | 0.132 |
| 10.62 | 0.218 | 0.160 | 0.170 | 0.185 | 0.163 | 0.134 |
| 10.88 | 0.784 | 0.160 | 0.196 | 0.214 | 0.161 | 0.140 |
| 11.12 | 0.202 | 0.212 | 0.210 | 0.222 | 0.150 | 0.139 |
| 11.38 | 0.004 | 0.294 | 0.189 | 0.179 | 0.130 | 0.125 |
| 11.62 | 0.021 | 0.282 | 0.153 | 0.125 | 0.109 | 0.104 |
| 11.88 | 0.460 | 0.175 | 0.112 | 0.092 | 0.088 | 0.082 |
| 12.12 | 0.668 | 0.094 | 0.076 | 0.070 | 0.071 | 0.066 |
| 12.38 | 0.066 | 0.058 | 0.056 | 0.053 | 0.061 | 0.055 |
| 12.62 | 0.000 | 0.036 | 0.041 | 0.043 | 0.050 | 0.047 |
| 12.88 | 0.000 | 0.025 | 0.030 | 0.033 | 0.038 | 0.041 |
| 13.12 | 0.000 | 0.021 | 0.024 | 0.029 | 0.030 | 0.038 |
| 13.38 | 0.000 | 0.018 | 0.022 | 0.027 | 0.025 | 0.034 |
| 13.62 | 0.000 | 0.015 | 0.020 | 0.023 | 0.021 | 0.028 |
| 13.88 | 0.000 | 0.014 | 0.018 | 0.020 | 0.020 | 0.023 |

The spectrum of Na in 1/THz, smoothed by a Gaussian of σ = 0.15 THz, up to 13.9 THz and without the empty rows:

| THz | Harmonic | 300 K | 400 K | 500 K | 575 K | 675 K |
| --- | --- | --- | --- | --- | --- | --- |
| 0.12 | 0.003 | 0.002 | 0.002 | 0.003 | 0.003 | 0.004 |
| 0.38 | 0.005 | 0.007 | 0.008 | 0.010 | 0.011 | 0.013 |
| 0.62 | 0.013 | 0.017 | 0.019 | 0.023 | 0.023 | 0.030 |
| 0.88 | 0.022 | 0.029 | 0.030 | 0.039 | 0.038 | 0.047 |
| 1.12 | 0.030 | 0.042 | 0.041 | 0.053 | 0.051 | 0.060 |
| 1.38 | 0.039 | 0.053 | 0.053 | 0.065 | 0.064 | 0.075 |
| 1.62 | 0.050 | 0.069 | 0.071 | 0.084 | 0.083 | 0.097 |
| 1.88 | 0.070 | 0.095 | 0.100 | 0.114 | 0.107 | 0.126 |
| 2.12 | 0.123 | 0.130 | 0.136 | 0.144 | 0.136 | 0.152 |
| 2.38 | 0.170 | 0.167 | 0.166 | 0.165 | 0.163 | 0.174 |
| 2.62 | 0.189 | 0.185 | 0.184 | 0.180 | 0.185 | 0.190 |
| 2.88 | 0.194 | 0.188 | 0.196 | 0.195 | 0.194 | 0.197 |
| 3.12 | 0.224 | 0.192 | 0.205 | 0.200 | 0.197 | 0.200 |
| 3.38 | 0.193 | 0.194 | 0.203 | 0.196 | 0.198 | 0.201 |
| 3.62 | 0.158 | 0.190 | 0.195 | 0.193 | 0.193 | 0.199 |
| 3.88 | 0.133 | 0.182 | 0.189 | 0.185 | 0.189 | 0.191 |
| 4.12 | 0.128 | 0.172 | 0.186 | 0.177 | 0.190 | 0.181 |
| 4.38 | 0.178 | 0.166 | 0.180 | 0.171 | 0.187 | 0.173 |
| 4.62 | 0.191 | 0.162 | 0.170 | 0.170 | 0.181 | 0.170 |
| 4.88 | 0.217 | 0.159 | 0.172 | 0.178 | 0.187 | 0.169 |
| 5.12 | 0.162 | 0.174 | 0.184 | 0.186 | 0.194 | 0.167 |
| 5.38 | 0.114 | 0.196 | 0.197 | 0.187 | 0.190 | 0.164 |
| 5.62 | 0.178 | 0.207 | 0.200 | 0.182 | 0.173 | 0.157 |
| 5.88 | 0.284 | 0.208 | 0.184 | 0.171 | 0.152 | 0.142 |
| 6.12 | 0.273 | 0.187 | 0.152 | 0.148 | 0.130 | 0.119 |
| 6.38 | 0.231 | 0.145 | 0.119 | 0.119 | 0.108 | 0.099 |
| 6.62 | 0.151 | 0.105 | 0.094 | 0.092 | 0.085 | 0.085 |
| 6.88 | 0.090 | 0.082 | 0.076 | 0.069 | 0.066 | 0.069 |
| 7.12 | 0.058 | 0.069 | 0.056 | 0.053 | 0.051 | 0.054 |
| 7.38 | 0.077 | 0.052 | 0.039 | 0.041 | 0.039 | 0.043 |
| 7.62 | 0.031 | 0.034 | 0.029 | 0.030 | 0.031 | 0.035 |
| 7.88 | 0.007 | 0.023 | 0.023 | 0.024 | 0.026 | 0.028 |
| 8.12 | 0.004 | 0.017 | 0.018 | 0.019 | 0.022 | 0.023 |
| 8.38 | 0.000 | 0.014 | 0.015 | 0.016 | 0.018 | 0.020 |
| 8.62 | 0.001 | 0.011 | 0.013 | 0.014 | 0.015 | 0.017 |
| 8.88 | 0.004 | 0.009 | 0.011 | 0.012 | 0.013 | 0.014 |
| 9.12 | 0.002 | 0.008 | 0.009 | 0.010 | 0.011 | 0.012 |
| 9.38 | 0.000 | 0.006 | 0.008 | 0.009 | 0.010 | 0.011 |
| 9.62 | 0.000 | 0.005 | 0.007 | 0.008 | 0.009 | 0.010 |
| 9.88 | 0.000 | 0.005 | 0.006 | 0.007 | 0.008 | 0.009 |
| 10.12 | 0.000 | 0.004 | 0.005 | 0.006 | 0.007 | 0.008 |
| 10.38 | 0.000 | 0.004 | 0.005 | 0.006 | 0.007 | 0.007 |
| 10.62 | 0.000 | 0.004 | 0.004 | 0.005 | 0.006 | 0.006 |
| 10.88 | 0.001 | 0.003 | 0.004 | 0.005 | 0.005 | 0.005 |
| 11.12 | 0.000 | 0.003 | 0.004 | 0.004 | 0.004 | 0.005 |
| 11.38 | 0.000 | 0.003 | 0.003 | 0.003 | 0.004 | 0.004 |
| 11.62 | 0.000 | 0.002 | 0.003 | 0.003 | 0.003 | 0.004 |
| 11.88 | 0.000 | 0.002 | 0.002 | 0.003 | 0.003 | 0.003 |
| 12.12 | 0.000 | 0.002 | 0.002 | 0.002 | 0.003 | 0.003 |
| 12.38 | 0.000 | 0.001 | 0.002 | 0.002 | 0.002 | 0.003 |
| 12.62 | 0.000 | 0.001 | 0.002 | 0.002 | 0.002 | 0.002 |
| 12.88 | 0.000 | 0.001 | 0.001 | 0.002 | 0.002 | 0.002 |
| 13.12 | 0.000 | 0.001 | 0.001 | 0.001 | 0.002 | 0.002 |
| 13.38 | 0.000 | 0.001 | 0.001 | 0.001 | 0.001 | 0.002 |
| 13.62 | 0.000 | 0.001 | 0.001 | 0.001 | 0.001 | 0.001 |
| 13.88 | 0.000 | 0.001 | 0.001 | 0.001 | 0.001 | 0.001 |

The spectrum of Cl in 1/THz, smoothed by a Gaussian of σ = 0.15 THz, up to 13.9 THz and without the empty rows:

| THz | Harmonic | 300 K | 400 K | 500 K | 575 K | 675 K |
| --- | --- | --- | --- | --- | --- | --- |
| 0.12 | 0.005 | 0.003 | 0.004 | 0.004 | 0.005 | 0.006 |
| 0.38 | 0.011 | 0.013 | 0.016 | 0.019 | 0.021 | 0.024 |
| 0.62 | 0.029 | 0.033 | 0.037 | 0.044 | 0.047 | 0.053 |
| 0.88 | 0.052 | 0.057 | 0.059 | 0.070 | 0.074 | 0.081 |
| 1.12 | 0.065 | 0.075 | 0.076 | 0.089 | 0.093 | 0.101 |
| 1.38 | 0.074 | 0.090 | 0.092 | 0.104 | 0.107 | 0.122 |
| 1.62 | 0.084 | 0.104 | 0.113 | 0.124 | 0.128 | 0.148 |
| 1.88 | 0.093 | 0.124 | 0.144 | 0.155 | 0.160 | 0.181 |
| 2.12 | 0.125 | 0.161 | 0.185 | 0.197 | 0.199 | 0.215 |
| 2.38 | 0.159 | 0.213 | 0.224 | 0.236 | 0.233 | 0.238 |
| 2.62 | 0.232 | 0.250 | 0.243 | 0.252 | 0.243 | 0.247 |
| 2.88 | 0.284 | 0.251 | 0.243 | 0.243 | 0.239 | 0.242 |
| 3.12 | 0.270 | 0.238 | 0.237 | 0.236 | 0.239 | 0.238 |
| 3.38 | 0.231 | 0.242 | 0.236 | 0.236 | 0.241 | 0.237 |
| 3.62 | 0.236 | 0.249 | 0.238 | 0.231 | 0.233 | 0.228 |
| 3.88 | 0.246 | 0.240 | 0.238 | 0.222 | 0.221 | 0.210 |
| 4.12 | 0.205 | 0.229 | 0.234 | 0.210 | 0.204 | 0.187 |
| 4.38 | 0.250 | 0.214 | 0.213 | 0.187 | 0.181 | 0.165 |
| 4.62 | 0.234 | 0.184 | 0.174 | 0.159 | 0.158 | 0.144 |
| 4.88 | 0.198 | 0.151 | 0.143 | 0.137 | 0.137 | 0.125 |
| 5.12 | 0.134 | 0.127 | 0.123 | 0.123 | 0.119 | 0.108 |
| 5.38 | 0.102 | 0.111 | 0.105 | 0.108 | 0.103 | 0.095 |
| 5.62 | 0.089 | 0.098 | 0.093 | 0.090 | 0.089 | 0.083 |
| 5.88 | 0.099 | 0.085 | 0.082 | 0.078 | 0.076 | 0.071 |
| 6.12 | 0.084 | 0.071 | 0.069 | 0.069 | 0.066 | 0.061 |
| 6.38 | 0.077 | 0.059 | 0.057 | 0.059 | 0.057 | 0.053 |
| 6.62 | 0.067 | 0.049 | 0.050 | 0.050 | 0.049 | 0.046 |
| 6.88 | 0.038 | 0.045 | 0.045 | 0.042 | 0.042 | 0.040 |
| 7.12 | 0.048 | 0.043 | 0.038 | 0.035 | 0.035 | 0.035 |
| 7.38 | 0.059 | 0.036 | 0.030 | 0.029 | 0.029 | 0.031 |
| 7.62 | 0.018 | 0.027 | 0.023 | 0.023 | 0.024 | 0.026 |
| 7.88 | 0.021 | 0.020 | 0.018 | 0.019 | 0.020 | 0.022 |
| 8.12 | 0.023 | 0.015 | 0.015 | 0.017 | 0.018 | 0.019 |
| 8.38 | 0.003 | 0.014 | 0.016 | 0.016 | 0.016 | 0.017 |
| 8.62 | 0.012 | 0.014 | 0.015 | 0.013 | 0.014 | 0.014 |
| 8.88 | 0.021 | 0.012 | 0.011 | 0.010 | 0.011 | 0.011 |
| 9.12 | 0.006 | 0.007 | 0.008 | 0.008 | 0.008 | 0.009 |
| 9.38 | 0.000 | 0.005 | 0.006 | 0.006 | 0.007 | 0.008 |
| 9.62 | 0.000 | 0.004 | 0.005 | 0.005 | 0.006 | 0.006 |
| 9.88 | 0.000 | 0.003 | 0.004 | 0.004 | 0.005 | 0.006 |
| 10.12 | 0.000 | 0.003 | 0.004 | 0.004 | 0.004 | 0.005 |
| 10.38 | 0.000 | 0.003 | 0.003 | 0.003 | 0.004 | 0.004 |
| 10.62 | 0.001 | 0.002 | 0.003 | 0.003 | 0.003 | 0.004 |
| 10.88 | 0.004 | 0.002 | 0.003 | 0.003 | 0.003 | 0.003 |
| 11.12 | 0.001 | 0.002 | 0.002 | 0.003 | 0.003 | 0.003 |
| 11.38 | 0.000 | 0.002 | 0.002 | 0.002 | 0.002 | 0.003 |
| 11.62 | 0.000 | 0.002 | 0.002 | 0.002 | 0.002 | 0.002 |
| 11.88 | 0.002 | 0.002 | 0.001 | 0.002 | 0.002 | 0.002 |
| 12.12 | 0.003 | 0.001 | 0.001 | 0.001 | 0.001 | 0.002 |
| 12.38 | 0.000 | 0.001 | 0.001 | 0.001 | 0.001 | 0.001 |
| 12.62 | 0.000 | 0.001 | 0.001 | 0.001 | 0.001 | 0.001 |
| 12.88 | 0.000 | 0.001 | 0.001 | 0.001 | 0.001 | 0.001 |
| 13.12 | 0.000 | 0.001 | 0.001 | 0.001 | 0.001 | 0.001 |
| 13.38 | 0.000 | 0.000 | 0.001 | 0.001 | 0.001 | 0.001 |
| 13.62 | 0.000 | 0.000 | 0.001 | 0.001 | 0.001 | 0.001 |
| 13.88 | 0.000 | 0.000 | 0.000 | 0.001 | 0.001 | 0.001 |

The spectrum of Cu in 1/THz, smoothed by a Gaussian of σ = 0.15 THz, up to 13.9 THz and without the empty rows:

| THz | Harmonic | 300 K | 400 K | 500 K | 575 K | 675 K |
| --- | --- | --- | --- | --- | --- | --- |
| 0.12 | 0.011 | 0.026 | 0.030 | 0.033 | 0.040 | 0.038 |
| 0.38 | 0.037 | 0.097 | 0.111 | 0.126 | 0.131 | 0.121 |
| 0.62 | 0.147 | 0.213 | 0.231 | 0.264 | 0.274 | 0.241 |
| 0.88 | 0.287 | 0.302 | 0.325 | 0.361 | 0.374 | 0.326 |
| 1.12 | 0.318 | 0.362 | 0.392 | 0.414 | 0.440 | 0.372 |
| 1.38 | 0.453 | 0.494 | 0.500 | 0.481 | 0.494 | 0.425 |
| 1.62 | 0.756 | 0.584 | 0.541 | 0.489 | 0.455 | 0.449 |
| 1.88 | 0.626 | 0.432 | 0.394 | 0.366 | 0.332 | 0.381 |
| 2.12 | 0.195 | 0.218 | 0.222 | 0.228 | 0.215 | 0.254 |
| 2.38 | 0.083 | 0.122 | 0.133 | 0.147 | 0.144 | 0.159 |
| 2.62 | 0.050 | 0.080 | 0.088 | 0.103 | 0.101 | 0.115 |
| 2.88 | 0.033 | 0.058 | 0.068 | 0.080 | 0.074 | 0.094 |
| 3.12 | 0.024 | 0.051 | 0.056 | 0.064 | 0.059 | 0.079 |
| 3.38 | 0.028 | 0.052 | 0.049 | 0.050 | 0.050 | 0.063 |
| 3.62 | 0.037 | 0.046 | 0.045 | 0.043 | 0.043 | 0.050 |
| 3.88 | 0.027 | 0.035 | 0.040 | 0.038 | 0.039 | 0.041 |
| 4.12 | 0.018 | 0.029 | 0.035 | 0.033 | 0.034 | 0.035 |
| 4.38 | 0.024 | 0.025 | 0.030 | 0.028 | 0.028 | 0.030 |
| 4.62 | 0.018 | 0.021 | 0.027 | 0.026 | 0.026 | 0.028 |
| 4.88 | 0.011 | 0.023 | 0.028 | 0.028 | 0.025 | 0.029 |
| 5.12 | 0.006 | 0.026 | 0.029 | 0.030 | 0.026 | 0.029 |
| 5.38 | 0.007 | 0.029 | 0.030 | 0.029 | 0.029 | 0.029 |
| 5.62 | 0.016 | 0.034 | 0.030 | 0.028 | 0.030 | 0.030 |
| 5.88 | 0.035 | 0.038 | 0.032 | 0.029 | 0.030 | 0.031 |
| 6.12 | 0.046 | 0.038 | 0.033 | 0.029 | 0.032 | 0.032 |
| 6.38 | 0.074 | 0.039 | 0.036 | 0.032 | 0.035 | 0.032 |
| 6.62 | 0.107 | 0.044 | 0.038 | 0.036 | 0.037 | 0.032 |
| 6.88 | 0.040 | 0.045 | 0.039 | 0.037 | 0.036 | 0.035 |
| 7.12 | 0.066 | 0.041 | 0.041 | 0.036 | 0.034 | 0.038 |
| 7.38 | 0.054 | 0.048 | 0.041 | 0.034 | 0.033 | 0.038 |
| 7.62 | 0.013 | 0.058 | 0.038 | 0.031 | 0.032 | 0.032 |
| 7.88 | 0.143 | 0.057 | 0.034 | 0.028 | 0.030 | 0.028 |
| 8.12 | 0.179 | 0.046 | 0.030 | 0.027 | 0.027 | 0.029 |
| 8.38 | 0.016 | 0.036 | 0.028 | 0.026 | 0.024 | 0.027 |
| 8.62 | 0.001 | 0.028 | 0.026 | 0.022 | 0.021 | 0.023 |
| 8.88 | 0.003 | 0.022 | 0.022 | 0.019 | 0.019 | 0.020 |
| 9.12 | 0.002 | 0.017 | 0.016 | 0.017 | 0.018 | 0.018 |
| 9.38 | 0.000 | 0.013 | 0.013 | 0.014 | 0.016 | 0.018 |
| 9.62 | 0.000 | 0.010 | 0.012 | 0.012 | 0.013 | 0.017 |
| 9.88 | 0.000 | 0.007 | 0.011 | 0.011 | 0.011 | 0.015 |
| 10.12 | 0.000 | 0.006 | 0.010 | 0.009 | 0.010 | 0.013 |
| 10.38 | 0.000 | 0.005 | 0.008 | 0.008 | 0.009 | 0.012 |
| 10.62 | 0.000 | 0.004 | 0.006 | 0.007 | 0.008 | 0.011 |
| 10.88 | 0.000 | 0.004 | 0.005 | 0.005 | 0.007 | 0.010 |
| 11.12 | 0.000 | 0.003 | 0.004 | 0.004 | 0.005 | 0.008 |
| 11.38 | 0.000 | 0.002 | 0.004 | 0.004 | 0.004 | 0.006 |
| 11.62 | 0.000 | 0.002 | 0.003 | 0.003 | 0.004 | 0.006 |
| 11.88 | 0.000 | 0.002 | 0.002 | 0.002 | 0.003 | 0.004 |
| 12.12 | 0.000 | 0.002 | 0.002 | 0.002 | 0.002 | 0.003 |
| 12.38 | 0.000 | 0.001 | 0.002 | 0.002 | 0.002 | 0.003 |
| 12.62 | 0.000 | 0.001 | 0.001 | 0.002 | 0.002 | 0.003 |
| 12.88 | 0.000 | 0.001 | 0.001 | 0.001 | 0.002 | 0.002 |
| 13.12 | 0.000 | 0.001 | 0.001 | 0.001 | 0.001 | 0.002 |
| 13.38 | 0.000 | 0.001 | 0.001 | 0.001 | 0.001 | 0.002 |
| 13.62 | 0.000 | 0.001 | 0.001 | 0.001 | 0.001 | 0.001 |
| 13.88 | 0.000 | 0.001 | 0.001 | 0.001 | 0.001 | 0.001 |

The spectrum of Ga in 1/THz, smoothed by a Gaussian of σ = 0.15 THz, up to 13.9 THz and without the empty rows:

| THz | Harmonic | 300 K | 400 K | 500 K | 575 K | 675 K |
| --- | --- | --- | --- | --- | --- | --- |
| 0.12 | 0.009 | 0.005 | 0.007 | 0.008 | 0.010 | 0.018 |
| 0.38 | 0.017 | 0.030 | 0.035 | 0.041 | 0.046 | 0.058 |
| 0.62 | 0.065 | 0.086 | 0.101 | 0.101 | 0.116 | 0.128 |
| 0.88 | 0.135 | 0.145 | 0.163 | 0.167 | 0.189 | 0.192 |
| 1.12 | 0.167 | 0.192 | 0.199 | 0.216 | 0.227 | 0.236 |
| 1.38 | 0.192 | 0.256 | 0.247 | 0.234 | 0.245 | 0.276 |
| 1.62 | 0.280 | 0.310 | 0.298 | 0.252 | 0.284 | 0.286 |
| 1.88 | 0.310 | 0.283 | 0.306 | 0.253 | 0.278 | 0.255 |
| 2.12 | 0.287 | 0.218 | 0.252 | 0.218 | 0.214 | 0.208 |
| 2.38 | 0.207 | 0.191 | 0.180 | 0.182 | 0.168 | 0.164 |
| 2.62 | 0.159 | 0.166 | 0.135 | 0.145 | 0.140 | 0.129 |
| 2.88 | 0.110 | 0.112 | 0.105 | 0.102 | 0.107 | 0.099 |
| 3.12 | 0.069 | 0.068 | 0.081 | 0.072 | 0.080 | 0.076 |
| 3.38 | 0.048 | 0.056 | 0.064 | 0.062 | 0.070 | 0.067 |
| 3.62 | 0.038 | 0.055 | 0.056 | 0.058 | 0.066 | 0.067 |
| 3.88 | 0.034 | 0.050 | 0.052 | 0.056 | 0.063 | 0.063 |
| 4.12 | 0.027 | 0.048 | 0.049 | 0.057 | 0.061 | 0.061 |
| 4.38 | 0.031 | 0.052 | 0.051 | 0.061 | 0.066 | 0.067 |
| 4.62 | 0.038 | 0.062 | 0.060 | 0.069 | 0.079 | 0.078 |
| 4.88 | 0.049 | 0.077 | 0.074 | 0.086 | 0.090 | 0.087 |
| 5.12 | 0.069 | 0.096 | 0.093 | 0.108 | 0.097 | 0.089 |
| 5.38 | 0.151 | 0.111 | 0.106 | 0.110 | 0.103 | 0.090 |
| 5.62 | 0.163 | 0.108 | 0.101 | 0.094 | 0.098 | 0.086 |
| 5.88 | 0.119 | 0.089 | 0.084 | 0.085 | 0.085 | 0.078 |
| 6.12 | 0.084 | 0.067 | 0.068 | 0.085 | 0.078 | 0.072 |
| 6.38 | 0.061 | 0.059 | 0.068 | 0.084 | 0.076 | 0.072 |
| 6.62 | 0.043 | 0.066 | 0.075 | 0.079 | 0.078 | 0.068 |
| 6.88 | 0.035 | 0.085 | 0.080 | 0.075 | 0.075 | 0.064 |
| 7.12 | 0.092 | 0.097 | 0.074 | 0.072 | 0.066 | 0.069 |
| 7.38 | 0.187 | 0.081 | 0.059 | 0.068 | 0.054 | 0.071 |
| 7.62 | 0.072 | 0.054 | 0.050 | 0.065 | 0.049 | 0.068 |
| 7.88 | 0.013 | 0.040 | 0.053 | 0.073 | 0.057 | 0.069 |
| 8.12 | 0.003 | 0.054 | 0.073 | 0.103 | 0.076 | 0.078 |
| 8.38 | 0.012 | 0.103 | 0.116 | 0.124 | 0.095 | 0.087 |
| 8.62 | 0.216 | 0.149 | 0.130 | 0.104 | 0.088 | 0.079 |
| 8.88 | 0.335 | 0.125 | 0.092 | 0.067 | 0.059 | 0.059 |
| 9.12 | 0.061 | 0.059 | 0.050 | 0.041 | 0.039 | 0.040 |
| 9.38 | 0.002 | 0.024 | 0.027 | 0.024 | 0.028 | 0.026 |
| 9.62 | 0.000 | 0.013 | 0.017 | 0.015 | 0.019 | 0.019 |
| 9.88 | 0.000 | 0.010 | 0.012 | 0.013 | 0.013 | 0.016 |
| 10.12 | 0.000 | 0.008 | 0.008 | 0.010 | 0.010 | 0.012 |
| 10.38 | 0.000 | 0.006 | 0.006 | 0.007 | 0.008 | 0.009 |
| 10.62 | 0.000 | 0.004 | 0.005 | 0.005 | 0.006 | 0.007 |
| 10.88 | 0.000 | 0.003 | 0.004 | 0.004 | 0.004 | 0.005 |
| 11.12 | 0.000 | 0.002 | 0.003 | 0.003 | 0.004 | 0.005 |
| 11.38 | 0.000 | 0.002 | 0.003 | 0.003 | 0.003 | 0.004 |
| 11.62 | 0.000 | 0.001 | 0.002 | 0.002 | 0.003 | 0.003 |
| 11.88 | 0.000 | 0.001 | 0.002 | 0.002 | 0.003 | 0.003 |
| 12.12 | 0.000 | 0.001 | 0.002 | 0.002 | 0.002 | 0.002 |
| 12.38 | 0.000 | 0.001 | 0.001 | 0.002 | 0.002 | 0.002 |
| 12.62 | 0.000 | 0.001 | 0.001 | 0.002 | 0.002 | 0.002 |
| 12.88 | 0.000 | 0.001 | 0.001 | 0.002 | 0.002 | 0.002 |
| 13.12 | 0.000 | 0.001 | 0.001 | 0.002 | 0.002 | 0.002 |
| 13.38 | 0.000 | 0.001 | 0.001 | 0.002 | 0.001 | 0.001 |
| 13.62 | 0.000 | 0.001 | 0.001 | 0.001 | 0.001 | 0.001 |
| 13.88 | 0.000 | 0.001 | 0.001 | 0.001 | 0.001 | 0.001 |

The spectrum of Ag in 1/THz, smoothed by a Gaussian of σ = 0.15 THz, up to 13.9 THz and without the empty rows:

| THz | Harmonic | 300 K | 400 K | 500 K | 575 K | 675 K |
| --- | --- | --- | --- | --- | --- | --- |
| 0.12 | 0.016 | 0.015 | 0.017 | 0.022 | 0.031 | 0.044 |
| 0.38 | 0.043 | 0.080 | 0.092 | 0.114 | 0.158 | 0.171 |
| 0.62 | 0.182 | 0.217 | 0.265 | 0.275 | 0.375 | 0.369 |
| 0.88 | 0.363 | 0.347 | 0.449 | 0.412 | 0.516 | 0.497 |
| 1.12 | 0.430 | 0.433 | 0.529 | 0.497 | 0.512 | 0.489 |
| 1.38 | 0.416 | 0.509 | 0.494 | 0.525 | 0.421 | 0.416 |
| 1.62 | 0.513 | 0.506 | 0.400 | 0.450 | 0.333 | 0.346 |
| 1.88 | 0.513 | 0.385 | 0.308 | 0.313 | 0.271 | 0.266 |
| 2.12 | 0.300 | 0.234 | 0.219 | 0.204 | 0.197 | 0.189 |
| 2.38 | 0.119 | 0.149 | 0.146 | 0.147 | 0.134 | 0.137 |
| 2.62 | 0.091 | 0.120 | 0.114 | 0.111 | 0.101 | 0.109 |
| 2.88 | 0.075 | 0.093 | 0.091 | 0.080 | 0.080 | 0.089 |
| 3.12 | 0.058 | 0.067 | 0.067 | 0.059 | 0.068 | 0.077 |
| 3.38 | 0.048 | 0.062 | 0.062 | 0.054 | 0.064 | 0.076 |
| 3.62 | 0.054 | 0.071 | 0.067 | 0.058 | 0.063 | 0.071 |
| 3.88 | 0.061 | 0.076 | 0.069 | 0.065 | 0.061 | 0.059 |
| 4.12 | 0.074 | 0.073 | 0.067 | 0.066 | 0.057 | 0.049 |
| 4.38 | 0.097 | 0.066 | 0.061 | 0.056 | 0.053 | 0.044 |
| 4.62 | 0.084 | 0.059 | 0.050 | 0.049 | 0.049 | 0.044 |
| 4.88 | 0.057 | 0.055 | 0.045 | 0.050 | 0.046 | 0.046 |
| 5.12 | 0.056 | 0.054 | 0.050 | 0.053 | 0.046 | 0.046 |
| 5.38 | 0.085 | 0.051 | 0.052 | 0.049 | 0.047 | 0.043 |
| 5.62 | 0.051 | 0.048 | 0.044 | 0.038 | 0.044 | 0.038 |
| 5.88 | 0.046 | 0.039 | 0.033 | 0.030 | 0.036 | 0.033 |
| 6.12 | 0.043 | 0.028 | 0.026 | 0.027 | 0.028 | 0.029 |
| 6.38 | 0.022 | 0.021 | 0.021 | 0.023 | 0.024 | 0.026 |
| 6.62 | 0.011 | 0.016 | 0.018 | 0.019 | 0.021 | 0.021 |
| 6.88 | 0.006 | 0.013 | 0.015 | 0.015 | 0.019 | 0.018 |
| 7.12 | 0.003 | 0.010 | 0.013 | 0.011 | 0.015 | 0.015 |
| 7.38 | 0.004 | 0.009 | 0.010 | 0.010 | 0.012 | 0.013 |
| 7.62 | 0.002 | 0.007 | 0.008 | 0.011 | 0.010 | 0.012 |
| 7.88 | 0.001 | 0.006 | 0.008 | 0.011 | 0.011 | 0.012 |
| 8.12 | 0.001 | 0.007 | 0.009 | 0.014 | 0.012 | 0.013 |
| 8.38 | 0.001 | 0.012 | 0.014 | 0.016 | 0.015 | 0.014 |
| 8.62 | 0.024 | 0.017 | 0.016 | 0.014 | 0.014 | 0.013 |
| 8.88 | 0.035 | 0.015 | 0.013 | 0.010 | 0.010 | 0.010 |
| 9.12 | 0.006 | 0.008 | 0.008 | 0.007 | 0.007 | 0.007 |
| 9.38 | 0.000 | 0.004 | 0.005 | 0.005 | 0.005 | 0.005 |
| 9.62 | 0.000 | 0.003 | 0.003 | 0.003 | 0.004 | 0.004 |
| 9.88 | 0.000 | 0.002 | 0.002 | 0.003 | 0.003 | 0.003 |
| 10.12 | 0.000 | 0.002 | 0.002 | 0.002 | 0.003 | 0.003 |
| 10.38 | 0.000 | 0.001 | 0.001 | 0.002 | 0.002 | 0.002 |
| 10.62 | 0.000 | 0.001 | 0.001 | 0.001 | 0.002 | 0.002 |
| 10.88 | 0.000 | 0.001 | 0.001 | 0.001 | 0.001 | 0.001 |
| 11.12 | 0.000 | 0.001 | 0.001 | 0.001 | 0.001 | 0.001 |
| 11.38 | 0.000 | 0.001 | 0.001 | 0.001 | 0.001 | 0.001 |
| 11.62 | 0.000 | 0.000 | 0.001 | 0.001 | 0.001 | 0.001 |
| 11.88 | 0.000 | 0.000 | 0.001 | 0.001 | 0.001 | 0.001 |
| 12.12 | 0.000 | 0.000 | 0.001 | 0.001 | 0.001 | 0.001 |
| 12.38 | 0.000 | 0.000 | 0.000 | 0.000 | 0.001 | 0.001 |
| 12.62 | 0.000 | 0.000 | 0.000 | 0.000 | 0.001 | 0.001 |
| 12.88 | 0.000 | 0.000 | 0.000 | 0.000 | 0.000 | 0.001 |

The spectrum of Cs in 1/THz, smoothed by a Gaussian of σ = 0.15 THz, up to 13.9 THz and without the empty rows:

| THz | Harmonic | 300 K | 400 K | 500 K | 575 K | 675 K |
| --- | --- | --- | --- | --- | --- | --- |
| 0.12 | 0.020 | 0.015 | 0.020 | 0.022 | 0.025 | 0.030 |
| 0.38 | 0.051 | 0.066 | 0.087 | 0.098 | 0.110 | 0.125 |
| 0.62 | 0.144 | 0.185 | 0.224 | 0.261 | 0.287 | 0.318 |
| 0.88 | 0.298 | 0.381 | 0.413 | 0.485 | 0.517 | 0.534 |
| 1.12 | 0.497 | 0.594 | 0.611 | 0.668 | 0.671 | 0.659 |
| 1.38 | 0.692 | 0.710 | 0.692 | 0.691 | 0.665 | 0.654 |
| 1.62 | 0.721 | 0.645 | 0.597 | 0.553 | 0.529 | 0.519 |
| 1.88 | 0.536 | 0.439 | 0.413 | 0.362 | 0.346 | 0.329 |
| 2.12 | 0.283 | 0.252 | 0.244 | 0.219 | 0.211 | 0.200 |
| 2.38 | 0.159 | 0.161 | 0.153 | 0.145 | 0.140 | 0.135 |
| 2.62 | 0.133 | 0.122 | 0.114 | 0.106 | 0.100 | 0.100 |
| 2.88 | 0.110 | 0.092 | 0.087 | 0.080 | 0.076 | 0.076 |
| 3.12 | 0.080 | 0.067 | 0.067 | 0.061 | 0.059 | 0.059 |
| 3.38 | 0.057 | 0.052 | 0.053 | 0.048 | 0.048 | 0.047 |
| 3.62 | 0.046 | 0.043 | 0.043 | 0.037 | 0.038 | 0.038 |
| 3.88 | 0.040 | 0.035 | 0.035 | 0.030 | 0.032 | 0.031 |
| 4.12 | 0.025 | 0.030 | 0.029 | 0.025 | 0.027 | 0.025 |
| 4.38 | 0.029 | 0.024 | 0.024 | 0.020 | 0.022 | 0.021 |
| 4.62 | 0.025 | 0.018 | 0.019 | 0.016 | 0.017 | 0.017 |
| 4.88 | 0.015 | 0.013 | 0.014 | 0.012 | 0.014 | 0.013 |
| 5.12 | 0.008 | 0.010 | 0.010 | 0.010 | 0.011 | 0.011 |
| 5.38 | 0.005 | 0.008 | 0.008 | 0.008 | 0.009 | 0.009 |
| 5.62 | 0.003 | 0.006 | 0.007 | 0.007 | 0.007 | 0.007 |
| 5.88 | 0.003 | 0.005 | 0.005 | 0.005 | 0.006 | 0.006 |
| 6.12 | 0.002 | 0.004 | 0.004 | 0.004 | 0.005 | 0.005 |
| 6.38 | 0.002 | 0.003 | 0.003 | 0.003 | 0.004 | 0.004 |
| 6.62 | 0.001 | 0.002 | 0.003 | 0.003 | 0.003 | 0.003 |
| 6.88 | 0.001 | 0.002 | 0.002 | 0.002 | 0.002 | 0.002 |
| 7.12 | 0.000 | 0.001 | 0.002 | 0.002 | 0.002 | 0.002 |
| 7.38 | 0.001 | 0.001 | 0.001 | 0.001 | 0.001 | 0.002 |
| 7.62 | 0.000 | 0.001 | 0.001 | 0.001 | 0.001 | 0.001 |
| 7.88 | 0.000 | 0.001 | 0.001 | 0.001 | 0.001 | 0.001 |
| 8.12 | 0.000 | 0.001 | 0.001 | 0.001 | 0.001 | 0.001 |
| 8.38 | 0.000 | 0.000 | 0.001 | 0.001 | 0.001 | 0.001 |
| 8.62 | 0.000 | 0.000 | 0.000 | 0.000 | 0.001 | 0.001 |
| 8.88 | 0.000 | 0.000 | 0.000 | 0.000 | 0.000 | 0.001 |

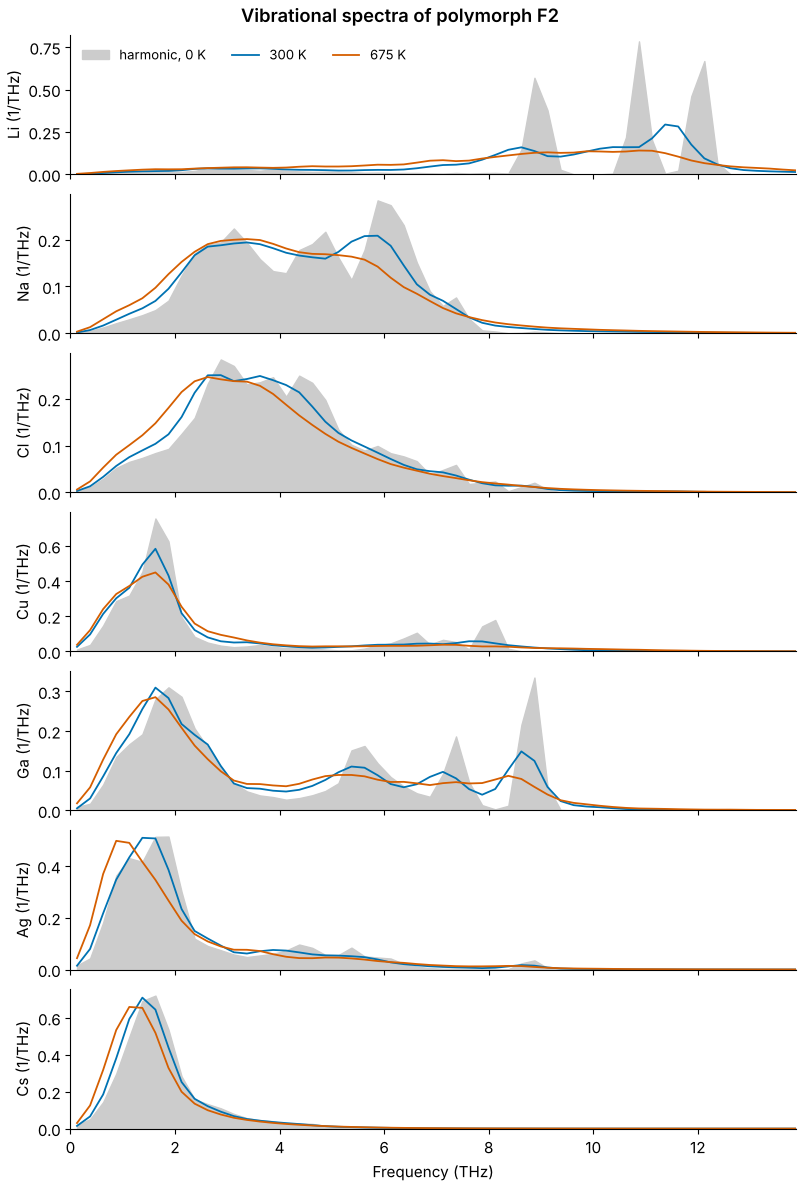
Each element's vibrational spectrum in polymorph F2, from its velocities at 300 and 675 K, over the harmonic spectrum of the same box at 0 K (grey). Each curve has an area of 1.

Each element's mean frequency is the first moment of its spectrum before smoothing, from 0.2 THz to a quarter above the highest harmonic mode. Broad tails count in it, so it can rise while the peaks fall. The table has it in THz, with the error from the scatter between parts of the run, and its change from the harmonic one.

| Element | Harmonic | 300 K | 400 K | 500 K | 575 K | 675 K |
| --- | --- | --- | --- | --- | --- | --- |
| Li | 9.89 | 9.21 ± 0.16 (−6.9%) | 8.96 ± 0.06 (−9.4%) | 8.85 ± 0.08 (−10.5%) | 8.54 ± 0.10 (−13.6%) | 8.48 ± 0.04 (−14.2%) |
| Na | 4.50 | 4.46 ± 0.03 (−1.0%) | 4.39 ± 0.03 (−2.4%) | 4.35 ± 0.03 (−3.3%) | 4.36 ± 0.03 (−3.1%) | 4.28 ± 0.03 (−4.8%) |
| Cl | 3.96 | 3.85 ± 0.02 (−2.6%) | 3.81 ± 0.02 (−3.8%) | 3.74 ± 0.02 (−5.4%) | 3.73 ± 0.01 (−5.8%) | 3.66 ± 0.01 (−7.5%) |
| Cu | 2.79 | 2.71 ± 0.08 (−2.6%) | 2.62 ± 0.07 (−5.8%) | 2.53 ± 0.05 (−9.1%) | 2.55 ± 0.05 (−8.6%) | 2.72 ± 0.05 (−2.2%) |
| Ga | 4.31 | 4.14 ± 0.16 (−4.0%) | 4.06 ± 0.09 (−5.9%) | 4.16 ± 0.10 (−3.5%) | 3.95 ± 0.10 (−8.4%) | 3.93 ± 0.10 (−8.9%) |
| Ag | 2.33 | 2.31 ± 0.07 (−1.0%) | 2.23 ± 0.04 (−4.1%) | 2.22 ± 0.06 (−4.6%) | 2.18 ± 0.01 (−6.3%) | 2.18 ± 0.05 (−6.3%) |
| Cs | 1.76 | 1.71 ± 0.01 (−2.7%) | 1.69 ± 0.01 (−4.2%) | 1.62 ± 0.01 (−7.8%) | 1.61 ± 0.01 (−8.6%) | 1.59 ± 0.01 (−9.6%) |

## The melt of Cs8Na8LiGaCuAgCl20

Classical molecular dynamics of the melt in a learned interatomic potential, with diffusion from mean squared displacements and viscosity from the Green–Kubo relation. A melt has no memory of a polymorph, so this holds for the composition. The box holds 320 atoms for 82 ps, so the melt cannot part into two liquids or lose a gas as a real one might, and diffusion in so small a box is somewhat too slow. The nuclei are classical, and the potential has no explicit electrons.

A box of 320 atoms was melted at 1280 K and drawn out into a cube. Copies were run at 1.05, 1.2 and 1.35 times 730 K, a working value that was set from the runs on polymorph F2 and is not a melting point. Each settled for 12 ps and was measured for 20 ps at zero pressure, and then ran for 50 ps at its mean volume with a weak thermostat. The time step was 2 fs.

A run is left out if it swelled to over 2.5 times the volume of the crystal at rest, as when something boils off, or if its volume drifted steadily by over 6% from the first three tenths of the measured stretch to the last three. So is any run hotter than one that swelled.

| T (K) | Volume over the crystal's | Drift (%) | Kept |
| --- | --- | --- | --- |
| 770 | 1.24 ± 0.02 | -4.9 | yes |
| 880 | 1.28 ± 0.01 | -1.0 | yes |
| 990 | 1.36 ± 0.02 | 2.3 | yes |

At 770 K the volume still changed by over 3%, so the values there are rough.

### Density and heat capacity

The enthalpy is measured from the crystal at rest, whose volume is 29.15 Å³ per atom. Errors are from five blocks, and are doubled, since a melt's blocks are correlated. The density is 1.66054 × 55.106/V, where 55.106 is the mean atomic mass.

| T set (K) | T found (K) | Enthalpy (meV/atom) | V (Å³/atom) | Density (g/cm³) |
| --- | --- | --- | --- | --- |
| 770 | 770 | 285.4 ± 10.5 | 36.00 ± 0.70 | 2.542 ± 0.049 |
| 880 | 875 | 325.9 ± 8.0 | 37.26 ± 0.42 | 2.456 ± 0.028 |
| 990 | 996 | 375.9 ± 5.8 | 39.66 ± 0.72 | 2.307 ± 0.042 |

A melt that is still settling, or boiling, shows a drift. These are successive tenths of each measured stretch, as the enthalpy and V.

| Tenth | 770 K | 880 K | 990 K |
| --- | --- | --- | --- |
| 1 | 293.3, 36.67 | 347.5, 38.34 | 377.8, 39.36 |
| 2 | 300.5, 36.77 | 331.9, 37.39 | 381.0, 38.69 |
| 3 | 289.1, 36.92 | 320.3, 36.64 | 369.3, 38.58 |
| 4 | 294.5, 36.53 | 324.6, 36.56 | 376.7, 39.10 |
| 5 | 298.2, 36.51 | 329.9, 37.37 | 389.2, 40.70 |
| 6 | 287.4, 35.80 | 329.4, 37.54 | 377.6, 41.05 |
| 7 | 278.1, 35.85 | 322.7, 37.55 | 366.3, 39.84 |
| 8 | 270.3, 35.06 | 315.5, 37.12 | 366.4, 39.93 |
| 9 | 272.8, 35.02 | 315.1, 37.31 | 375.7, 39.71 |
| 10 | 269.7, 34.90 | 321.7, 36.77 | 379.4, 39.65 |

A straight line's slope is Σ (T − T̄) y / Σ (T − T̄)², with the temperatures found, and its error is from the points' errors or their scatter, whichever is larger. With y = ln V the expansion is 11.00/25581 = 430 ± 117 × 10⁻⁶/K, and with y the enthalpy the heat capacity is 10257/25581 = 0.4010 meV/K per atom, or 4.65 ± 0.61 k.

### Structure

g(r) is the density of one element's atoms at a distance r from another's, over their mean density. It was gathered in steps of 0.05 Å, and is printed in steps of 0.1 Å from the first that isn't empty.

At 770 K:

| r (Å) | Li–Li | Li–Na | Li–Cl | Li–Cu | Li–Ga | Li–Ag | Li–Cs | Na–Na | Na–Cl | Na–Cu | Na–Ga | Na–Ag | Na–Cs | Cl–Cl | Cl–Cu | Cl–Ga | Cl–Ag | Cl–Cs | Cu–Cu | Cu–Ga | Cu–Ag | Cu–Cs | Ga–Ga | Ga–Ag | Ga–Cs | Ag–Ag | Ag–Cs | Cs–Cs |
| --- | --- | --- | --- | --- | --- | --- | --- | --- | --- | --- | --- | --- | --- | --- | --- | --- | --- | --- | --- | --- | --- | --- | --- | --- | --- | --- | --- | --- |
| 1.95 | 0 | 0 | 0.19 | 0 | 0 | 0 | 0 | 0 | 0 | 0 | 0 | 0 | 0 | 0 | 0.29 | 0 | 0 | 0 | 0 | 0 | 0 | 0 | 0 | 0 | 0 | 0 | 0 | 0 |
| 2.05 | 0.53 | 0 | 1.71 | 0 | 0 | 0 | 0 | 0 | 0 | 0 | 0 | 0 | 0 | 0 | 2.96 | 0.08 | 0 | 0 | 0 | 0.27 | 0 | 0 | 0 | 0 | 0 | 0 | 0 | 0 |
| 2.15 | 0 | 0 | 5.00 | 0 | 0 | 0 | 0 | 0 | 0 | 0 | 0 | 0 | 0 | 0 | 6.81 | 1.47 | 0.05 | 0 | 0 | 3.43 | 0 | 0 | 0 | 0.24 | 0 | 0 | 0 | 0 |
| 2.25 | 0 | 0 | 7.15 | 0 | 0 | 0 | 0 | 0 | 0.13 | 0 | 0 | 0 | 0 | 0 | 7.52 | 4.71 | 0.68 | 0 | 0 | 13.95 | 0.22 | 0 | 0 | 4.27 | 0 | 0 | 0 | 0 |
| 2.35 | 0 | 0.03 | 7.28 | 0 | 0 | 0 | 0 | 0 | 0.79 | 0 | 0 | 0 | 0 | 0 | 4.87 | 6.60 | 2.55 | 0 | 0 | 14.79 | 0.20 | 0 | 0 | 17.97 | 0 | 0 | 0 | 0 |
| 2.45 | 0 | 0.02 | 5.44 | 0 | 0 | 0 | 0 | 0 | 2.62 | 0 | 0 | 0 | 0 | 0 | 2.81 | 5.34 | 4.30 | 0 | 0.39 | 10.31 | 2.85 | 0 | 0 | 34.95 | 0 | 0 | 0 | 0 |
| 2.55 | 0 | 0.09 | 3.75 | 0.35 | 0 | 0 | 0 | 0.01 | 4.58 | 0.04 | 0 | 0.04 | 0 | 0 | 1.63 | 3.48 | 4.71 | 0 | 0.36 | 5.09 | 5.14 | 0 | 0 | 28.35 | 0 | 0 | 0 | 0 |
| 2.65 | 0 | 0.10 | 2.22 | 0.65 | 0 | 0.49 | 0 | 0.02 | 5.50 | 0.08 | 0 | 0 | 0 | 0 | 0.91 | 1.80 | 3.65 | 0 | 0.97 | 3.09 | 3.92 | 0 | 0 | 18.47 | 0 | 0 | 0 | 0 |
| 2.75 | 0 | 0.28 | 1.46 | 0.76 | 0 | 0 | 0 | 0.02 | 4.99 | 0.21 | 0 | 0.07 | 0 | 0 | 0.65 | 1.17 | 2.32 | 0.01 | 0.89 | 1.36 | 3.20 | 0 | 0 | 6.81 | 0 | 0.31 | 0 | 0 |
| 2.85 | 0 | 0.42 | 0.88 | 0.56 | 0 | 0.29 | 0 | 0.08 | 3.88 | 0.51 | 0.05 | 0.28 | 0 | 0 | 0.44 | 0.92 | 1.88 | 0.07 | 0 | 0.85 | 3.24 | 0.03 | 0 | 2.97 | 0 | 0 | 0 | 0 |
| 2.95 | 0.79 | 0.89 | 0.51 | 1.32 | 0 | 0.67 | 0 | 0.17 | 2.90 | 0.66 | 0.13 | 0.48 | 0 | 0.01 | 0.39 | 0.59 | 1.21 | 0.33 | 0 | 1.05 | 0.80 | 0.06 | 0 | 2.37 | 0 | 0.26 | 0.02 | 0 |
| 3.05 | 0 | 1.06 | 0.36 | 0.74 | 0.36 | 0.85 | 0.03 | 0.36 | 2.08 | 1.01 | 0.24 | 0.72 | 0.02 | 0.03 | 0.46 | 0.47 | 0.79 | 1.03 | 0.50 | 0.37 | 0.86 | 0.08 | 0.48 | 0.74 | 0 | 0.74 | 0.02 | 0 |
| 3.15 | 0.46 | 1.90 | 0.35 | 0.81 | 0.23 | 0.35 | 0.14 | 0.62 | 1.50 | 1.27 | 0.45 | 0.81 | 0.03 | 0.13 | 0.39 | 0.38 | 0.70 | 2.07 | 0.70 | 0.58 | 1.04 | 0.17 | 0.46 | 0.58 | 0.01 | 0.69 | 0.10 | 0 |
| 3.25 | 0.65 | 1.66 | 0.32 | 0.98 | 0.43 | 0.65 | 0.22 | 0.74 | 1.07 | 1.17 | 0.45 | 1.37 | 0.08 | 0.28 | 0.36 | 0.29 | 0.52 | 3.02 | 1.30 | 0.54 | 0.76 | 0.37 | 0.44 | 0.54 | 0.03 | 0.65 | 0.23 | 0 |
| 3.35 | 0 | 2.26 | 0.28 | 0.81 | 0.61 | 0.61 | 0.23 | 1.07 | 0.86 | 1.40 | 0.65 | 1.56 | 0.15 | 0.49 | 0.34 | 0.37 | 0.47 | 3.46 | 0.41 | 0.82 | 0.61 | 0.86 | 0.82 | 0.51 | 0.14 | 1.02 | 0.46 | 0.01 |
| 3.45 | 0.20 | 2.54 | 0.26 | 0.77 | 0.58 | 0.68 | 0.54 | 1.47 | 0.69 | 1.39 | 0.81 | 1.57 | 0.27 | 0.73 | 0.49 | 0.44 | 0.56 | 3.43 | 0.39 | 0.67 | 0.48 | 1.11 | 0.58 | 0.39 | 0.14 | 0.19 | 0.58 | 0.03 |
| 3.55 | 0.55 | 2.55 | 0.25 | 0.54 | 0.46 | 0.82 | 1.09 | 1.69 | 0.59 | 1.55 | 0.92 | 1.67 | 0.37 | 1.05 | 0.45 | 0.48 | 0.66 | 3.01 | 0.37 | 0.46 | 0.63 | 1.30 | 0.92 | 0.73 | 0.35 | 0.18 | 0.88 | 0.07 |
| 3.65 | 0.51 | 2.06 | 0.27 | 0.34 | 1.03 | 0.43 | 1.07 | 1.83 | 0.49 | 1.61 | 1.15 | 1.84 | 0.58 | 1.29 | 0.49 | 0.46 | 0.65 | 2.62 | 0.17 | 0.51 | 0.34 | 1.57 | 0.69 | 0.86 | 0.71 | 0.34 | 1.01 | 0.15 |
| 3.75 | 0.82 | 1.98 | 0.25 | 0.98 | 0.90 | 0.57 | 1.40 | 2.07 | 0.43 | 1.50 | 1.41 | 1.66 | 0.73 | 1.56 | 0.49 | 0.68 | 0.68 | 2.06 | 0.33 | 0.82 | 0.57 | 2.02 | 1.47 | 0.65 | 0.93 | 0.49 | 1.31 | 0.21 |
| 3.85 | 0.47 | 1.97 | 0.24 | 0.54 | 0.46 | 0.62 | 1.48 | 2.00 | 0.41 | 1.33 | 1.37 | 1.76 | 1.00 | 1.68 | 0.59 | 0.67 | 0.79 | 1.73 | 0.47 | 0.54 | 0.62 | 1.83 | 1.08 | 1.00 | 1.03 | 0.77 | 1.46 | 0.39 |
| 3.95 | 1.03 | 1.59 | 0.23 | 0.73 | 0.96 | 0.44 | 1.70 | 2.16 | 0.40 | 1.34 | 1.27 | 1.60 | 1.23 | 1.84 | 0.70 | 0.76 | 0.91 | 1.42 | 0.29 | 0.22 | 0.29 | 1.65 | 1.76 | 0.66 | 1.38 | 0.15 | 1.30 | 0.45 |
| 4.05 | 0.14 | 1.62 | 0.33 | 0.98 | 0.70 | 1.19 | 1.88 | 1.82 | 0.37 | 1.26 | 1.32 | 1.39 | 1.49 | 1.87 | 0.74 | 0.67 | 0.97 | 1.13 | 0.28 | 0.56 | 0.49 | 1.71 | 1.67 | 0.70 | 1.61 | 0.56 | 1.77 | 0.67 |
| 4.15 | 0.94 | 1.66 | 0.29 | 0.67 | 0.80 | 1.33 | 2.05 | 1.84 | 0.40 | 1.20 | 1.17 | 1.42 | 1.65 | 1.87 | 0.83 | 0.81 | 1.10 | 0.97 | 1.33 | 0.60 | 0.59 | 2.16 | 1.33 | 0.67 | 1.69 | 0.39 | 1.81 | 0.85 |
| 4.25 | 1.01 | 1.36 | 0.44 | 1.46 | 0.70 | 0.38 | 1.83 | 1.63 | 0.40 | 1.03 | 1.14 | 1.22 | 1.79 | 1.75 | 0.78 | 0.94 | 1.05 | 0.84 | 0.38 | 0.57 | 0.38 | 1.95 | 1.02 | 0.57 | 1.72 | 0.76 | 1.71 | 0.98 |
| 4.35 | 0.73 | 1.35 | 0.49 | 0.72 | 0.42 | 0.67 | 1.98 | 1.58 | 0.40 | 1.21 | 0.93 | 1.34 | 1.84 | 1.60 | 0.79 | 0.81 | 1.09 | 0.75 | 0.73 | 0.48 | 0.48 | 1.83 | 0.97 | 0.61 | 2.00 | 1.08 | 1.57 | 1.22 |
| 4.45 | 1.50 | 1.31 | 0.49 | 1.04 | 0.81 | 0.75 | 1.92 | 1.39 | 0.44 | 1.23 | 0.88 | 1.11 | 1.87 | 1.51 | 0.75 | 0.89 | 1.03 | 0.63 | 0.34 | 0.58 | 0.23 | 1.72 | 1.62 | 0.58 | 1.85 | 0.46 | 1.56 | 1.31 |
| 4.55 | 1.33 | 1.28 | 0.63 | 1.27 | 0.89 | 0.44 | 1.71 | 1.37 | 0.46 | 1.18 | 0.91 | 0.96 | 1.74 | 1.38 | 0.86 | 0.89 | 0.95 | 0.61 | 0.11 | 0.67 | 0.72 | 1.40 | 0.78 | 0.77 | 2.01 | 1.11 | 1.43 | 1.44 |
| 4.65 | 0.63 | 1.16 | 0.57 | 0.74 | 0.74 | 0.80 | 1.56 | 1.26 | 0.49 | 1.00 | 0.86 | 1.07 | 1.67 | 1.33 | 0.76 | 0.96 | 0.80 | 0.55 | 0.84 | 0.69 | 0.74 | 1.52 | 0.74 | 0.54 | 1.91 | 0.42 | 1.48 | 1.57 |
| 4.75 | 0.92 | 1.29 | 0.64 | 0.71 | 1.12 | 0.66 | 1.59 | 1.17 | 0.54 | 1.15 | 0.95 | 0.97 | 1.66 | 1.22 | 0.80 | 0.92 | 0.81 | 0.52 | 0.81 | 0.56 | 0.66 | 1.52 | 0.71 | 0.20 | 1.89 | 0.31 | 1.19 | 1.66 |
| 4.85 | 0.39 | 1.08 | 0.79 | 0.59 | 0.68 | 0.54 | 1.42 | 1.20 | 0.58 | 1.02 | 0.78 | 1.04 | 1.58 | 1.15 | 0.97 | 0.84 | 0.81 | 0.54 | 0.87 | 0.39 | 0.73 | 1.26 | 0.78 | 0.54 | 1.81 | 0.88 | 1.35 | 1.53 |
| 4.95 | 0.28 | 1.06 | 0.89 | 0.80 | 0.94 | 0.56 | 1.28 | 1.13 | 0.66 | 1.01 | 0.88 | 0.99 | 1.42 | 1.06 | 0.89 | 0.81 | 0.73 | 0.50 | 0.84 | 0.70 | 0.56 | 1.27 | 0.47 | 0.47 | 1.65 | 0.47 | 1.20 | 1.62 |
| 5.05 | 0.54 | 1.11 | 1.00 | 0.68 | 1.03 | 0.31 | 1.26 | 1.17 | 0.69 | 0.88 | 0.71 | 1.06 | 1.28 | 1.00 | 0.96 | 0.84 | 0.83 | 0.53 | 0.63 | 0.31 | 0.49 | 1.02 | 0.72 | 0.27 | 1.51 | 0.72 | 1.14 | 1.57 |
| 5.15 | 0.95 | 0.88 | 1.16 | 1.21 | 1.04 | 0.65 | 1.27 | 1.14 | 0.78 | 0.91 | 0.72 | 0.88 | 1.24 | 0.94 | 0.99 | 0.86 | 0.89 | 0.54 | 0.34 | 0.61 | 0.61 | 1.19 | 0.52 | 0.52 | 1.45 | 0.69 | 1.12 | 1.53 |
| 5.25 | 0.92 | 0.80 | 1.10 | 0.46 | 1.38 | 0.38 | 1.28 | 1.10 | 0.87 | 0.82 | 0.73 | 1.08 | 1.15 | 0.91 | 1.06 | 0.69 | 0.87 | 0.54 | 0.42 | 0.42 | 0.67 | 1.01 | 0.33 | 0.33 | 1.45 | 0.58 | 1.21 | 1.54 |
| 5.35 | 0.48 | 0.68 | 1.26 | 0.60 | 0.96 | 0.36 | 1.22 | 1.07 | 0.91 | 0.84 | 0.76 | 0.85 | 1.09 | 0.86 | 1.17 | 0.88 | 0.88 | 0.55 | 0.72 | 0.44 | 0.72 | 1.10 | 0.40 | 0.40 | 1.41 | 0.64 | 0.92 | 1.49 |
| 5.45 | 0.46 | 0.61 | 1.18 | 0.73 | 0.73 | 0.97 | 1.15 | 0.99 | 1.01 | 0.73 | 0.80 | 0.86 | 1.08 | 0.82 | 1.15 | 0.95 | 0.94 | 0.60 | 0.85 | 0.73 | 0.58 | 0.90 | 0.62 | 0.54 | 1.16 | 1.08 | 1.03 | 1.35 |
| 5.55 | 0.30 | 0.56 | 1.37 | 0.82 | 0.52 | 0.82 | 1.07 | 0.95 | 1.04 | 0.84 | 0.70 | 0.82 | 1.08 | 0.81 | 1.19 | 1.03 | 0.93 | 0.66 | 0.67 | 0.45 | 0.74 | 0.92 | 0.30 | 0.56 | 1.45 | 0.97 | 1.06 | 1.27 |
| 5.65 | 0.43 | 0.49 | 1.33 | 0.90 | 0.68 | 0.64 | 1.15 | 0.79 | 1.16 | 0.66 | 0.85 | 0.87 | 1.07 | 0.79 | 1.26 | 1.04 | 0.99 | 0.68 | 0.80 | 0.40 | 0.90 | 0.96 | 0.50 | 0.18 | 1.10 | 0.72 | 1.05 | 1.25 |
| 5.75 | 0.49 | 0.57 | 1.42 | 0.87 | 0.87 | 0.62 | 1.01 | 0.72 | 1.21 | 0.79 | 0.75 | 0.85 | 1.04 | 0.81 | 1.20 | 1.06 | 1.10 | 0.74 | 1.18 | 0.42 | 0.73 | 0.78 | 0.49 | 0.66 | 1.16 | 0.90 | 1.02 | 1.19 |
| 5.85 | 0.40 | 0.49 | 1.37 | 0.47 | 1.20 | 0.84 | 0.94 | 0.72 | 1.25 | 0.86 | 0.75 | 0.77 | 1.11 | 0.79 | 1.29 | 1.09 | 1.07 | 0.79 | 0.87 | 0.60 | 0.84 | 0.77 | 0.47 | 0.23 | 1.02 | 0.87 | 0.98 | 1.08 |
| 5.95 | 0.71 | 0.62 | 1.47 | 0.62 | 0.78 | 0.68 | 0.96 | 0.69 | 1.31 | 0.81 | 0.72 | 0.73 | 1.04 | 0.79 | 1.14 | 1.17 | 1.15 | 0.88 | 0.91 | 0.55 | 0.65 | 0.76 | 0.39 | 0.42 | 1.03 | 0.58 | 0.88 | 0.98 |

At 880 K:

| r (Å) | Li–Li | Li–Na | Li–Cl | Li–Cu | Li–Ga | Li–Ag | Li–Cs | Na–Na | Na–Cl | Na–Cu | Na–Ga | Na–Ag | Na–Cs | Cl–Cl | Cl–Cu | Cl–Ga | Cl–Ag | Cl–Cs | Cu–Cu | Cu–Ga | Cu–Ag | Cu–Cs | Ga–Ga | Ga–Ag | Ga–Cs | Ag–Ag | Ag–Cs | Cs–Cs |
| --- | --- | --- | --- | --- | --- | --- | --- | --- | --- | --- | --- | --- | --- | --- | --- | --- | --- | --- | --- | --- | --- | --- | --- | --- | --- | --- | --- | --- |
| 1.85 | 0 | 0 | 0.03 | 0 | 0 | 0 | 0 | 0 | 0 | 0 | 0 | 0 | 0 | 0 | 0 | 0 | 0 | 0 | 0 | 0 | 0 | 0 | 0 | 0 | 0 | 0 | 0 | 0 |
| 1.95 | 0 | 0 | 0.32 | 0 | 0 | 0 | 0 | 0 | 0 | 0 | 0 | 0 | 0 | 0 | 0.41 | 0 | 0 | 0 | 0 | 0 | 0 | 0 | 0 | 0 | 0 | 0 | 0 | 0 |
| 2.05 | 0 | 0 | 2.10 | 0 | 0 | 0 | 0 | 0 | 0 | 0 | 0 | 0 | 0 | 0 | 3.56 | 0.10 | 0 | 0 | 0 | 0 | 0 | 0 | 0 | 0 | 0 | 0 | 0 | 0 |
| 2.15 | 0 | 0 | 4.85 | 0 | 0 | 0 | 0 | 0 | 0.01 | 0 | 0 | 0 | 0 | 0 | 8.55 | 1.24 | 0.06 | 0 | 0 | 0.51 | 0 | 0 | 0 | 0.50 | 0 | 0 | 0 | 0 |
| 2.25 | 0 | 0 | 7.23 | 0 | 0 | 0 | 0 | 0 | 0.18 | 0 | 0 | 0 | 0 | 0 | 7.24 | 3.78 | 1.02 | 0 | 0 | 3.77 | 0 | 0 | 0 | 3.00 | 0 | 0 | 0 | 0 |
| 2.35 | 0 | 0 | 7.26 | 0 | 0 | 0 | 0 | 0 | 1.12 | 0 | 0 | 0.03 | 0 | 0 | 4.81 | 4.97 | 3.17 | 0 | 0 | 4.09 | 0.44 | 0 | 0 | 16.56 | 0 | 0 | 0 | 0 |
| 2.45 | 0.40 | 0 | 4.98 | 0.19 | 0 | 0 | 0 | 0 | 2.81 | 0.03 | 0 | 0 | 0 | 0 | 2.73 | 4.58 | 5.16 | 0 | 0.81 | 2.78 | 1.78 | 0 | 0 | 22.51 | 0 | 2.37 | 0 | 0 |
| 2.55 | 0 | 0.04 | 3.68 | 0 | 0 | 0 | 0 | 0.02 | 4.63 | 0.05 | 0 | 0.02 | 0 | 0 | 1.63 | 3.34 | 4.51 | 0 | 0.37 | 3.10 | 1.28 | 0 | 0 | 21.91 | 0 | 2.52 | 0 | 0 |
| 2.65 | 0 | 0.17 | 2.21 | 0.17 | 0.17 | 0.68 | 0 | 0.02 | 5.14 | 0.23 | 0.02 | 0.06 | 0 | 0 | 0.98 | 2.26 | 3.38 | 0 | 0.68 | 1.69 | 2.72 | 0 | 0 | 12.35 | 0 | 5.02 | 0 | 0 |
| 2.75 | 0.95 | 0.31 | 1.37 | 0.78 | 0.16 | 0.15 | 0 | 0.06 | 4.79 | 0.51 | 0.04 | 0.19 | 0 | 0 | 0.75 | 1.73 | 2.43 | 0.01 | 1.88 | 0.63 | 1.90 | 0.02 | 0 | 7.37 | 0 | 4.08 | 0 | 0 |
| 2.85 | 1.16 | 0.45 | 0.93 | 0.58 | 0.44 | 0.59 | 0 | 0.06 | 3.81 | 0.60 | 0.09 | 0.38 | 0 | 0 | 0.55 | 1.35 | 1.91 | 0.11 | 2.62 | 0.44 | 0.88 | 0 | 0 | 5.12 | 0 | 2.62 | 0.02 | 0 |
| 2.95 | 1.10 | 0.85 | 0.64 | 0.68 | 0.40 | 0.95 | 0.05 | 0.15 | 2.80 | 0.93 | 0.20 | 0.29 | 0.02 | 0.02 | 0.48 | 0.98 | 1.22 | 0.45 | 1.64 | 0 | 1.09 | 0.07 | 0 | 2.88 | 0 | 2.99 | 0.02 | 0 |
| 3.05 | 1.80 | 0.76 | 0.50 | 1.53 | 0.51 | 0.89 | 0.03 | 0.31 | 2.05 | 1.27 | 0.38 | 0.67 | 0.03 | 0.04 | 0.35 | 0.77 | 0.98 | 1.24 | 0.77 | 1.01 | 1.02 | 0.27 | 0 | 2.54 | 0 | 4.04 | 0.06 | 0 |
| 3.15 | 0.72 | 1.26 | 0.42 | 0.95 | 0.47 | 1.20 | 0.14 | 0.53 | 1.49 | 1.28 | 0.49 | 0.69 | 0.07 | 0.15 | 0.48 | 0.76 | 0.75 | 2.20 | 0.73 | 0.71 | 1.56 | 0.42 | 0.24 | 1.32 | 0 | 1.20 | 0.13 | 0 |
| 3.25 | 2.25 | 1.50 | 0.37 | 0.90 | 0.45 | 0.22 | 0.20 | 0.86 | 1.12 | 1.64 | 0.63 | 0.91 | 0.09 | 0.28 | 0.30 | 0.68 | 0.58 | 2.99 | 0.68 | 0.79 | 1.01 | 0.73 | 0 | 1.68 | 0.11 | 1.80 | 0.39 | 0 |
| 3.35 | 3.14 | 1.70 | 0.32 | 1.48 | 0.94 | 1.90 | 0.49 | 1.16 | 0.87 | 1.76 | 0.83 | 1.12 | 0.19 | 0.48 | 0.40 | 0.64 | 0.55 | 3.36 | 1.27 | 0.52 | 0.53 | 0.73 | 0 | 1.69 | 0.24 | 1.07 | 0.71 | 0.02 |
| 3.45 | 2.19 | 1.78 | 0.28 | 1.20 | 0.90 | 1.41 | 0.66 | 1.33 | 0.69 | 1.65 | 0.90 | 1.26 | 0.31 | 0.76 | 0.40 | 0.57 | 0.71 | 3.20 | 1.01 | 0.70 | 0.90 | 0.89 | 0 | 1.20 | 0.35 | 1.00 | 0.77 | 0.04 |
| 3.55 | 1.32 | 1.58 | 0.30 | 0.94 | 1.03 | 1.32 | 0.94 | 1.51 | 0.61 | 1.56 | 1.04 | 1.07 | 0.50 | 1.03 | 0.39 | 0.61 | 0.55 | 2.96 | 1.51 | 0.76 | 1.32 | 1.29 | 0.57 | 0.75 | 0.44 | 0.94 | 0.88 | 0.10 |
| 3.65 | 1.24 | 2.12 | 0.28 | 1.07 | 1.24 | 1.16 | 1.18 | 1.85 | 0.55 | 1.50 | 1.22 | 1.41 | 0.65 | 1.29 | 0.50 | 0.67 | 0.74 | 2.41 | 0.71 | 0.36 | 0.80 | 1.41 | 0.18 | 0.80 | 0.82 | 1.42 | 1.24 | 0.20 |
| 3.75 | 0.84 | 1.75 | 0.29 | 0.68 | 0.67 | 1.01 | 1.75 | 1.88 | 0.48 | 1.58 | 1.14 | 1.50 | 0.81 | 1.51 | 0.54 | 0.62 | 0.67 | 2.03 | 0.68 | 0.42 | 0.85 | 1.51 | 1.17 | 0.93 | 0.95 | 0.50 | 1.21 | 0.33 |
| 3.85 | 0.96 | 1.71 | 0.26 | 0.89 | 0.88 | 0.88 | 1.43 | 1.91 | 0.45 | 1.40 | 1.39 | 1.33 | 1.05 | 1.62 | 0.52 | 0.70 | 0.69 | 1.70 | 0.48 | 0.56 | 0.48 | 1.50 | 0.16 | 0.96 | 1.20 | 0.64 | 1.86 | 0.42 |
| 3.95 | 1.37 | 1.36 | 0.30 | 0.91 | 0.76 | 0.46 | 1.71 | 1.77 | 0.39 | 1.44 | 1.46 | 1.37 | 1.27 | 1.76 | 0.51 | 0.72 | 0.84 | 1.39 | 0.75 | 0.38 | 0.69 | 1.79 | 0.61 | 1.52 | 1.31 | 0.61 | 1.67 | 0.55 |
| 4.05 | 1.45 | 1.58 | 0.31 | 1.45 | 0.36 | 0.65 | 1.79 | 1.65 | 0.43 | 1.37 | 1.58 | 1.06 | 1.48 | 1.77 | 0.58 | 0.73 | 0.89 | 1.17 | 0.43 | 0.87 | 0.73 | 1.79 | 0.57 | 1.01 | 1.41 | 1.16 | 1.75 | 0.69 |
| 4.15 | 1.38 | 1.41 | 0.29 | 0.69 | 0.89 | 0.62 | 1.88 | 1.65 | 0.42 | 1.31 | 1.32 | 1.34 | 1.61 | 1.74 | 0.62 | 0.79 | 0.91 | 1.01 | 0.14 | 0.96 | 0.76 | 1.87 | 0.83 | 0.90 | 1.82 | 0.28 | 1.71 | 0.81 |
| 4.25 | 0.91 | 1.30 | 0.47 | 0.66 | 0.99 | 0.20 | 1.99 | 1.57 | 0.44 | 1.15 | 1.22 | 1.24 | 1.69 | 1.68 | 0.66 | 0.85 | 0.92 | 0.86 | 0.39 | 0.46 | 0.52 | 1.82 | 0.39 | 0.66 | 1.82 | 0.53 | 1.68 | 1.01 |
| 4.35 | 1.63 | 1.38 | 0.46 | 0.56 | 0.82 | 1.06 | 1.72 | 1.49 | 0.45 | 0.99 | 1.32 | 1.05 | 1.79 | 1.62 | 0.70 | 0.79 | 0.97 | 0.74 | 0.63 | 0.69 | 0.50 | 1.60 | 0.38 | 0.56 | 1.60 | 0.12 | 1.84 | 1.04 |
| 4.45 | 0.72 | 1.11 | 0.46 | 0.66 | 0.72 | 0.78 | 1.64 | 1.47 | 0.44 | 1.13 | 1.21 | 0.95 | 1.82 | 1.51 | 0.67 | 0.87 | 0.86 | 0.68 | 0.85 | 0.83 | 0.96 | 1.57 | 1.08 | 0.72 | 1.62 | 0 | 1.53 | 1.24 |
| 4.55 | 0.92 | 1.32 | 0.62 | 0.46 | 1.32 | 0.74 | 1.72 | 1.31 | 0.49 | 1.12 | 1.17 | 1.14 | 1.76 | 1.40 | 0.77 | 0.79 | 0.84 | 0.64 | 1.15 | 0.86 | 0.63 | 1.59 | 0.80 | 0.58 | 1.86 | 0.57 | 1.62 | 1.28 |
| 4.65 | 0.55 | 1.21 | 0.68 | 0.83 | 0.55 | 0.60 | 1.69 | 1.27 | 0.51 | 1.07 | 1.18 | 1.04 | 1.74 | 1.34 | 0.79 | 0.91 | 0.82 | 0.60 | 0.22 | 0.93 | 0.71 | 1.38 | 0.66 | 0.77 | 1.63 | 0.55 | 1.17 | 1.44 |
| 4.75 | 0.63 | 1.22 | 0.72 | 0.58 | 0.63 | 0.84 | 1.58 | 1.25 | 0.53 | 1.10 | 1.08 | 1.00 | 1.66 | 1.25 | 0.82 | 0.80 | 0.80 | 0.59 | 0.64 | 0.89 | 0.63 | 1.38 | 0.63 | 0.53 | 1.58 | 0.52 | 1.43 | 1.40 |
| 4.85 | 0.71 | 1.18 | 0.86 | 0.80 | 0.61 | 0.60 | 1.37 | 1.15 | 0.58 | 0.90 | 1.10 | 0.92 | 1.56 | 1.17 | 0.89 | 0.78 | 0.80 | 0.58 | 0.41 | 0.90 | 1.01 | 1.34 | 1.20 | 0.81 | 1.62 | 0.81 | 1.25 | 1.46 |
| 4.95 | 0.39 | 1.08 | 0.82 | 0.68 | 0.73 | 0.77 | 1.31 | 1.17 | 0.64 | 0.81 | 0.90 | 0.96 | 1.44 | 1.08 | 0.95 | 0.85 | 0.80 | 0.54 | 0.68 | 0.87 | 0.58 | 1.15 | 0.87 | 0.92 | 1.50 | 0.68 | 1.30 | 1.38 |
| 5.05 | 0.56 | 0.80 | 0.89 | 0.28 | 0.65 | 0.51 | 1.24 | 1.09 | 0.68 | 0.77 | 0.88 | 0.84 | 1.37 | 1.02 | 0.87 | 0.82 | 0.82 | 0.54 | 0.37 | 0.75 | 0.84 | 1.46 | 0.94 | 0.93 | 1.31 | 0.47 | 1.06 | 1.54 |
| 5.15 | 0.45 | 0.97 | 1.03 | 0.76 | 0.85 | 0.58 | 1.39 | 1.04 | 0.76 | 0.67 | 0.88 | 1.01 | 1.33 | 0.97 | 1.07 | 0.80 | 0.82 | 0.57 | 0.18 | 1.16 | 0.85 | 1.30 | 0.98 | 0.85 | 1.38 | 0.81 | 1.23 | 1.44 |
| 5.25 | 0.43 | 0.88 | 1.06 | 0.60 | 0.82 | 0.77 | 1.28 | 1.05 | 0.83 | 0.72 | 0.93 | 1.04 | 1.23 | 0.89 | 1.00 | 0.84 | 0.89 | 0.58 | 0.52 | 1.16 | 0.73 | 1.24 | 1.12 | 0.99 | 1.41 | 0.61 | 1.17 | 1.42 |
| 5.35 | 0.25 | 0.73 | 1.17 | 0.54 | 0.46 | 0.54 | 1.18 | 1.01 | 0.90 | 0.68 | 0.71 | 0.80 | 1.26 | 0.90 | 1.13 | 0.86 | 0.87 | 0.59 | 0.41 | 0.62 | 0.83 | 1.26 | 0.50 | 0.71 | 1.15 | 0.82 | 1.15 | 1.29 |
| 5.45 | 0.40 | 0.68 | 1.24 | 0.76 | 0.48 | 0.60 | 1.31 | 0.86 | 0.96 | 0.67 | 0.74 | 0.82 | 1.20 | 0.85 | 1.22 | 1.00 | 0.99 | 0.63 | 0.64 | 0.96 | 0.48 | 1.10 | 0.96 | 1.04 | 1.32 | 0.48 | 1.07 | 1.24 |
| 5.55 | 0.39 | 0.62 | 1.23 | 0.85 | 0.73 | 0.42 | 1.15 | 0.84 | 1.03 | 0.66 | 0.87 | 0.80 | 1.14 | 0.86 | 1.14 | 0.94 | 0.93 | 0.66 | 0.84 | 0.96 | 0.65 | 1.16 | 0.69 | 0.89 | 1.17 | 0.54 | 0.98 | 1.17 |
| 5.65 | 0.07 | 0.59 | 1.27 | 0.52 | 1.08 | 0.67 | 1.19 | 0.73 | 1.12 | 0.54 | 0.98 | 0.70 | 1.17 | 0.80 | 1.28 | 1.05 | 1.01 | 0.70 | 0.82 | 0.93 | 0.33 | 1.10 | 1.26 | 0.74 | 1.18 | 0.37 | 1.09 | 1.18 |
| 5.75 | 0.50 | 0.60 | 1.26 | 0.68 | 0.68 | 0.43 | 1.03 | 0.68 | 1.17 | 0.68 | 0.86 | 0.70 | 1.14 | 0.82 | 1.23 | 1.01 | 1.06 | 0.75 | 0.36 | 1.47 | 0.93 | 0.91 | 0.94 | 1.04 | 1.14 | 0.50 | 1.19 | 1.11 |
| 5.85 | 0.21 | 0.62 | 1.29 | 0.69 | 0.52 | 0.35 | 0.91 | 0.61 | 1.22 | 0.64 | 0.90 | 0.87 | 1.15 | 0.82 | 1.22 | 1.11 | 1.12 | 0.81 | 0.41 | 0.73 | 0.73 | 0.94 | 1.11 | 0.76 | 1.12 | 0.62 | 1.10 | 1.08 |
| 5.95 | 0.74 | 0.54 | 1.32 | 0.87 | 0.94 | 0.67 | 0.91 | 0.64 | 1.24 | 0.64 | 0.69 | 0.75 | 1.11 | 0.82 | 1.23 | 1.14 | 1.09 | 0.89 | 0.60 | 0.81 | 0.57 | 0.85 | 0.94 | 0.57 | 1.02 | 0.33 | 1.02 | 1.00 |

At 990 K:

| r (Å) | Li–Li | Li–Na | Li–Cl | Li–Cu | Li–Ga | Li–Ag | Li–Cs | Na–Na | Na–Cl | Na–Cu | Na–Ga | Na–Ag | Na–Cs | Cl–Cl | Cl–Cu | Cl–Ga | Cl–Ag | Cl–Cs | Cu–Cu | Cu–Ga | Cu–Ag | Cu–Cs | Ga–Ga | Ga–Ag | Ga–Cs | Ag–Ag | Ag–Cs | Cs–Cs |
| --- | --- | --- | --- | --- | --- | --- | --- | --- | --- | --- | --- | --- | --- | --- | --- | --- | --- | --- | --- | --- | --- | --- | --- | --- | --- | --- | --- | --- |
| 1.85 | 0 | 0 | 0.04 | 0 | 0 | 0 | 0 | 0 | 0 | 0 | 0 | 0 | 0 | 0 | 0 | 0 | 0 | 0 | 0 | 0 | 0 | 0 | 0 | 0 | 0 | 0 | 0 | 0 |
| 1.95 | 0 | 0 | 0.46 | 0 | 0 | 0 | 0 | 0 | 0 | 0 | 0 | 0 | 0 | 0 | 0.79 | 0 | 0 | 0 | 0 | 0 | 0 | 0 | 0 | 0 | 0 | 0 | 0 | 0 |
| 2.05 | 0 | 0 | 2.66 | 0 | 0 | 0 | 0 | 0 | 0 | 0 | 0 | 0 | 0 | 0 | 4.70 | 0.19 | 0 | 0 | 0 | 0.29 | 0 | 0 | 0 | 0 | 0 | 0 | 0 | 0 |
| 2.15 | 0 | 0 | 5.13 | 0 | 0 | 0 | 0 | 0 | 0.01 | 0 | 0 | 0 | 0 | 0 | 9.39 | 0.88 | 0.14 | 0 | 0 | 1.09 | 0 | 0 | 0 | 0 | 0 | 0 | 0 | 0 |
| 2.25 | 0 | 0 | 7.09 | 0 | 0 | 0 | 0 | 0 | 0.26 | 0 | 0 | 0 | 0 | 0 | 7.03 | 2.84 | 1.31 | 0 | 0 | 2.97 | 0 | 0 | 0 | 3.97 | 0 | 0 | 0 | 0 |
| 2.35 | 0 | 0 | 6.82 | 0.22 | 0 | 0 | 0 | 0 | 1.29 | 0 | 0 | 0 | 0 | 0 | 4.46 | 3.59 | 4.38 | 0 | 0.91 | 4.81 | 0 | 0 | 0 | 9.56 | 0 | 0 | 0 | 0 |
| 2.45 | 0 | 0.03 | 5.26 | 0.43 | 0 | 0 | 0 | 0.01 | 3.11 | 0 | 0 | 0.03 | 0 | 0 | 2.35 | 4.24 | 6.17 | 0 | 0 | 3.18 | 0 | 0 | 0 | 10.54 | 0 | 0 | 0 | 0 |
| 2.55 | 0.76 | 0.02 | 3.53 | 0.20 | 0.19 | 0.40 | 0 | 0.01 | 4.72 | 0.12 | 0 | 0.02 | 0 | 0 | 1.42 | 3.44 | 4.82 | 0 | 0.40 | 1.17 | 1.14 | 0 | 0 | 8.35 | 0 | 0.38 | 0 | 0 |
| 2.65 | 0 | 0.25 | 2.45 | 0.18 | 0 | 0.36 | 0 | 0.04 | 5.16 | 0.18 | 0 | 0.02 | 0 | 0 | 0.97 | 2.56 | 3.94 | 0 | 1.09 | 1.64 | 0.35 | 0.02 | 0 | 5.77 | 0 | 1.45 | 0 | 0 |
| 2.75 | 0.67 | 0.33 | 1.60 | 0.33 | 0 | 0.17 | 0.02 | 0.04 | 4.68 | 0.21 | 0.12 | 0.14 | 0 | 0 | 0.67 | 2.07 | 2.88 | 0.03 | 0.67 | 2.17 | 0.82 | 0 | 0.66 | 2.36 | 0 | 0.33 | 0 | 0 |
| 2.85 | 1.53 | 0.58 | 0.92 | 0.78 | 0.46 | 0.46 | 0.02 | 0.14 | 3.83 | 0.60 | 0.21 | 0.23 | 0 | 0 | 0.43 | 1.46 | 1.55 | 0.17 | 1.56 | 0.93 | 0.79 | 0 | 0.31 | 2.03 | 0 | 0.95 | 0 | 0 |
| 2.95 | 0.30 | 0.79 | 0.70 | 0.57 | 0.43 | 0.87 | 0.05 | 0.24 | 2.81 | 0.71 | 0.20 | 0.40 | 0 | 0.02 | 0.41 | 1.36 | 1.30 | 0.56 | 0.87 | 1.73 | 0.29 | 0.11 | 0.58 | 1.31 | 0 | 1.77 | 0.02 | 0 |
| 3.05 | 1.35 | 1.17 | 0.73 | 0.95 | 0.67 | 0.27 | 0.07 | 0.46 | 2.07 | 0.88 | 0.34 | 0.78 | 0.03 | 0.06 | 0.42 | 1.19 | 1.01 | 1.35 | 1.61 | 0.81 | 0.95 | 0.18 | 0.82 | 0.54 | 0.02 | 3.52 | 0.08 | 0 |
| 3.15 | 1.52 | 1.69 | 0.44 | 1.28 | 0.50 | 1.15 | 0.21 | 0.67 | 1.51 | 1.05 | 0.46 | 0.86 | 0.07 | 0.14 | 0.32 | 0.92 | 0.65 | 2.27 | 1.28 | 2.29 | 0.38 | 0.34 | 1.26 | 0.38 | 0.05 | 1.27 | 0.24 | 0 |
| 3.25 | 1.45 | 1.55 | 0.34 | 0.96 | 1.08 | 1.31 | 0.24 | 0.93 | 1.16 | 1.21 | 0.42 | 1.19 | 0.11 | 0.27 | 0.36 | 0.96 | 0.63 | 2.91 | 0.49 | 1.78 | 0.59 | 0.37 | 0.48 | 0.48 | 0.12 | 2.14 | 0.25 | 0 |
| 3.35 | 1.36 | 1.74 | 0.41 | 1.12 | 0.56 | 1.13 | 0.41 | 1.06 | 0.86 | 1.72 | 0.96 | 1.50 | 0.21 | 0.48 | 0.40 | 0.75 | 0.55 | 3.14 | 0.22 | 1.01 | 0.68 | 0.80 | 0.45 | 1.14 | 0.23 | 0.68 | 0.35 | 0.02 |
| 3.45 | 1.69 | 1.63 | 0.38 | 0.64 | 2.21 | 1.81 | 0.62 | 1.33 | 0.73 | 1.57 | 0.91 | 1.29 | 0.30 | 0.70 | 0.32 | 0.70 | 0.52 | 3.14 | 1.06 | 1.39 | 0.53 | 1.04 | 0.43 | 0.85 | 0.41 | 1.91 | 0.70 | 0.04 |
| 3.55 | 1.00 | 1.85 | 0.31 | 1.10 | 2.50 | 1.40 | 0.80 | 1.49 | 0.62 | 1.62 | 1.09 | 1.24 | 0.45 | 0.96 | 0.40 | 0.67 | 0.55 | 2.74 | 0.20 | 0.90 | 0.71 | 1.27 | 1.01 | 1.10 | 0.66 | 1.41 | 1.03 | 0.12 |
| 3.65 | 1.14 | 1.74 | 0.35 | 1.03 | 1.42 | 0.58 | 1.03 | 1.73 | 0.56 | 1.54 | 1.08 | 1.28 | 0.62 | 1.21 | 0.42 | 0.71 | 0.54 | 2.36 | 0.96 | 1.04 | 0.76 | 1.41 | 1.33 | 0.95 | 0.73 | 0.37 | 1.17 | 0.19 |
| 3.75 | 1.80 | 1.84 | 0.33 | 0.72 | 1.71 | 1.53 | 1.39 | 1.73 | 0.50 | 1.60 | 1.36 | 1.37 | 0.81 | 1.41 | 0.49 | 0.68 | 0.54 | 1.98 | 0.36 | 1.61 | 0.81 | 1.75 | 1.44 | 0.80 | 1.01 | 0.72 | 1.57 | 0.29 |
| 3.85 | 0.85 | 1.75 | 0.30 | 0.68 | 1.53 | 1.87 | 1.63 | 1.76 | 0.46 | 1.49 | 1.21 | 1.44 | 1.05 | 1.53 | 0.49 | 0.73 | 0.58 | 1.65 | 0.17 | 1.36 | 0.60 | 1.67 | 1.88 | 0.68 | 1.16 | 1.03 | 1.62 | 0.39 |
| 3.95 | 1.63 | 1.45 | 0.28 | 0.65 | 0.97 | 1.78 | 1.57 | 1.90 | 0.46 | 1.34 | 1.29 | 1.48 | 1.23 | 1.63 | 0.53 | 0.66 | 0.55 | 1.36 | 0.32 | 1.54 | 0.89 | 1.75 | 1.29 | 1.54 | 1.18 | 1.14 | 1.55 | 0.57 |
| 4.05 | 1.54 | 1.57 | 0.42 | 0.69 | 0.77 | 1.00 | 1.29 | 1.72 | 0.43 | 1.33 | 1.25 | 1.40 | 1.34 | 1.71 | 0.61 | 0.71 | 0.60 | 1.15 | 0.76 | 1.08 | 0.69 | 1.63 | 1.39 | 1.16 | 1.37 | 0.47 | 1.61 | 0.74 |
| 4.15 | 1.46 | 1.26 | 0.41 | 1.03 | 1.76 | 1.25 | 1.92 | 1.64 | 0.47 | 1.22 | 1.39 | 1.25 | 1.48 | 1.70 | 0.57 | 0.69 | 0.78 | 1.06 | 0.30 | 1.39 | 0.81 | 2.00 | 1.63 | 0.73 | 1.36 | 0.59 | 1.96 | 0.80 |
| 4.25 | 1.25 | 1.44 | 0.45 | 1.12 | 0.99 | 0.91 | 1.77 | 1.63 | 0.45 | 1.08 | 1.27 | 1.26 | 1.56 | 1.70 | 0.68 | 0.72 | 0.75 | 0.90 | 0.56 | 1.26 | 0.56 | 1.54 | 1.25 | 0.77 | 1.50 | 0.56 | 1.67 | 0.89 |
| 4.35 | 1.21 | 1.49 | 0.48 | 0.53 | 1.27 | 1.13 | 1.58 | 1.62 | 0.46 | 1.17 | 1.23 | 1.16 | 1.65 | 1.61 | 0.73 | 0.87 | 0.76 | 0.77 | 0.66 | 1.27 | 0.87 | 1.79 | 1.20 | 0.40 | 1.67 | 1.73 | 1.78 | 1.08 |
| 4.45 | 1.28 | 1.25 | 0.51 | 0.83 | 1.02 | 1.15 | 1.58 | 1.56 | 0.46 | 1.00 | 1.24 | 1.19 | 1.68 | 1.56 | 0.68 | 0.79 | 0.69 | 0.78 | 0.38 | 0.89 | 1.08 | 1.69 | 1.53 | 0.57 | 1.61 | 1.02 | 1.74 | 1.14 |
| 4.55 | 0.61 | 1.26 | 0.60 | 0.73 | 1.52 | 0.79 | 1.40 | 1.37 | 0.49 | 1.06 | 1.10 | 1.16 | 1.61 | 1.46 | 0.76 | 0.78 | 0.64 | 0.65 | 0.49 | 0.98 | 0.67 | 1.47 | 1.10 | 0.73 | 1.50 | 1.34 | 1.74 | 1.16 |
| 4.65 | 1.05 | 1.34 | 0.64 | 0.82 | 1.34 | 1.41 | 1.38 | 1.28 | 0.53 | 1.12 | 0.96 | 1.01 | 1.62 | 1.36 | 0.84 | 0.78 | 0.73 | 0.63 | 0.69 | 0.99 | 0.70 | 1.40 | 0.82 | 0.70 | 1.63 | 0.70 | 1.62 | 1.31 |
| 4.75 | 1.23 | 1.24 | 0.75 | 1.01 | 0.95 | 1.12 | 1.36 | 1.30 | 0.58 | 0.96 | 1.28 | 1.02 | 1.55 | 1.26 | 0.83 | 0.70 | 0.75 | 0.62 | 0.56 | 0.90 | 0.67 | 1.46 | 0.89 | 0.56 | 1.49 | 1.12 | 1.58 | 1.43 |
| 4.85 | 0.86 | 1.07 | 0.70 | 0.64 | 0.86 | 0.48 | 1.42 | 1.26 | 0.61 | 1.01 | 0.97 | 1.14 | 1.59 | 1.20 | 0.87 | 0.72 | 0.78 | 0.59 | 0.21 | 1.13 | 0.81 | 1.25 | 0.75 | 0.32 | 1.36 | 1.70 | 1.46 | 1.46 |
| 4.95 | 0.31 | 1.13 | 0.88 | 0.52 | 0.93 | 1.24 | 1.38 | 1.09 | 0.64 | 0.99 | 1.10 | 0.88 | 1.49 | 1.15 | 0.96 | 0.76 | 0.72 | 0.59 | 0.10 | 1.13 | 0.51 | 1.35 | 0.92 | 0.78 | 1.49 | 1.24 | 1.48 | 1.40 |
| 5.05 | 0.39 | 1.03 | 1.04 | 0.70 | 0.99 | 0.74 | 1.18 | 1.26 | 0.73 | 0.67 | 1.08 | 0.98 | 1.39 | 1.08 | 0.97 | 0.81 | 0.80 | 0.60 | 0.89 | 1.04 | 1.04 | 1.06 | 0.59 | 0.64 | 1.28 | 1.19 | 1.34 | 1.51 |
| 5.15 | 0.47 | 0.91 | 1.10 | 0.76 | 0.85 | 0.91 | 1.31 | 1.15 | 0.79 | 0.87 | 0.95 | 0.84 | 1.33 | 1.03 | 1.07 | 0.75 | 0.82 | 0.60 | 0.57 | 0.85 | 0.86 | 1.32 | 0.57 | 0.76 | 1.30 | 0.57 | 1.12 | 1.42 |
| 5.25 | 0.55 | 0.84 | 1.06 | 0.73 | 1.06 | 0.73 | 1.34 | 1.07 | 0.83 | 0.69 | 1.00 | 0.77 | 1.33 | 0.99 | 1.11 | 0.81 | 0.95 | 0.62 | 0.46 | 0.96 | 0.64 | 1.17 | 1.01 | 0.92 | 1.40 | 1.37 | 1.13 | 1.34 |
| 5.35 | 0.62 | 0.67 | 1.13 | 0.66 | 0.66 | 0.97 | 1.21 | 1.09 | 0.90 | 0.70 | 0.89 | 0.84 | 1.25 | 0.93 | 1.09 | 0.85 | 1.08 | 0.62 | 0.26 | 1.15 | 0.71 | 1.02 | 0.88 | 0.79 | 1.26 | 1.15 | 1.32 | 1.39 |
| 5.45 | 0.77 | 0.67 | 1.18 | 0.68 | 0.89 | 0.59 | 1.16 | 0.91 | 0.96 | 0.76 | 0.93 | 0.83 | 1.23 | 0.88 | 1.25 | 0.95 | 0.94 | 0.66 | 0.94 | 0.81 | 0.81 | 1.01 | 0.93 | 0.59 | 1.14 | 0.68 | 1.28 | 1.36 |
| 5.55 | 0.41 | 0.71 | 1.30 | 0.82 | 0.70 | 0.90 | 1.08 | 0.90 | 1.05 | 0.73 | 0.76 | 0.67 | 1.18 | 0.88 | 1.27 | 1.00 | 1.07 | 0.70 | 0.33 | 1.10 | 0.78 | 1.15 | 0.25 | 0.78 | 0.97 | 0.58 | 1.02 | 1.26 |
| 5.65 | 0.87 | 0.61 | 1.27 | 0.55 | 0.71 | 0.71 | 1.18 | 0.82 | 1.11 | 0.65 | 0.89 | 0.72 | 1.15 | 0.84 | 1.20 | 1.01 | 1.12 | 0.71 | 0.63 | 0.83 | 0.75 | 1.08 | 1.58 | 0.75 | 1.25 | 0.71 | 1.18 | 1.24 |
| 5.75 | 0.30 | 0.66 | 1.21 | 0.57 | 0.99 | 0.69 | 1.12 | 0.76 | 1.15 | 0.73 | 0.78 | 0.67 | 1.13 | 0.82 | 1.19 | 1.12 | 1.12 | 0.75 | 0.45 | 0.80 | 0.84 | 0.93 | 0.53 | 0.80 | 1.05 | 1.00 | 0.91 | 1.18 |
| 5.85 | 0.81 | 0.60 | 1.24 | 1.03 | 0.92 | 0.81 | 1.00 | 0.71 | 1.15 | 0.82 | 0.76 | 0.64 | 1.08 | 0.82 | 1.24 | 1.19 | 1.06 | 0.82 | 0.81 | 0.81 | 0.66 | 0.87 | 0.81 | 0.77 | 1.01 | 0.81 | 1.12 | 1.15 |
| 5.95 | 0.93 | 0.57 | 1.22 | 1.28 | 0.96 | 0.71 | 0.98 | 0.69 | 1.21 | 0.74 | 0.78 | 0.66 | 1.07 | 0.82 | 1.14 | 1.04 | 1.15 | 0.84 | 0.86 | 1.39 | 1.35 | 0.79 | 0.86 | 0.86 | 1.03 | 0.85 | 0.93 | 1.08 |

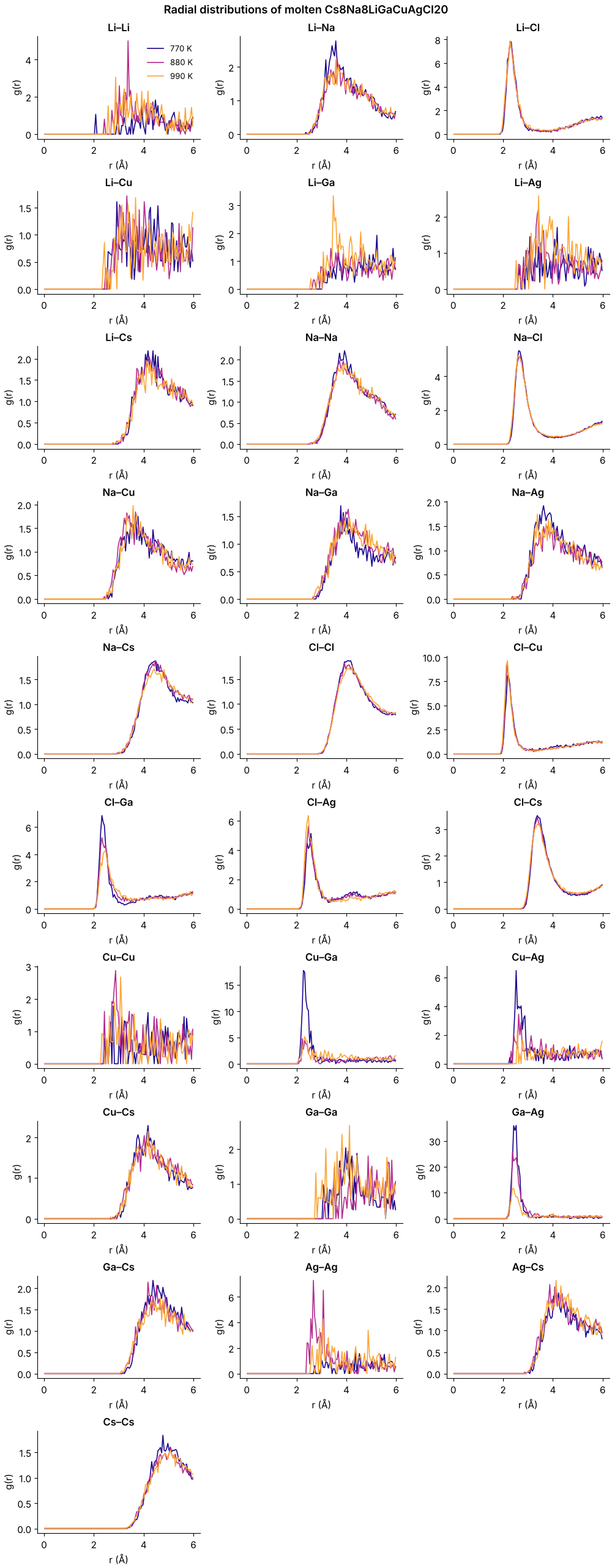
The radial distribution of each pair of elements in molten Cs8Na8LiGaCuAgCl20, at 770, 880 and 990 K.

The number of neighbours is the integral of 4πr²ρ g(r) out to the minimum after the first peak, on the finer steps. A peak under 0.8 doesn't count, and a pair is left out unless g(r), smoothed, then falls to under 1 and under 0.6 of the peak within the range gathered.

| T (K) | Pair | Peak (Å) | Height | Minimum (Å) | Of the second round the first | Of the first round the second |
| --- | --- | --- | --- | --- | --- | --- |
| 770 | Li–Li | 4.48 | 1.8 | 5.00 | 0.20 | 0.20 |
| 880 | Li–Li | 3.38 | 5.0 | 3.80 | 0.15 | 0.15 |
| 770 | Li–Na | 3.58 | 2.8 | 5.85 | 4.83 | 0.60 |
| 880 | Li–Na | 3.62 | 2.3 | 5.70 | 4.16 | 0.52 |
| 770 | Li–Cl | 2.33 | 7.8 | 3.85 | 4.03 | 0.20 |
| 880 | Li–Cl | 2.33 | 7.7 | 3.85 | 3.96 | 0.20 |
| 990 | Li–Cl | 2.27 | 7.9 | 3.90 | 3.95 | 0.20 |
| 770 | Li–Cu | 2.93 | 1.6 | 3.65 | 0.07 | 0.07 |
| 880 | Li–Cu | 3.33 | 1.7 | 3.90 | 0.11 | 0.11 |
| 990 | Li–Cu | 3.12 | 1.6 | 4.00 | 0.10 | 0.10 |
| 770 | Li–Ga | 3.68 | 1.2 | 4.35 | 0.10 | 0.10 |
| 880 | Li–Ga | 3.68 | 1.6 | 4.05 | 0.09 | 0.09 |
| 990 | Li–Ga | 3.48 | 3.3 | 4.05 | 0.15 | 0.15 |
| 770 | Li–Ag | 4.17 | 1.7 | 5.30 | 0.23 | 0.23 |
| 880 | Li–Ag | 3.43 | 2.2 | 4.25 | 0.14 | 0.14 |
| 770 | Na–Cl | 2.62 | 5.5 | 4.10 | 4.98 | 1.99 |
| 880 | Na–Cl | 2.68 | 5.2 | 4.00 | 4.72 | 1.89 |
| 990 | Na–Cl | 2.62 | 5.3 | 4.05 | 4.59 | 1.83 |
| 770 | Na–Cu | 3.68 | 1.8 | 5.70 | 0.50 | 3.99 |
| 880 | Na–Cu | 3.33 | 1.8 | 5.65 | 0.46 | 3.71 |
| 990 | Na–Cu | 3.33 | 1.8 | 5.70 | 0.44 | 3.52 |
| 880 | Na–Ga | 4.08 | 1.6 | 5.40 | 0.39 | 3.10 |
| 880 | Na–Ag | 3.73 | 1.5 | 5.70 | 0.45 | 3.63 |
| 770 | Cl–Cl | 4.08 | 1.9 | 5.65 | 10.10 | 10.10 |
| 880 | Cl–Cl | 3.93 | 1.8 | 5.70 | 9.98 | 9.98 |
| 990 | Cl–Cl | 4.23 | 1.8 | 5.85 | 10.12 | 10.12 |
| 770 | Cl–Cu | 2.18 | 8.1 | 3.35 | 0.15 | 2.96 |
| 880 | Cl–Cu | 2.18 | 9.3 | 3.35 | 0.15 | 3.05 |
| 990 | Cl–Cu | 2.18 | 9.6 | 3.20 | 0.14 | 2.78 |
| 770 | Cl–Ga | 2.33 | 6.8 | 3.25 | 0.14 | 2.89 |
| 880 | Cl–Ga | 2.33 | 5.2 | 3.50 | 0.16 | 3.14 |
| 990 | Cl–Ga | 2.48 | 4.3 | 4.00 | 0.19 | 3.80 |
| 770 | Cl–Ag | 2.58 | 5.2 | 3.35 | 0.14 | 2.89 |
| 880 | Cl–Ag | 2.48 | 5.6 | 3.35 | 0.15 | 2.98 |
| 990 | Cl–Ag | 2.48 | 6.4 | 3.50 | 0.16 | 3.30 |
| 770 | Cl–Cs | 3.38 | 3.5 | 5.00 | 3.02 | 7.56 |
| 880 | Cl–Cs | 3.38 | 3.4 | 5.05 | 2.99 | 7.47 |
| 990 | Cl–Cs | 3.38 | 3.2 | 5.05 | 2.82 | 7.04 |
| 770 | Cu–Cu | 3.23 | 1.3 | 3.70 | 0.05 | 0.05 |
| 880 | Cu–Cu | 2.88 | 2.9 | 3.20 | 0.06 | 0.06 |
| 990 | Cu–Cu | 3.08 | 2.7 | 3.35 | 0.06 | 0.06 |
| 770 | Cu–Ga | 2.27 | 17.7 | 4.00 | 0.33 | 0.33 |
| 880 | Cu–Ga | 2.23 | 4.8 | 2.95 | 0.09 | 0.09 |
| 770 | Cu–Ag | 2.53 | 6.5 | 4.00 | 0.18 | 0.18 |
| 880 | Cu–Ag | 2.62 | 3.4 | 2.90 | 0.05 | 0.05 |
| 990 | Cu–Ag | 2.78 | 1.6 | 2.95 | 0.02 | 0.02 |
| 990 | Ga–Ga | 3.18 | 2.0 | 3.40 | 0.03 | 0.03 |
| 770 | Ga–Ag | 2.53 | 36.0 | 3.45 | 0.67 | 0.67 |
| 880 | Ga–Ag | 2.38 | 25.7 | 4.30 | 0.67 | 0.67 |
| 990 | Ga–Ag | 2.38 | 11.6 | 3.15 | 0.22 | 0.22 |
| 770 | Ag–Ag | 4.38 | 1.9 | 4.70 | 0.14 | 0.14 |
| 990 | Ag–Ag | 3.08 | 4.3 | 3.70 | 0.13 | 0.13 |

### Diffusion

The mean squared displacement of Li, in Å²:

| Time (ps) | 770 K | 880 K | 990 K |
| --- | --- | --- | --- |
| 0.1 | 0.46 | 0.60 | 0.72 |
| 0.2 | 0.73 | 0.94 | 1.17 |
| 0.3 | 0.93 | 1.25 | 1.62 |
| 0.4 | 1.11 | 1.53 | 2.04 |
| 0.7 | 1.61 | 2.31 | 3.21 |
| 1.2 | 2.35 | 3.45 | 5.08 |
| 1.9 | 3.31 | 5.00 | 7.73 |
| 3.1 | 4.95 | 7.86 | 12.07 |
| 5.0 | 7.97 | 11.63 | 18.28 |
| 7.5 | 12.06 | 16.34 | 27.00 |
| 10.0 | 17.11 | 20.27 | 34.74 |
| 12.5 | 22.89 | 25.05 | 44.32 |
| 15.0 | 28.51 | 27.89 | 52.36 |
| 17.5 | 33.21 | 34.69 | 58.32 |
| 20.0 | 39.54 | 38.75 | 64.48 |

The mean squared displacement of Na, in Å²:

| Time (ps) | 770 K | 880 K | 990 K |
| --- | --- | --- | --- |
| 0.1 | 0.45 | 0.54 | 0.60 |
| 0.2 | 0.81 | 0.99 | 1.18 |
| 0.3 | 1.05 | 1.31 | 1.61 |
| 0.4 | 1.25 | 1.59 | 2.00 |
| 0.7 | 1.82 | 2.45 | 3.21 |
| 1.2 | 2.59 | 3.69 | 5.11 |
| 1.9 | 3.53 | 5.25 | 7.69 |
| 3.1 | 5.08 | 7.80 | 12.07 |
| 5.0 | 7.60 | 11.82 | 18.70 |
| 7.5 | 11.21 | 17.14 | 26.90 |
| 10.0 | 14.70 | 21.99 | 34.66 |
| 12.5 | 18.40 | 26.80 | 42.39 |
| 15.0 | 21.02 | 31.66 | 50.58 |
| 17.5 | 24.12 | 36.50 | 58.35 |
| 20.0 | 26.77 | 40.82 | 65.48 |

The mean squared displacement of Cl, in Å²:

| Time (ps) | 770 K | 880 K | 990 K |
| --- | --- | --- | --- |
| 0.1 | 0.35 | 0.41 | 0.46 |
| 0.2 | 0.71 | 0.86 | 1.03 |
| 0.3 | 0.94 | 1.19 | 1.48 |
| 0.4 | 1.16 | 1.49 | 1.90 |
| 0.7 | 1.69 | 2.29 | 3.07 |
| 1.2 | 2.40 | 3.46 | 4.84 |
| 1.9 | 3.26 | 4.92 | 7.24 |
| 3.1 | 4.69 | 7.40 | 11.27 |
| 5.0 | 6.98 | 11.19 | 17.51 |
| 7.5 | 10.19 | 16.09 | 25.60 |
| 10.0 | 13.53 | 20.84 | 33.86 |
| 12.5 | 16.98 | 25.79 | 42.00 |
| 15.0 | 20.09 | 30.49 | 50.14 |
| 17.5 | 23.31 | 35.44 | 58.04 |
| 20.0 | 26.54 | 40.60 | 66.09 |

The mean squared displacement of Cu, in Å²:

| Time (ps) | 770 K | 880 K | 990 K |
| --- | --- | --- | --- |
| 0.1 | 0.22 | 0.25 | 0.28 |
| 0.2 | 0.61 | 0.74 | 0.83 |
| 0.3 | 0.96 | 1.20 | 1.36 |
| 0.4 | 1.23 | 1.58 | 1.85 |
| 0.7 | 1.84 | 2.52 | 3.18 |
| 1.2 | 2.61 | 3.94 | 5.22 |
| 1.9 | 3.57 | 5.66 | 7.98 |
| 3.1 | 5.20 | 8.73 | 12.62 |
| 5.0 | 7.95 | 13.25 | 19.54 |
| 7.5 | 11.02 | 19.84 | 28.90 |
| 10.0 | 14.47 | 27.12 | 37.89 |
| 12.5 | 18.58 | 35.01 | 45.84 |
| 15.0 | 22.53 | 41.17 | 56.32 |
| 17.5 | 26.10 | 47.94 | 66.07 |
| 20.0 | 31.53 | 60.44 | 77.44 |

The mean squared displacement of Ga, in Å²:

| Time (ps) | 770 K | 880 K | 990 K |
| --- | --- | --- | --- |
| 0.1 | 0.17 | 0.22 | 0.27 |
| 0.2 | 0.43 | 0.60 | 0.79 |
| 0.3 | 0.67 | 0.98 | 1.34 |
| 0.4 | 0.88 | 1.31 | 1.86 |
| 0.7 | 1.36 | 2.15 | 3.22 |
| 1.2 | 1.92 | 3.24 | 5.22 |
| 1.9 | 2.61 | 4.77 | 7.94 |
| 3.1 | 3.86 | 7.28 | 12.50 |
| 5.0 | 5.68 | 11.65 | 19.82 |
| 7.5 | 8.23 | 17.21 | 28.93 |
| 10.0 | 10.52 | 22.95 | 37.72 |
| 12.5 | 13.07 | 29.51 | 48.63 |
| 15.0 | 15.61 | 35.03 | 61.62 |
| 17.5 | 17.55 | 40.20 | 72.36 |
| 20.0 | 19.94 | 40.91 | 84.58 |

The mean squared displacement of Ag, in Å²:

| Time (ps) | 770 K | 880 K | 990 K |
| --- | --- | --- | --- |
| 0.1 | 0.14 | 0.17 | 0.18 |
| 0.2 | 0.43 | 0.53 | 0.60 |
| 0.3 | 0.76 | 0.95 | 1.10 |
| 0.4 | 1.06 | 1.33 | 1.59 |
| 0.7 | 1.70 | 2.24 | 2.90 |
| 1.2 | 2.50 | 3.39 | 4.70 |
| 1.9 | 3.54 | 4.65 | 6.94 |
| 3.1 | 5.32 | 7.08 | 10.54 |
| 5.0 | 8.03 | 10.87 | 15.82 |
| 7.5 | 11.15 | 15.42 | 22.59 |
| 10.0 | 14.25 | 19.25 | 29.38 |
| 12.5 | 18.03 | 23.75 | 35.64 |
| 15.0 | 21.32 | 26.67 | 42.89 |
| 17.5 | 25.34 | 29.49 | 49.01 |
| 20.0 | 29.40 | 32.91 | 55.92 |

The mean squared displacement of Cs, in Å²:

| Time (ps) | 770 K | 880 K | 990 K |
| --- | --- | --- | --- |
| 0.1 | 0.13 | 0.15 | 0.17 |
| 0.2 | 0.42 | 0.50 | 0.56 |
| 0.3 | 0.75 | 0.90 | 1.03 |
| 0.4 | 1.04 | 1.28 | 1.49 |
| 0.7 | 1.63 | 2.15 | 2.64 |
| 1.2 | 2.25 | 3.30 | 4.27 |
| 1.9 | 3.01 | 4.74 | 6.47 |
| 3.1 | 4.28 | 7.14 | 10.21 |
| 5.0 | 6.28 | 10.82 | 15.99 |
| 7.5 | 8.97 | 15.58 | 23.56 |
| 10.0 | 11.71 | 20.60 | 31.18 |
| 12.5 | 14.55 | 25.59 | 38.79 |
| 15.0 | 17.13 | 30.64 | 47.15 |
| 17.5 | 19.73 | 35.78 | 55.37 |
| 20.0 | 22.31 | 40.75 | 64.00 |

D is a sixth of the slope between a tenth and four tenths of the run, with an error from resampling the atoms. The table has it in 10⁻⁵ cm²/s, which is a tenth of an Å²/ps.

| Element | 770 K | 880 K | 990 K |
| --- | --- | --- | --- |
| Li | 3.53 ± 0.67 | 2.99 ± 0.60 | 5.21 ± 1.34 |
| Na | 2.13 ± 0.18 | 3.22 ± 0.22 | 5.22 ± 0.50 |
| Cl | 2.18 ± 0.12 | 3.25 ± 0.15 | 5.40 ± 0.26 |
| Cu | 2.59 ± 0.61 | 5.04 ± 1.18 | 6.34 ± 0.95 |
| Ga | 1.58 ± 0.19 | 3.47 ± 1.22 | 7.26 ± 2.32 |
| Ag | 2.37 ± 0.49 | 2.42 ± 0.61 | 4.44 ± 0.84 |
| Cs | 1.79 ± 0.16 | 3.34 ± 0.30 | 5.32 ± 0.42 |

### Ionic conductivity

If the ions moved independently with their nominal charges, σ would be Σ N q² D / (V kT), which is 16.02 S/cm when q is in e, D in Å²/ps, V in Å³ and kT in eV. At 770 K that is 16.02 × (8 × 1² × 0.3534 + 64 × 1² × 0.2134 + 160 × 1² × 0.2178 + 8 × 1² × 0.2594 + 8 × 1² × 0.1584 + 8 × 1² × 0.2370 + 64 × 1² × 0.1786)/(11521 × 0.0664) = 1.43 S/cm. Ions that are bound in a complex move together and carry less. So the second value uses the growth of the squared total dipole, Σ q r, between 1 and 3 ps, in the place of 6 t Σ N q² D. Its error is from five blocks.

| T (K) | Independent (S/cm) | Dipole's growth over 6 t V (e²/Å ps) | Together (S/cm) |
| --- | --- | --- | --- |
| 770 | 1.43 ± 0.05 | 5.66e-3 ± 9.38e-4 | 1.37 ± 0.23 |
| 880 | 1.86 ± 0.06 | 6.40e-3 ± 2.12e-3 | 1.35 ± 0.45 |
| 990 | 2.55 ± 0.09 | 8.03e-3 ± 1.58e-3 | 1.51 ± 0.30 |

### Viscosity

The viscosity is V/kT times the integral of a shear stress's correlation with itself. Five independent shear stresses were followed, each in two halves of the run, and the error is the standard error of those ten. The table has the integral in mPa s against its upper limit.

| Limit (ps) | 770 K | 880 K | 990 K |
| --- | --- | --- | --- |
| 0.2 | 0.80 ± 0.05 | 0.71 ± 0.03 | 0.64 ± 0.02 |
| 0.4 | 1.14 ± 0.10 | 0.94 ± 0.06 | 0.84 ± 0.05 |
| 0.6 | 1.38 ± 0.15 | 1.08 ± 0.08 | 0.94 ± 0.06 |
| 0.8 | 1.55 ± 0.20 | 1.17 ± 0.12 | 1.03 ± 0.09 |
| 1.0 | 1.70 ± 0.24 | 1.23 ± 0.15 | 1.10 ± 0.11 |
| 1.2 | 1.81 ± 0.29 | 1.26 ± 0.19 | 1.11 ± 0.13 |
| 1.4 | 1.91 ± 0.32 | 1.27 ± 0.22 | 1.12 ± 0.13 |
| 1.6 | 2.00 ± 0.36 | 1.23 ± 0.23 | 1.17 ± 0.16 |
| 1.8 | 2.10 ± 0.40 | 1.20 ± 0.23 | 1.18 ± 0.18 |
| 2.0 | 2.19 ± 0.46 | 1.22 ± 0.22 | 1.17 ± 0.20 |
| 2.2 | 2.26 ± 0.50 | 1.24 ± 0.21 | 1.19 ± 0.22 |
| 2.4 | 2.36 ± 0.53 | 1.22 ± 0.21 | 1.21 ± 0.23 |
| 2.6 | 2.49 ± 0.57 | 1.22 ± 0.18 | 1.25 ± 0.24 |
| 2.8 | 2.61 ± 0.60 | 1.18 ± 0.17 | 1.27 ± 0.24 |
| 3.0 | 2.73 ± 0.63 | 1.15 ± 0.16 | 1.32 ± 0.24 |
| 3.2 | 2.80 ± 0.66 | 1.10 ± 0.16 | 1.35 ± 0.24 |
| 3.4 | 2.85 ± 0.67 | 1.05 ± 0.17 | 1.38 ± 0.26 |
| 3.6 | 2.92 ± 0.68 | 1.00 ± 0.20 | 1.42 ± 0.28 |
| 3.8 | 3.03 ± 0.69 | 0.95 ± 0.23 | 1.45 ± 0.30 |
| 4.0 | 3.09 ± 0.68 | 0.91 ± 0.25 | 1.50 ± 0.33 |

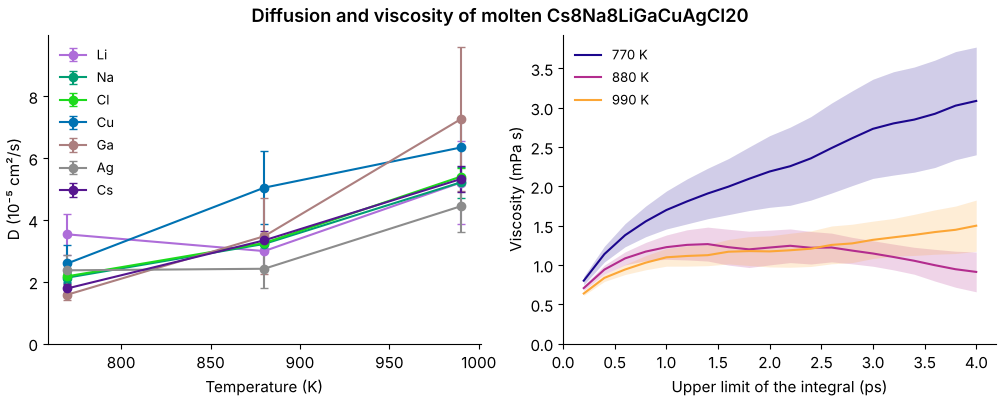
Each element's diffusion coefficient in molten Cs8Na8LiGaCuAgCl20 against temperature (left), and the Green–Kubo integral of its shear stress with its standard error (right). Its noise grows with the limit, so a viscosity is read from the first stretch that rises by under 15%, if there is one, and leaves out any later drift.

Noise grows with the limit, so the value taken is the mean over the first stretch, from 0.6, 1, 1.4 or 2 ps to twice that, in which the integral rises by under 15%. Half that stretch's change is added to its error in quadrature. Failing such a stretch the last is used, and gives only a lower limit if the rise is larger than the error. At 770 K it is over 2.66 ± 0.75 mPa s, from 2 to 4 ps. At 880 K it is 1.23 ± 0.21 mPa s, from 1 to 2 ps. At 990 K it is 1.14 ± 0.16 mPa s, from 1 to 2 ps.

## Ion migration in Cs8Na8LiGaCuAgCl20, polymorph F2

Barriers to a vacancy's hops by the climbing-image nudged elastic band, and its diffusion by molecular dynamics, in a learned interatomic potential that is given the cell's charge. It asks whether any ion moves easily enough to conduct. Only single vacancies are followed. Interstitials, the cost of making a vacancy, its trapping by dopants, grain boundaries and electronic conduction are left out, and the nuclei are classical. Runs with vacancies were made only for Cl, which needn't be the most mobile ion. One hop of Cl was checked in DFT.

Polymorph F2 has several orderings. Only F1-1 was run, and it stands for orderings that have 95% of the weight at 300 K. No run is long enough for the orderings to come to equilibrium, so each keeps the one that it began with unless atoms are seen to move.

### The cell

The hops below are between the numbered atoms of the cell as the potential relaxed it.

Relaxed again in the learned potential, the cell has 40 atoms, with a = 9.221, b = 10.176 and c = 13.198 Å, α = 101.0°, β = 105.9° and γ = 91.2°. Its volume is 29.145 Å³ per atom, 0.6% more than in r²SCAN+rVV10. This is the smallest cell with its shortest edges, and all directions below refer to it.

(This table is printed above, under “Molecular dynamics of Cs8Na8LiGaCuAgCl20, polymorph F2”.)

Hops of up to 6.5 Å don't join the Li sites into any path across the crystal. Longer ones weren't tried.

With no vacancies put in, no diffusion of Li through the framework was resolved in 40 ps at up to 675 K.

Hops of up to 6.5 Å don't join the Ga sites into any path across the crystal. Longer ones weren't tried.

With no vacancies put in, no diffusion of Ga through the framework was resolved in 40 ps at up to 675 K.

Hops of up to 6.5 Å don't join the Cu sites into any path across the crystal. Longer ones weren't tried.

With no vacancies put in, no diffusion of Cu through the framework was resolved in 40 ps at up to 675 K.

Hops of up to 6.5 Å don't join the Ag sites into any path across the crystal. Longer ones weren't tried.

With no vacancies put in, no diffusion of Ag through the framework was resolved in 40 ps at up to 675 K.

### Hops of a Cl vacancy

Taking out one Cl ion leaves a cell of charge +1, by the nominal charges, and that was given to the potential. The box was 2×2×1 cells, with 160 sites and a width of 12.4 Å. All energies are differences at one charge. In P1 the cell's 20 Cl sites are of 20 kinds, with 178 distinct hops of up to 6.5 Å. The shortest, and any others needed to join the sites, were calculated, 48 in all. A longer hop, or a way through another element's sites, can be easier, so the barriers below are upper bounds in that respect.

For each hop both ends were relaxed, and a band of seven images between them was relaxed with its highest image climbing to the saddle, until no nudged force was over 0.03 eV/Å. Each band follows, with the moving ion's fractional coordinates. Energies are measured from the lowest point of all the bands, which is the vacancy's lowest form and can lie between two sites. A band can settle on a ridge or fail to converge, so those that failed, and those within 0.25 eV of the highest crossing, were tried twice more from other starts. The lowest is kept.

Hop 1 takes the ion from the site of atom 27 in cell [1 0 0] to that of atom 11. At the highest image its neighbours are Ga at 2.31, Na at 2.68, Na at 2.95, Cl at 3.37, Cl at 3.39, Cs at 3.74 Å. The tries that converged had saddles at 0.783, 0.789 and 0.781 eV.

| Path (Å) | x | y | z | Energy (eV) |
| --- | --- | --- | --- | --- |
| 0.00 | 1.076 | 0.359 | 0.336 | 0.451 |
| 0.61 | 1.075 | 0.345 | 0.328 | 0.463 |
| 1.21 | 1.077 | 0.307 | 0.314 | 0.567 |
| 1.81 | 1.074 | 0.260 | 0.289 | 0.718 |
| 2.42 | 1.065 | 0.214 | 0.255 | 0.781 |
| 3.03 | 1.036 | 0.178 | 0.219 | 0.745 |
| 3.63 | 1.000 | 0.150 | 0.186 | 0.662 |
| 4.24 | 0.972 | 0.129 | 0.161 | 0.602 |
| 4.85 | 0.965 | 0.114 | 0.153 | 0.601 |

Hop 2 takes the ion from the site of atom 27 in cell [0 0 0] to that of atom 26. At the highest image its neighbours are Ga at 2.34, Na at 2.64, Cl at 3.45, Cs at 3.52, Cl at 3.54, Ag at 3.96 Å.

| Path (Å) | x | y | z | Energy (eV) |
| --- | --- | --- | --- | --- |
| 0.00 | 0.089 | 0.354 | 0.349 | 0.688 |
| 0.56 | 0.098 | 0.354 | 0.340 | 0.699 |
| 1.13 | 0.126 | 0.356 | 0.320 | 0.772 |
| 1.71 | 0.156 | 0.361 | 0.292 | 0.909 |
| 2.30 | 0.185 | 0.362 | 0.259 | 0.985 |
| 2.91 | 0.212 | 0.359 | 0.225 | 0.919 |
| 3.53 | 0.235 | 0.352 | 0.191 | 0.766 |
| 4.15 | 0.254 | 0.339 | 0.162 | 0.637 |
| 4.77 | 0.272 | 0.329 | 0.145 | 0.599 |

Hop 3 takes the ion from the site of atom 23 in cell [0 0 0] to that of atom 17. At the highest image its neighbours are Li at 2.32, Na at 2.58, Cs at 3.38, Na at 3.45, Cl at 3.50, Cl at 3.58 Å. The tries that converged had saddles at 0.346, 0.346 and 0.346 eV.

| Path (Å) | x | y | z | Energy (eV) |
| --- | --- | --- | --- | --- |
| 0.00 | 0.277 | 0.675 | 0.885 | 0.025 |
| 0.74 | 0.271 | 0.687 | 0.885 | 0.000 |
| 1.47 | 0.253 | 0.718 | 0.880 | 0.049 |
| 2.20 | 0.218 | 0.765 | 0.864 | 0.245 |
| 2.93 | 0.182 | 0.815 | 0.846 | 0.346 |
| 3.53 | 0.154 | 0.858 | 0.837 | 0.288 |
| 4.13 | 0.129 | 0.895 | 0.834 | 0.220 |
| 4.72 | 0.109 | 0.912 | 0.834 | 0.187 |
| 5.30 | 0.091 | 0.924 | 0.834 | 0.170 |

Hop 4 takes the ion from the site of atom 29 in cell [0 0 1] to that of atom 23. At the highest image its neighbours are Cu at 2.37, Na at 2.64, Cs at 3.40, Cs at 3.47, Cl at 3.63, Cl at 3.69 Å. The tries that converged had saddles at 0.325, 0.321 and 0.327 eV.

| Path (Å) | x | y | z | Energy (eV) |
| --- | --- | --- | --- | --- |
| 0.00 | 0.563 | 0.493 | 1.002 | 0.172 |
| 0.52 | 0.549 | 0.500 | 0.993 | 0.200 |
| 1.05 | 0.515 | 0.514 | 0.978 | 0.285 |
| 1.57 | 0.478 | 0.531 | 0.959 | 0.321 |
| 2.21 | 0.433 | 0.557 | 0.931 | 0.286 |
| 2.85 | 0.395 | 0.586 | 0.909 | 0.202 |
| 3.48 | 0.360 | 0.615 | 0.894 | 0.100 |
| 4.10 | 0.321 | 0.632 | 0.891 | 0.026 |
| 4.72 | 0.305 | 0.641 | 0.893 | 0.004 |

Hop 5 takes the ion from the site of atom 28 in cell [1 0 1] to that of atom 22. At the highest image its neighbours are Ag at 2.54, Na at 2.70, Na at 2.71, Cl at 3.45, Cl at 3.62, Cu at 3.74 Å. The tries that converged had saddles at 0.349, 0.345 and 0.345 eV.

| Path (Å) | x | y | z | Energy (eV) |
| --- | --- | --- | --- | --- |
| 0.00 | 1.034 | 0.672 | 1.055 | 0.072 |
| 0.52 | 1.029 | 0.656 | 1.046 | 0.093 |
| 1.04 | 1.023 | 0.627 | 1.027 | 0.173 |
| 1.56 | 1.018 | 0.589 | 1.001 | 0.287 |
| 2.08 | 1.015 | 0.549 | 0.974 | 0.345 |
| 2.61 | 1.010 | 0.508 | 0.946 | 0.302 |
| 3.14 | 1.000 | 0.473 | 0.920 | 0.221 |
| 3.66 | 0.989 | 0.449 | 0.898 | 0.176 |
| 4.18 | 0.967 | 0.431 | 0.879 | 0.176 |

Hop 6 takes the ion from the site of atom 26 in cell [1 0 0] to that of atom 11. At the highest image its neighbours are Ga at 2.28, Cs at 3.19, Na at 3.24, Cl at 3.38, Cs at 3.66, Cl at 3.89 Å. The tries that converged had saddles at 0.942, 0.938 and 0.942 eV.

| Path (Å) | x | y | z | Energy (eV) |
| --- | --- | --- | --- | --- |
| 0.00 | 1.284 | 0.337 | 0.148 | 0.456 |
| 0.65 | 1.257 | 0.323 | 0.141 | 0.476 |
| 1.30 | 1.222 | 0.290 | 0.133 | 0.586 |
| 1.94 | 1.181 | 0.249 | 0.127 | 0.739 |
| 2.59 | 1.133 | 0.208 | 0.124 | 0.876 |
| 3.24 | 1.081 | 0.167 | 0.126 | 0.938 |
| 3.97 | 1.026 | 0.128 | 0.132 | 0.858 |
| 4.70 | 0.979 | 0.097 | 0.141 | 0.719 |
| 5.44 | 0.955 | 0.081 | 0.145 | 0.687 |

Hop 7 takes the ion from the site of atom 17 in cell [0 −1 0] to that of atom 10. At the highest image its neighbours are Li at 2.26, Cs at 3.21, Cs at 3.27, Cl at 3.57, Cl at 3.65, Na at 3.72 Å. The tries that converged had saddles at 0.420, 0.423 and 0.425 eV.

| Path (Å) | x | y | z | Energy (eV) |
| --- | --- | --- | --- | --- |
| 0.00 | 0.078 | -0.036 | 0.836 | 0.117 |
| 0.87 | 0.100 | -0.040 | 0.836 | 0.172 |
| 1.72 | 0.135 | -0.045 | 0.840 | 0.252 |
| 2.57 | 0.190 | -0.045 | 0.846 | 0.352 |
| 3.40 | 0.272 | -0.026 | 0.866 | 0.420 |
| 4.09 | 0.343 | -0.012 | 0.884 | 0.320 |
| 4.76 | 0.410 | -0.002 | 0.905 | 0.136 |
| 5.43 | 0.454 | 0.004 | 0.922 | 0.044 |
| 6.10 | 0.476 | 0.009 | 0.931 | 0.031 |

Hop 8 takes the ion from the site of atom 27 in cell [0 0 0] to that of atom 20. At the highest image its neighbours are Na at 2.55, Ga at 3.27, Cs at 3.30, Cs at 3.32, Cl at 3.59, Na at 3.88 Å. The tries that converged had saddles at 0.883, 0.882 and 0.885 eV.

| Path (Å) | x | y | z | Energy (eV) |
| --- | --- | --- | --- | --- |
| 0.00 | 0.126 | 0.376 | 0.364 | 0.457 |
| 0.55 | 0.151 | 0.381 | 0.368 | 0.463 |
| 1.10 | 0.186 | 0.394 | 0.371 | 0.513 |
| 1.67 | 0.230 | 0.413 | 0.376 | 0.606 |
| 2.26 | 0.284 | 0.437 | 0.386 | 0.769 |
| 2.84 | 0.339 | 0.459 | 0.407 | 0.882 |
| 3.50 | 0.398 | 0.480 | 0.433 | 0.768 |
| 4.16 | 0.446 | 0.496 | 0.454 | 0.623 |
| 4.83 | 0.465 | 0.501 | 0.463 | 0.600 |

Hop 9 takes the ion from the site of atom 29 in cell [0 0 1] to that of atom 24. At the highest image its neighbours are Cu at 2.10, Ag at 2.87, Cs at 3.32, Cs at 3.44, Cl at 3.71, Cl at 3.89 Å. The tries that converged had saddles at 0.339, 0.339 and 0.335 eV.

| Path (Å) | x | y | z | Energy (eV) |
| --- | --- | --- | --- | --- |
| 0.00 | 0.580 | 0.437 | 1.017 | 0.293 |
| 0.55 | 0.588 | 0.420 | 0.992 | 0.305 |
| 1.09 | 0.592 | 0.402 | 0.962 | 0.322 |
| 1.64 | 0.592 | 0.388 | 0.930 | 0.332 |
| 2.18 | 0.587 | 0.374 | 0.896 | 0.335 |
| 2.86 | 0.568 | 0.354 | 0.846 | 0.295 |
| 3.54 | 0.548 | 0.334 | 0.799 | 0.174 |
| 4.21 | 0.531 | 0.312 | 0.763 | 0.059 |
| 4.88 | 0.522 | 0.295 | 0.738 | 0.006 |

Hop 10 takes the ion from the site of atom 21 in cell [−1 0 0] to that of atom 17. At the highest image its neighbours are Na at 2.57, Na at 2.60, Na at 2.83, Cl at 3.49, Cl at 3.54, Cs at 3.60 Å. The tries that converged had saddles at 0.369, 0.369 and 0.369 eV.

| Path (Å) | x | y | z | Energy (eV) |
| --- | --- | --- | --- | --- |
| 0.00 | -0.092 | 0.652 | 0.623 | 0.025 |
| 0.83 | -0.080 | 0.682 | 0.649 | 0.084 |
| 1.67 | -0.068 | 0.742 | 0.688 | 0.287 |
| 2.50 | -0.063 | 0.808 | 0.729 | 0.369 |
| 3.16 | -0.047 | 0.849 | 0.761 | 0.358 |
| 3.83 | -0.004 | 0.882 | 0.789 | 0.303 |
| 4.49 | 0.036 | 0.899 | 0.805 | 0.224 |
| 5.15 | 0.050 | 0.906 | 0.810 | 0.100 |
| 5.80 | 0.057 | 0.920 | 0.820 | 0.081 |

Hop 11 takes the ion from the site of atom 14 in cell [0 0 0] to that of atom 12. At the highest image its neighbours are Na at 2.52, Cs at 3.25, Cs at 3.28, Cl at 4.05, Na at 4.11, Cl at 4.29 Å. The tries that converged had saddles at 0.720, 0.704 and 0.710 eV.

| Path (Å) | x | y | z | Energy (eV) |
| --- | --- | --- | --- | --- |
| 0.00 | 0.495 | 0.745 | 0.234 | 0.311 |
| 0.69 | 0.499 | 0.746 | 0.232 | 0.328 |
| 1.36 | 0.543 | 0.764 | 0.250 | 0.446 |
| 2.03 | 0.608 | 0.781 | 0.268 | 0.613 |
| 2.68 | 0.678 | 0.795 | 0.288 | 0.704 |
| 3.32 | 0.744 | 0.810 | 0.307 | 0.628 |
| 3.97 | 0.804 | 0.830 | 0.326 | 0.474 |
| 4.64 | 0.843 | 0.841 | 0.347 | 0.403 |
| 5.31 | 0.856 | 0.843 | 0.356 | 0.399 |

Hop 12 takes the ion from the site of atom 21 in cell [0 0 0] to that of atom 20. At the highest image its neighbours are Na at 2.57, Cs at 3.26, Cs at 3.28, Na at 3.79, Cl at 3.93, Cl at 4.08 Å. The tries that converged had saddles at 0.604, 0.605 and 0.607 eV.

| Path (Å) | x | y | z | Energy (eV) |
| --- | --- | --- | --- | --- |
| 0.00 | 0.860 | 0.628 | 0.586 | 0.457 |
| 0.67 | 0.834 | 0.625 | 0.572 | 0.467 |
| 1.33 | 0.775 | 0.613 | 0.550 | 0.551 |
| 1.98 | 0.712 | 0.589 | 0.531 | 0.604 |
| 2.54 | 0.657 | 0.567 | 0.515 | 0.523 |
| 3.09 | 0.604 | 0.545 | 0.501 | 0.320 |
| 3.64 | 0.550 | 0.528 | 0.489 | 0.129 |
| 4.20 | 0.513 | 0.522 | 0.481 | 0.079 |
| 4.77 | 0.513 | 0.522 | 0.482 | 0.084 |

Hop 13 takes the ion from the site of atom 23 in cell [0 −1 0] to that of atom 10. At the highest image its neighbours are Li at 2.16, Cs at 3.23, Cs at 3.24, Cl at 3.48, Cl at 3.58, Na at 3.75 Å. The tries that converged had saddles at 0.611, 0.610 and 0.610 eV.

| Path (Å) | x | y | z | Energy (eV) |
| --- | --- | --- | --- | --- |
| 0.00 | 0.292 | -0.322 | 0.892 | 0.114 |
| 0.82 | 0.309 | -0.299 | 0.899 | 0.145 |
| 1.62 | 0.340 | -0.269 | 0.909 | 0.251 |
| 2.41 | 0.382 | -0.219 | 0.922 | 0.441 |
| 3.19 | 0.421 | -0.158 | 0.924 | 0.610 |
| 3.89 | 0.449 | -0.098 | 0.924 | 0.471 |
| 4.58 | 0.469 | -0.044 | 0.927 | 0.279 |
| 5.27 | 0.485 | -0.009 | 0.934 | 0.190 |
| 5.96 | 0.494 | 0.009 | 0.938 | 0.172 |

Hop 14 takes the ion from the site of atom 25 in cell [0 0 0] to that of atom 22. At the highest image its neighbours are Cu at 2.34, Ag at 2.55, Na at 2.64, Cs at 3.33, Cl at 3.46, Cl at 3.56 Å. The tries that converged had saddles at 0.236, 0.237 and 0.239 eV.

| Path (Å) | x | y | z | Energy (eV) |
| --- | --- | --- | --- | --- |
| 0.00 | 0.689 | 0.655 | 0.817 | 0.066 |
| 0.66 | 0.702 | 0.625 | 0.814 | 0.073 |
| 1.32 | 0.724 | 0.598 | 0.824 | 0.124 |
| 1.98 | 0.752 | 0.567 | 0.840 | 0.150 |
| 2.64 | 0.783 | 0.533 | 0.839 | 0.201 |
| 3.29 | 0.817 | 0.495 | 0.839 | 0.236 |
| 4.19 | 0.867 | 0.446 | 0.844 | 0.172 |
| 5.09 | 0.906 | 0.415 | 0.851 | 0.128 |
| 5.98 | 0.921 | 0.414 | 0.850 | 0.201 |

Hop 15 takes the ion from the site of atom 17 in cell [0 0 0] to that of atom 16. At the highest image its neighbours are Li at 2.33, Na at 2.65, Na at 3.36, Cs at 3.39, Cl at 3.51, Cl at 3.56 Å. The tries that converged had saddles at 0.718, 0.710 and 0.710 eV.

| Path (Å) | x | y | z | Energy (eV) |
| --- | --- | --- | --- | --- |
| 0.00 | 0.074 | 0.937 | 0.823 | 0.485 |
| 0.72 | 0.101 | 0.928 | 0.812 | 0.526 |
| 1.43 | 0.134 | 0.917 | 0.794 | 0.634 |
| 2.16 | 0.174 | 0.909 | 0.765 | 0.710 |
| 2.82 | 0.212 | 0.907 | 0.735 | 0.592 |
| 3.49 | 0.248 | 0.894 | 0.704 | 0.356 |
| 4.17 | 0.273 | 0.866 | 0.674 | 0.188 |
| 4.84 | 0.292 | 0.838 | 0.648 | 0.068 |
| 5.52 | 0.308 | 0.819 | 0.631 | 0.025 |

Hop 16 takes the ion from the site of atom 15 in cell [0 0 0] to that of atom 13. At the highest image its neighbours are Na at 2.52, Na at 2.57, Cs at 3.51, Cs at 3.52, Cl at 3.83, Na at 3.85 Å. The tries that converged had saddles at 0.454, 0.452 and 0.455 eV.

| Path (Å) | x | y | z | Energy (eV) |
| --- | --- | --- | --- | --- |
| 0.00 | 0.602 | 0.165 | 0.322 | 0.389 |
| 0.55 | 0.575 | 0.156 | 0.327 | 0.392 |
| 1.10 | 0.545 | 0.141 | 0.339 | 0.430 |
| 1.63 | 0.511 | 0.126 | 0.355 | 0.452 |
| 2.07 | 0.484 | 0.114 | 0.370 | 0.416 |
| 2.52 | 0.454 | 0.102 | 0.385 | 0.341 |
| 2.96 | 0.420 | 0.083 | 0.386 | 0.299 |
| 3.42 | 0.387 | 0.063 | 0.382 | 0.275 |
| 3.89 | 0.365 | 0.052 | 0.381 | 0.276 |

Hop 17 takes the ion from the site of atom 23 in cell [1 0 0] to that of atom 22. At the highest image its neighbours are Na at 2.58, Na at 2.64, Cs at 3.25, Cs at 3.31, Cl at 3.60, Cl at 3.93 Å. The tries that converged had saddles at 0.240, 0.242 and 0.242 eV.

| Path (Å) | x | y | z | Energy (eV) |
| --- | --- | --- | --- | --- |
| 0.00 | 1.267 | 0.623 | 0.866 | 0.071 |
| 0.51 | 1.248 | 0.607 | 0.861 | 0.093 |
| 1.01 | 1.221 | 0.575 | 0.857 | 0.183 |
| 1.49 | 1.191 | 0.544 | 0.853 | 0.234 |
| 1.97 | 1.157 | 0.517 | 0.848 | 0.240 |
| 2.52 | 1.119 | 0.490 | 0.845 | 0.214 |
| 3.06 | 1.084 | 0.467 | 0.849 | 0.196 |
| 3.59 | 1.050 | 0.449 | 0.860 | 0.185 |
| 4.12 | 1.017 | 0.431 | 0.863 | 0.171 |

Hop 18 takes the ion from the site of atom 18 in cell [0 0 0] to that of atom 13. At the highest image its neighbours are Na at 2.64, Na at 2.67, Na at 3.40, Na at 3.43, Cs at 3.48, Cl at 3.63 Å. The tries that converged had saddles at 0.514, 0.514 and 0.515 eV.

| Path (Å) | x | y | z | Energy (eV) |
| --- | --- | --- | --- | --- |
| 0.00 | 0.115 | 0.150 | 0.580 | 0.382 |
| 0.51 | 0.122 | 0.147 | 0.572 | 0.392 |
| 1.03 | 0.143 | 0.144 | 0.552 | 0.452 |
| 1.56 | 0.170 | 0.146 | 0.529 | 0.514 |
| 2.26 | 0.208 | 0.143 | 0.498 | 0.475 |
| 2.96 | 0.235 | 0.121 | 0.468 | 0.446 |
| 3.64 | 0.254 | 0.087 | 0.436 | 0.410 |
| 4.32 | 0.272 | 0.063 | 0.408 | 0.360 |
| 4.98 | 0.292 | 0.049 | 0.393 | 0.352 |

Hop 19 takes the ion from the site of atom 28 in cell [0 0 1] to that of atom 23. At the highest image its neighbours are Na at 2.53, Na at 2.59, Cs at 3.27, Cl at 3.50, Cl at 3.70, Cl at 3.79 Å. The tries that converged had saddles at 0.658, 0.665 and 0.659 eV.

| Path (Å) | x | y | z | Energy (eV) |
| --- | --- | --- | --- | --- |
| 0.00 | 0.050 | 0.712 | 1.066 | 0.173 |
| 0.72 | 0.066 | 0.700 | 1.059 | 0.195 |
| 1.44 | 0.090 | 0.686 | 1.043 | 0.290 |
| 2.16 | 0.130 | 0.679 | 1.017 | 0.528 |
| 2.88 | 0.176 | 0.678 | 0.987 | 0.658 |
| 3.57 | 0.217 | 0.678 | 0.956 | 0.543 |
| 4.27 | 0.253 | 0.677 | 0.925 | 0.292 |
| 4.99 | 0.277 | 0.672 | 0.904 | 0.181 |
| 5.71 | 0.287 | 0.666 | 0.894 | 0.177 |

Hop 20 takes the ion from the site of atom 29 in cell [0 0 0] to that of atom 14. At the highest image its neighbours are Na at 2.62, Cs at 3.22, Cs at 3.28, Cl at 3.63, Cl at 3.73, Ag at 3.81 Å. The tries that converged had saddles at 0.669, 0.669 and 0.669 eV.

| Path (Å) | x | y | z | Energy (eV) |
| --- | --- | --- | --- | --- |
| 0.00 | 0.583 | 0.483 | 0.035 | 0.400 |
| 0.74 | 0.583 | 0.493 | 0.027 | 0.432 |
| 1.48 | 0.575 | 0.506 | 0.056 | 0.462 |
| 2.20 | 0.564 | 0.535 | 0.087 | 0.580 |
| 2.91 | 0.532 | 0.562 | 0.111 | 0.669 |
| 3.59 | 0.507 | 0.606 | 0.142 | 0.571 |
| 4.28 | 0.484 | 0.652 | 0.174 | 0.305 |
| 4.98 | 0.473 | 0.697 | 0.204 | 0.068 |
| 5.67 | 0.471 | 0.721 | 0.223 | 0.004 |

Hop 21 takes the ion from the site of atom 14 in cell [0 −1 0] to that of atom 13. At the highest image its neighbours are Na at 2.52, Cs at 3.22, Cs at 3.23, Na at 3.86, Cl at 3.93, Cl at 4.00 Å. The tries that converged had saddles at 0.893, 0.892 and 0.890 eV.

| Path (Å) | x | y | z | Energy (eV) |
| --- | --- | --- | --- | --- |
| 0.00 | 0.465 | -0.252 | 0.236 | 0.387 |
| 0.78 | 0.459 | -0.247 | 0.234 | 0.400 |
| 1.56 | 0.450 | -0.219 | 0.245 | 0.518 |
| 2.34 | 0.435 | -0.168 | 0.269 | 0.751 |
| 3.12 | 0.406 | -0.110 | 0.296 | 0.890 |
| 3.83 | 0.382 | -0.057 | 0.321 | 0.758 |
| 4.53 | 0.361 | -0.013 | 0.349 | 0.512 |
| 5.21 | 0.341 | 0.015 | 0.367 | 0.407 |
| 5.87 | 0.332 | 0.020 | 0.372 | 0.400 |

Hop 22 takes the ion from the site of atom 18 in cell [1 1 0] to that of atom 12. At the highest image its neighbours are Na at 2.53, Na at 2.58, Na at 3.11, Cl at 3.57, Cs at 3.63, Na at 3.75 Å. The tries that converged had saddles at 0.657, 0.661 and 0.661 eV.

| Path (Å) | x | y | z | Energy (eV) |
| --- | --- | --- | --- | --- |
| 0.00 | 1.085 | 1.142 | 0.586 | 0.310 |
| 0.60 | 1.077 | 1.133 | 0.577 | 0.331 |
| 1.20 | 1.051 | 1.104 | 0.553 | 0.424 |
| 1.81 | 1.013 | 1.071 | 0.526 | 0.579 |
| 2.43 | 0.971 | 1.034 | 0.497 | 0.657 |
| 3.13 | 0.948 | 0.978 | 0.461 | 0.611 |
| 3.84 | 0.926 | 0.925 | 0.427 | 0.481 |
| 4.57 | 0.903 | 0.885 | 0.399 | 0.370 |
| 5.31 | 0.892 | 0.864 | 0.383 | 0.349 |

Hop 23 takes the ion from the site of atom 28 in cell [0 0 0] to that of atom 14. At the highest image its neighbours are Na at 2.50, Cs at 3.14, Cs at 3.19, Cl at 3.84, Cl at 3.88, Ag at 4.10 Å. The tries that converged had saddles at 0.817, 0.817 and 0.819 eV.

| Path (Å) | x | y | z | Energy (eV) |
| --- | --- | --- | --- | --- |
| 0.00 | 0.053 | 0.704 | 0.090 | 0.398 |
| 0.57 | 0.077 | 0.702 | 0.101 | 0.419 |
| 1.14 | 0.122 | 0.705 | 0.119 | 0.564 |
| 1.71 | 0.176 | 0.714 | 0.138 | 0.743 |
| 2.27 | 0.235 | 0.719 | 0.157 | 0.817 |
| 2.98 | 0.311 | 0.724 | 0.180 | 0.666 |
| 3.68 | 0.382 | 0.729 | 0.201 | 0.350 |
| 4.40 | 0.438 | 0.730 | 0.219 | 0.182 |
| 5.13 | 0.454 | 0.734 | 0.227 | 0.180 |

Hop 24 takes the ion from the site of atom 19 in cell [0 0 0] to that of atom 16. At the highest image its neighbours are Na at 2.57, Na at 2.59, Li at 3.64, Na at 3.67, Cs at 3.70, Cl at 3.82 Å. The tries that converged had saddles at 0.748, 0.749 and 0.749 eV.

| Path (Å) | x | y | z | Energy (eV) |
| --- | --- | --- | --- | --- |
| 0.00 | 0.642 | 0.966 | 0.598 | 0.484 |
| 0.49 | 0.619 | 0.957 | 0.596 | 0.492 |
| 0.99 | 0.586 | 0.938 | 0.592 | 0.532 |
| 1.48 | 0.547 | 0.917 | 0.589 | 0.593 |
| 1.99 | 0.508 | 0.897 | 0.597 | 0.684 |
| 2.50 | 0.476 | 0.883 | 0.614 | 0.748 |
| 3.17 | 0.434 | 0.866 | 0.636 | 0.669 |
| 3.85 | 0.389 | 0.843 | 0.643 | 0.541 |
| 4.52 | 0.357 | 0.827 | 0.636 | 0.521 |

Hop 25 takes the ion from the site of atom 25 in cell [0 0 0] to that of atom 21. At the highest image its neighbours are Na at 2.52, Na at 2.53, Cs at 3.34, Cu at 3.42, Cl at 3.56, Cl at 3.67 Å. The tries that converged had saddles at 0.520, 0.519 and 0.520 eV.

| Path (Å) | x | y | z | Energy (eV) |
| --- | --- | --- | --- | --- |
| 0.00 | 0.694 | 0.680 | 0.813 | 0.083 |
| 0.73 | 0.694 | 0.672 | 0.803 | 0.088 |
| 1.47 | 0.713 | 0.643 | 0.772 | 0.180 |
| 2.20 | 0.744 | 0.623 | 0.741 | 0.352 |
| 2.94 | 0.781 | 0.637 | 0.712 | 0.519 |
| 3.83 | 0.834 | 0.650 | 0.674 | 0.348 |
| 4.73 | 0.875 | 0.647 | 0.639 | 0.156 |
| 5.64 | 0.885 | 0.639 | 0.621 | 0.127 |
| 6.57 | 0.887 | 0.641 | 0.621 | 0.200 |

Hop 26 takes the ion from the site of atom 24 in cell [0 0 0] to that of atom 18. At the highest image its neighbours are Na at 2.50, Cs at 3.16, Cs at 3.22, Cl at 3.85, Na at 4.15, Na at 4.22 Å. The tries that converged had saddles at 0.728, 0.725 and 0.730 eV.

| Path (Å) | x | y | z | Energy (eV) |
| --- | --- | --- | --- | --- |
| 0.00 | 0.501 | 0.291 | 0.728 | 0.352 |
| 0.78 | 0.486 | 0.284 | 0.723 | 0.394 |
| 1.56 | 0.455 | 0.263 | 0.700 | 0.425 |
| 2.34 | 0.388 | 0.246 | 0.669 | 0.580 |
| 3.12 | 0.306 | 0.224 | 0.645 | 0.725 |
| 3.68 | 0.249 | 0.207 | 0.629 | 0.662 |
| 4.25 | 0.193 | 0.188 | 0.612 | 0.483 |
| 4.84 | 0.144 | 0.169 | 0.600 | 0.325 |
| 5.44 | 0.116 | 0.159 | 0.595 | 0.293 |

Hop 27 takes the ion from the site of atom 25 in cell [0 0 0] to that of atom 23. At the highest image its neighbours are Cu at 2.36, Li at 2.38, Cs at 3.36, Cl at 3.45, Cs at 3.55, Cl at 3.60 Å. The tries that converged had saddles at 0.420, 0.445 and 0.420 eV.

| Path (Å) | x | y | z | Energy (eV) |
| --- | --- | --- | --- | --- |
| 0.00 | 0.668 | 0.694 | 0.822 | 0.172 |
| 0.79 | 0.627 | 0.686 | 0.816 | 0.198 |
| 1.59 | 0.562 | 0.679 | 0.813 | 0.220 |
| 2.40 | 0.509 | 0.664 | 0.823 | 0.326 |
| 3.20 | 0.455 | 0.651 | 0.849 | 0.420 |
| 4.17 | 0.396 | 0.637 | 0.869 | 0.309 |
| 5.11 | 0.370 | 0.637 | 0.872 | 0.295 |
| 6.06 | 0.319 | 0.633 | 0.872 | 0.228 |
| 7.03 | 0.295 | 0.642 | 0.878 | 0.201 |

Hop 28 takes the ion from the site of atom 13 in cell [1 0 0] to that of atom 11. At the highest image its neighbours are Na at 2.62, Na at 2.65, Cs at 3.24, Ga at 3.26, Cl at 3.45, Cl at 3.83 Å. The tries that converged had saddles at 0.770, 0.769 and 0.766 eV.

| Path (Å) | x | y | z | Energy (eV) |
| --- | --- | --- | --- | --- |
| 0.00 | 1.285 | 0.046 | 0.372 | 0.457 |
| 0.71 | 1.258 | 0.050 | 0.357 | 0.503 |
| 1.43 | 1.217 | 0.055 | 0.323 | 0.681 |
| 2.13 | 1.175 | 0.070 | 0.288 | 0.766 |
| 2.79 | 1.135 | 0.090 | 0.256 | 0.649 |
| 3.44 | 1.091 | 0.090 | 0.225 | 0.523 |
| 4.10 | 1.043 | 0.083 | 0.193 | 0.431 |
| 4.76 | 1.000 | 0.082 | 0.164 | 0.379 |
| 5.44 | 0.982 | 0.086 | 0.154 | 0.382 |

Hop 29 takes the ion from the site of atom 24 in cell [0 1 0] to that of atom 19. At the highest image its neighbours are Na at 2.52, Cs at 3.21, Cs at 3.26, Na at 3.86, Cl at 3.97, Cl at 3.99 Å. The tries that converged had saddles at 0.828, 0.828 and 0.826 eV.

| Path (Å) | x | y | z | Energy (eV) |
| --- | --- | --- | --- | --- |
| 0.00 | 0.523 | 1.283 | 0.728 | 0.522 |
| 0.79 | 0.518 | 1.275 | 0.724 | 0.564 |
| 1.58 | 0.514 | 1.245 | 0.702 | 0.586 |
| 2.37 | 0.533 | 1.195 | 0.680 | 0.704 |
| 3.17 | 0.568 | 1.137 | 0.656 | 0.826 |
| 3.83 | 0.595 | 1.091 | 0.632 | 0.718 |
| 4.50 | 0.620 | 1.043 | 0.615 | 0.482 |
| 5.17 | 0.645 | 1.004 | 0.605 | 0.322 |
| 5.84 | 0.658 | 0.990 | 0.601 | 0.297 |

Hop 30 takes the ion from the site of atom 19 in cell [0 −1 0] to that of atom 13. At the highest image its neighbours are Na at 2.55, Na at 2.58, Na at 3.42, Cs at 3.58, Na at 3.60, Cl at 3.72 Å. The tries that converged had saddles at 0.778, 0.784 and 0.786 eV.

| Path (Å) | x | y | z | Energy (eV) |
| --- | --- | --- | --- | --- |
| 0.00 | 0.662 | -0.022 | 0.593 | 0.383 |
| 0.63 | 0.633 | -0.018 | 0.580 | 0.408 |
| 1.24 | 0.594 | -0.016 | 0.557 | 0.510 |
| 1.84 | 0.550 | -0.005 | 0.529 | 0.671 |
| 2.45 | 0.511 | 0.021 | 0.503 | 0.778 |
| 3.11 | 0.466 | 0.044 | 0.474 | 0.705 |
| 3.78 | 0.419 | 0.045 | 0.444 | 0.621 |
| 4.44 | 0.378 | 0.041 | 0.415 | 0.550 |
| 5.09 | 0.343 | 0.038 | 0.393 | 0.520 |

Hop 31 takes the ion from the site of atom 27 in cell [0 0 0] to that of atom 13. At the highest image its neighbours are Na at 2.57, Na at 2.67, Ga at 3.13, Na at 3.14, Cl at 3.48, Cl at 3.59 Å. The tries that converged had saddles at 0.861, 0.860 and 0.862 eV.

| Path (Å) | x | y | z | Energy (eV) |
| --- | --- | --- | --- | --- |
| 0.00 | 0.085 | 0.361 | 0.355 | 0.387 |
| 0.72 | 0.108 | 0.343 | 0.356 | 0.416 |
| 1.44 | 0.136 | 0.315 | 0.358 | 0.505 |
| 2.15 | 0.166 | 0.277 | 0.358 | 0.620 |
| 2.84 | 0.195 | 0.234 | 0.358 | 0.751 |
| 3.52 | 0.228 | 0.193 | 0.374 | 0.860 |
| 4.36 | 0.261 | 0.134 | 0.379 | 0.748 |
| 5.18 | 0.287 | 0.079 | 0.376 | 0.625 |
| 5.99 | 0.301 | 0.053 | 0.376 | 0.600 |

Hop 32 takes the ion from the site of atom 24 in cell [0 0 0] to that of atom 22. At the highest image its neighbours are Cu at 2.43, Ag at 2.63, Cs at 3.26, Cs at 3.36, Cl at 3.59, Cl at 3.70 Å. The tries that converged had saddles at 0.459, 0.459 and 0.460 eV.

| Path (Å) | x | y | z | Energy (eV) |
| --- | --- | --- | --- | --- |
| 0.00 | 0.525 | 0.294 | 0.747 | 0.070 |
| 0.75 | 0.550 | 0.311 | 0.758 | 0.124 |
| 1.50 | 0.602 | 0.332 | 0.785 | 0.290 |
| 2.24 | 0.672 | 0.351 | 0.812 | 0.410 |
| 2.99 | 0.738 | 0.370 | 0.822 | 0.459 |
| 3.64 | 0.794 | 0.387 | 0.829 | 0.429 |
| 4.30 | 0.853 | 0.400 | 0.837 | 0.372 |
| 4.98 | 0.904 | 0.395 | 0.843 | 0.302 |
| 5.67 | 0.937 | 0.401 | 0.852 | 0.292 |

Hop 33 takes the ion from the site of atom 16 in cell [0 −1 0] to that of atom 10. At the highest image its neighbours are Li at 2.18, Cs at 3.25, Cs at 3.32, Cs at 3.61, Na at 3.63, Cl at 3.71 Å. The tries that converged had saddles at 0.530, 0.530 and 0.530 eV.

| Path (Å) | x | y | z | Energy (eV) |
| --- | --- | --- | --- | --- |
| 0.00 | 0.312 | -0.173 | 0.633 | 0.114 |
| 0.73 | 0.333 | -0.159 | 0.652 | 0.125 |
| 1.45 | 0.369 | -0.123 | 0.694 | 0.203 |
| 2.17 | 0.398 | -0.082 | 0.734 | 0.288 |
| 2.89 | 0.422 | -0.054 | 0.764 | 0.367 |
| 3.62 | 0.444 | -0.031 | 0.807 | 0.457 |
| 4.36 | 0.465 | -0.019 | 0.860 | 0.530 |
| 5.05 | 0.477 | -0.006 | 0.905 | 0.495 |
| 5.73 | 0.488 | 0.003 | 0.931 | 0.484 |

Hop 34 takes the ion from the site of atom 19 in cell [0 0 0] to that of atom 12. At the highest image its neighbours are Na at 2.55, Na at 2.63, Na at 3.06, Cl at 3.51, Na at 3.57, Cs at 3.64 Å. The tries that converged had saddles at 0.826, 0.826 and 0.828 eV.

| Path (Å) | x | y | z | Energy (eV) |
| --- | --- | --- | --- | --- |
| 0.00 | 0.686 | 0.979 | 0.595 | 0.311 |
| 0.70 | 0.698 | 0.970 | 0.584 | 0.346 |
| 1.41 | 0.719 | 0.951 | 0.561 | 0.466 |
| 2.12 | 0.739 | 0.918 | 0.527 | 0.662 |
| 2.84 | 0.761 | 0.878 | 0.490 | 0.792 |
| 3.56 | 0.794 | 0.852 | 0.455 | 0.826 |
| 4.36 | 0.837 | 0.859 | 0.421 | 0.695 |
| 5.16 | 0.865 | 0.856 | 0.393 | 0.545 |
| 5.95 | 0.880 | 0.854 | 0.383 | 0.518 |

Hop 35 takes the ion from the site of atom 15 in cell [0 1 0] to that of atom 12. At the highest image its neighbours are Na at 2.53, Na at 2.55, Cs at 3.45, Cl at 3.74, Cl at 3.87, Cl at 3.90 Å. The tries that converged had saddles at 0.596, 0.595 and 0.598 eV.

| Path (Å) | x | y | z | Energy (eV) |
| --- | --- | --- | --- | --- |
| 0.00 | 0.682 | 1.171 | 0.331 | 0.310 |
| 0.58 | 0.692 | 1.155 | 0.325 | 0.327 |
| 1.15 | 0.712 | 1.126 | 0.321 | 0.372 |
| 1.73 | 0.732 | 1.087 | 0.324 | 0.444 |
| 2.33 | 0.759 | 1.045 | 0.330 | 0.536 |
| 2.93 | 0.789 | 1.000 | 0.339 | 0.595 |
| 3.69 | 0.829 | 0.942 | 0.351 | 0.510 |
| 4.45 | 0.863 | 0.892 | 0.361 | 0.330 |
| 5.21 | 0.883 | 0.864 | 0.367 | 0.274 |

Hop 36 takes the ion from the site of atom 25 in cell [0 −1 0] to that of atom 10. At the highest image its neighbours are Li at 2.32, Na at 2.97, Cs at 3.26, Cs at 3.33, Cl at 3.48, Cl at 3.69 Å. The tries that converged had saddles at 0.344, 0.345 and 0.346 eV.

| Path (Å) | x | y | z | Energy (eV) |
| --- | --- | --- | --- | --- |
| 0.00 | 0.684 | -0.296 | 0.828 | 0.121 |
| 0.76 | 0.677 | -0.298 | 0.827 | 0.155 |
| 1.51 | 0.672 | -0.279 | 0.833 | 0.271 |
| 2.28 | 0.671 | -0.227 | 0.836 | 0.336 |
| 3.07 | 0.627 | -0.202 | 0.836 | 0.324 |
| 3.86 | 0.599 | -0.167 | 0.844 | 0.326 |
| 4.66 | 0.566 | -0.120 | 0.855 | 0.344 |
| 5.85 | 0.517 | -0.046 | 0.902 | 0.178 |
| 7.02 | 0.502 | -0.016 | 0.926 | 0.198 |

Hop 37 takes the ion from the site of atom 18 in cell [0 1 0] to that of atom 16. At the highest image its neighbours are Na at 2.53, Na at 2.57, Li at 3.24, Cs at 3.38, Cl at 3.60, Na at 3.77 Å. The tries that converged had saddles at 0.845, 0.843 and 0.844 eV.

| Path (Å) | x | y | z | Energy (eV) |
| --- | --- | --- | --- | --- |
| 0.00 | 0.104 | 1.143 | 0.596 | 0.490 |
| 0.71 | 0.117 | 1.127 | 0.600 | 0.512 |
| 1.43 | 0.148 | 1.082 | 0.613 | 0.701 |
| 2.15 | 0.184 | 1.034 | 0.633 | 0.843 |
| 2.84 | 0.217 | 0.984 | 0.648 | 0.725 |
| 3.52 | 0.243 | 0.929 | 0.645 | 0.565 |
| 4.19 | 0.262 | 0.878 | 0.637 | 0.416 |
| 4.85 | 0.279 | 0.843 | 0.633 | 0.347 |
| 5.49 | 0.289 | 0.832 | 0.630 | 0.353 |

Hop 38 takes the ion from the site of atom 28 in cell [1 0 1] to that of atom 25. At the highest image its neighbours are Ag at 2.50, Na at 2.59, Cs at 3.17, Cu at 3.33, Cl at 3.51, Cl at 3.83 Å. The tries that converged had saddles at 0.624, 0.625 and 0.625 eV.

| Path (Å) | x | y | z | Energy (eV) |
| --- | --- | --- | --- | --- |
| 0.00 | 1.041 | 0.708 | 1.070 | 0.200 |
| 0.77 | 1.016 | 0.719 | 1.054 | 0.247 |
| 1.55 | 0.967 | 0.730 | 1.025 | 0.378 |
| 2.32 | 0.905 | 0.723 | 0.987 | 0.526 |
| 3.10 | 0.836 | 0.695 | 0.948 | 0.624 |
| 3.86 | 0.786 | 0.664 | 0.920 | 0.510 |
| 4.64 | 0.746 | 0.671 | 0.880 | 0.410 |
| 5.42 | 0.712 | 0.686 | 0.845 | 0.224 |
| 6.21 | 0.695 | 0.694 | 0.828 | 0.176 |

Hop 39 takes the ion from the site of atom 29 in cell [0 0 1] to that of atom 25. At the highest image its neighbours are Cu at 2.20, Ag at 2.54, Cs at 3.23, Cl at 3.46, Cl at 3.67, Cl at 3.71 Å. The tries that converged had saddles at 0.374, 0.375 and 0.374 eV.

| Path (Å) | x | y | z | Energy (eV) |
| --- | --- | --- | --- | --- |
| 0.00 | 0.608 | 0.499 | 1.043 | 0.201 |
| 0.83 | 0.600 | 0.491 | 1.027 | 0.127 |
| 1.68 | 0.607 | 0.522 | 1.000 | 0.178 |
| 2.52 | 0.624 | 0.560 | 0.969 | 0.303 |
| 3.36 | 0.657 | 0.600 | 0.938 | 0.374 |
| 4.11 | 0.689 | 0.630 | 0.909 | 0.315 |
| 4.86 | 0.691 | 0.658 | 0.872 | 0.178 |
| 5.60 | 0.689 | 0.683 | 0.846 | 0.035 |
| 6.34 | 0.692 | 0.702 | 0.834 | 0.005 |

Hop 40 takes the ion from the site of atom 25 in cell [0 0 0] to that of atom 24. At the highest image its neighbours are Cu at 2.10, Cs at 3.29, Cs at 3.30, Na at 3.43, Cl at 3.56, Cl at 3.64 Å. The tries that converged had saddles at 0.501, 0.500 and 0.501 eV.

| Path (Å) | x | y | z | Energy (eV) |
| --- | --- | --- | --- | --- |
| 0.00 | 0.679 | 0.693 | 0.822 | 0.292 |
| 0.65 | 0.664 | 0.647 | 0.801 | 0.306 |
| 1.31 | 0.642 | 0.595 | 0.775 | 0.325 |
| 1.96 | 0.613 | 0.550 | 0.755 | 0.370 |
| 2.62 | 0.586 | 0.502 | 0.740 | 0.444 |
| 3.27 | 0.564 | 0.446 | 0.733 | 0.500 |
| 3.96 | 0.542 | 0.386 | 0.729 | 0.418 |
| 4.66 | 0.523 | 0.330 | 0.726 | 0.254 |
| 5.37 | 0.513 | 0.292 | 0.723 | 0.201 |

Hop 41 takes the ion from the site of atom 28 in cell [1 −1 0] to that of atom 11. At the highest image its neighbours are Cs at 3.17, Cs at 3.17, Na at 3.39, Cs at 3.60, Na at 3.74, Cl at 3.84 Å.

| Path (Å) | x | y | z | Energy (eV) |
| --- | --- | --- | --- | --- |
| 0.00 | 1.035 | -0.289 | 0.079 | 0.460 |
| 0.69 | 1.030 | -0.277 | 0.080 | 0.457 |
| 1.38 | 1.025 | -0.244 | 0.086 | 0.616 |
| 2.08 | 1.022 | -0.188 | 0.100 | 0.930 |
| 2.79 | 1.016 | -0.129 | 0.124 | 1.073 |
| 3.61 | 1.001 | -0.054 | 0.137 | 0.932 |
| 4.42 | 0.989 | 0.017 | 0.136 | 0.520 |
| 5.23 | 0.978 | 0.069 | 0.138 | 0.197 |
| 6.05 | 0.968 | 0.084 | 0.142 | 0.175 |

Hop 42 takes the ion from the site of atom 21 in cell [−1 0 0] to that of atom 16. At the highest image its neighbours are Na at 2.73, Na at 2.92, Na at 3.09, Cs at 3.48, Cs at 3.49, Cl at 3.66 Å. The tries that converged had saddles at 0.530, 0.527 and 0.530 eV.

| Path (Å) | x | y | z | Energy (eV) |
| --- | --- | --- | --- | --- |
| 0.00 | -0.087 | 0.642 | 0.605 | 0.487 |
| 0.58 | -0.081 | 0.645 | 0.607 | 0.482 |
| 1.16 | -0.075 | 0.647 | 0.610 | 0.502 |
| 1.75 | -0.069 | 0.650 | 0.614 | 0.527 |
| 3.22 | -0.015 | 0.669 | 0.633 | 0.341 |
| 4.69 | 0.060 | 0.694 | 0.603 | 0.312 |
| 6.17 | 0.157 | 0.756 | 0.602 | 0.349 |
| 7.65 | 0.233 | 0.805 | 0.616 | 0.137 |
| 9.13 | 0.279 | 0.817 | 0.626 | 0.085 |

Hop 43 takes the ion from the site of atom 23 in cell [0 0 0] to that of atom 16. At the highest image its neighbours are Li at 2.13, Cs at 3.10, Na at 3.27, Cl at 3.55, Cl at 3.59, Cu at 3.69 Å.

| Path (Å) | x | y | z | Energy (eV) |
| --- | --- | --- | --- | --- |
| 0.00 | 0.289 | 0.643 | 0.878 | 0.486 |
| 0.84 | 0.297 | 0.660 | 0.869 | 0.515 |
| 1.67 | 0.304 | 0.675 | 0.845 | 0.686 |
| 2.48 | 0.307 | 0.695 | 0.801 | 1.041 |
| 3.27 | 0.314 | 0.722 | 0.754 | 1.227 |
| 4.08 | 0.324 | 0.755 | 0.711 | 0.995 |
| 4.87 | 0.324 | 0.791 | 0.673 | 0.528 |
| 5.65 | 0.314 | 0.814 | 0.641 | 0.236 |
| 6.42 | 0.306 | 0.819 | 0.625 | 0.172 |

Hop 44 takes the ion from the site of atom 20 in cell [0 0 0] to that of atom 16. At the highest image its neighbours are Na at 2.53, Cs at 3.18, Cs at 3.23, Cl at 3.95, Cl at 4.01, Na at 4.03 Å.

| Path (Å) | x | y | z | Energy (eV) |
| --- | --- | --- | --- | --- |
| 0.00 | 0.481 | 0.521 | 0.476 | 0.486 |
| 0.57 | 0.465 | 0.546 | 0.485 | 0.538 |
| 1.14 | 0.443 | 0.584 | 0.500 | 0.747 |
| 1.71 | 0.425 | 0.626 | 0.518 | 0.965 |
| 2.26 | 0.405 | 0.667 | 0.538 | 1.042 |
| 2.85 | 0.385 | 0.712 | 0.560 | 0.957 |
| 3.43 | 0.366 | 0.752 | 0.583 | 0.746 |
| 4.03 | 0.348 | 0.782 | 0.611 | 0.533 |
| 4.63 | 0.327 | 0.806 | 0.626 | 0.466 |

Hop 45 takes the ion from the site of atom 21 in cell [0 0 0] to that of atom 12. At the highest image its neighbours are Na at 2.60, Cs at 3.31, Cs at 3.49, Na at 3.58, Na at 3.62, Cl at 3.82 Å. The tries that converged had saddles at 0.405, 0.407 and 0.406 eV.

| Path (Å) | x | y | z | Energy (eV) |
| --- | --- | --- | --- | --- |
| 0.00 | 0.897 | 0.644 | 0.561 | 0.309 |
| 0.74 | 0.898 | 0.651 | 0.534 | 0.302 |
| 1.47 | 0.898 | 0.674 | 0.502 | 0.357 |
| 2.18 | 0.883 | 0.713 | 0.469 | 0.405 |
| 2.78 | 0.867 | 0.748 | 0.444 | 0.346 |
| 3.37 | 0.870 | 0.781 | 0.420 | 0.253 |
| 3.97 | 0.878 | 0.814 | 0.400 | 0.150 |
| 4.57 | 0.881 | 0.836 | 0.383 | 0.084 |
| 5.18 | 0.882 | 0.842 | 0.379 | 0.083 |

Hop 46 takes the ion from the site of atom 27 in cell [0 0 0] to that of atom 18. At the highest image its neighbours are Na at 2.54, Cs at 3.21, Cs at 3.41, Cl at 3.75, Na at 3.76, Na at 3.92 Å.

| Path (Å) | x | y | z | Energy (eV) |
| --- | --- | --- | --- | --- |
| 0.00 | 0.076 | 0.363 | 0.354 | 0.346 |
| 0.89 | 0.082 | 0.361 | 0.360 | 0.335 |
| 1.78 | 0.074 | 0.343 | 0.391 | 0.528 |
| 2.67 | 0.065 | 0.321 | 0.444 | 0.913 |
| 3.55 | 0.081 | 0.277 | 0.492 | 1.060 |
| 4.32 | 0.098 | 0.236 | 0.530 | 0.926 |
| 5.10 | 0.101 | 0.197 | 0.565 | 0.709 |
| 5.86 | 0.097 | 0.168 | 0.585 | 0.608 |
| 6.62 | 0.096 | 0.160 | 0.590 | 0.598 |

Hop 47 takes the ion from the site of atom 21 in cell [0 0 0] to that of atom 19. At the highest image its neighbours are Na at 2.55, Na at 2.59, Na at 3.46, Cs at 3.49, Cl at 3.50, Cl at 3.62 Å. The tries that converged had saddles at 0.849, 0.849 and 0.848 eV.

| Path (Å) | x | y | z | Energy (eV) |
| --- | --- | --- | --- | --- |
| 0.00 | 0.896 | 0.643 | 0.605 | 0.520 |
| 0.64 | 0.871 | 0.661 | 0.595 | 0.569 |
| 1.30 | 0.834 | 0.692 | 0.578 | 0.732 |
| 1.97 | 0.796 | 0.733 | 0.561 | 0.848 |
| 2.66 | 0.758 | 0.783 | 0.552 | 0.755 |
| 3.36 | 0.733 | 0.840 | 0.565 | 0.597 |
| 4.07 | 0.715 | 0.897 | 0.584 | 0.360 |
| 4.78 | 0.695 | 0.945 | 0.594 | 0.154 |
| 5.49 | 0.680 | 0.976 | 0.599 | 0.086 |

Hop 48 takes the ion from the site of atom 29 in cell [0 0 0] to that of atom 26. At the highest image its neighbours are Na at 2.59, Cs at 3.28, Cs at 3.30, Cl at 3.78, Ag at 3.91, Cl at 4.05 Å.

| Path (Å) | x | y | z | Energy (eV) |
| --- | --- | --- | --- | --- |
| 0.00 | 0.582 | 0.467 | 0.026 | 0.693 |
| 0.97 | 0.586 | 0.472 | 0.017 | 0.696 |
| 1.95 | 0.571 | 0.451 | 0.053 | 0.811 |
| 2.95 | 0.516 | 0.413 | 0.079 | 0.991 |
| 3.70 | 0.469 | 0.385 | 0.103 | 0.871 |
| 4.45 | 0.419 | 0.365 | 0.128 | 0.526 |
| 5.19 | 0.354 | 0.349 | 0.139 | 0.259 |
| 5.92 | 0.293 | 0.335 | 0.142 | 0.049 |
| 6.65 | 0.272 | 0.328 | 0.145 | 0.007 |

A hop's forward barrier is its saddle less its start, and its backward one the saddle less its end. The last column is the furthest that any other atom ends from where it began, which is large when the hop rearranges its surroundings.

| Hop | Length (Å) | Start (eV) | Saddle (eV) | End (eV) | Forward (eV) | Back (eV) | Steps | Others move (Å) |
| --- | --- | --- | --- | --- | --- | --- | --- | --- |
| 1 | 3.43 | 0.451 | 0.781 | 0.601 | 0.330 | 0.180 | 60 | 0.35 |
| 2 | 3.59 | 0.688 | 0.985 | 0.599 | 0.297 | 0.386 | 54 | 0.62 |
| 3 | 3.64 | 0.025 | 0.346 | 0.170 | 0.321 | 0.175 | 53 | 1.19 |
| 4 | 3.65 | 0.172 | 0.321 | 0.004 | 0.149 | 0.317 | 57 | 0.60 |
| 5 | 3.66 | 0.072 | 0.345 | 0.176 | 0.273 | 0.169 | 56 | 0.51 |
| 6 | 3.67 | 0.456 | 0.938 | 0.687 | 0.482 | 0.251 | 62 | 0.62 |
| 7 | 3.70 | 0.117 | 0.420 | 0.031 | 0.304 | 0.389 | 65 | 1.95 |
| 8 | 3.75 | 0.457 | 0.882 | 0.600 | 0.425 | 0.283 | 51 | 0.45 |
| 9 | 3.78 | 0.293 | 0.335 | 0.006 | 0.042 | 0.328 | 64 | 1.63 |
| 10 | 3.79 | 0.025 | 0.369 | 0.081 | 0.343 | 0.288 | 78 | 1.12 |
| 11 | 3.80 | 0.311 | 0.704 | 0.399 | 0.394 | 0.306 | 50 | 0.71 |
| 12 | 3.84 | 0.457 | 0.604 | 0.084 | 0.147 | 0.519 | 55 | 0.52 |
| 13 | 3.84 | 0.114 | 0.610 | 0.172 | 0.495 | 0.437 | 62 | 1.43 |
| 14 | 3.84 | 0.066 | 0.236 | 0.201 | 0.170 | 0.035 | 59 | 0.85 |
| 15 | 3.85 | 0.485 | 0.710 | 0.025 | 0.225 | 0.685 | 49 | 1.29 |
| 16 | 3.86 | 0.389 | 0.452 | 0.276 | 0.063 | 0.177 | 45 | 0.52 |
| 17 | 3.87 | 0.071 | 0.240 | 0.171 | 0.169 | 0.069 | 39 | 0.58 |
| 18 | 3.87 | 0.382 | 0.514 | 0.352 | 0.131 | 0.162 | 48 | 0.58 |
| 19 | 3.87 | 0.173 | 0.658 | 0.177 | 0.486 | 0.482 | 52 | 0.56 |
| 20 | 3.88 | 0.400 | 0.669 | 0.004 | 0.269 | 0.665 | 49 | 1.07 |
| 21 | 3.88 | 0.387 | 0.890 | 0.400 | 0.504 | 0.491 | 68 | 0.68 |
| 22 | 3.89 | 0.310 | 0.657 | 0.349 | 0.347 | 0.308 | 48 | 0.69 |
| 23 | 3.90 | 0.398 | 0.817 | 0.180 | 0.419 | 0.637 | 64 | 0.84 |
| 24 | 3.90 | 0.484 | 0.748 | 0.521 | 0.264 | 0.228 | 50 | 0.51 |
| 25 | 3.91 | 0.083 | 0.519 | 0.200 | 0.436 | 0.319 | 60 | 1.01 |
| 26 | 3.92 | 0.352 | 0.725 | 0.293 | 0.373 | 0.432 | 73 | 0.88 |
| 27 | 3.92 | 0.172 | 0.420 | 0.201 | 0.248 | 0.218 | 94 | 1.10 |
| 28 | 3.93 | 0.457 | 0.766 | 0.382 | 0.309 | 0.384 | 72 | 0.60 |
| 29 | 3.93 | 0.522 | 0.826 | 0.297 | 0.304 | 0.529 | 60 | 0.97 |
| 30 | 3.94 | 0.383 | 0.778 | 0.520 | 0.394 | 0.258 | 42 | 0.77 |
| 31 | 3.95 | 0.387 | 0.860 | 0.600 | 0.474 | 0.261 | 62 | 0.83 |
| 32 | 3.95 | 0.070 | 0.459 | 0.292 | 0.389 | 0.167 | 53 | 0.72 |
| 33 | 3.96 | 0.114 | 0.530 | 0.484 | 0.416 | 0.045 | 45 | 1.32 |
| 34 | 3.98 | 0.311 | 0.826 | 0.518 | 0.515 | 0.307 | 57 | 0.55 |
| 35 | 3.99 | 0.310 | 0.595 | 0.274 | 0.285 | 0.321 | 51 | 0.62 |
| 36 | 3.99 | 0.121 | 0.344 | 0.198 | 0.223 | 0.146 | 58 | 1.12 |
| 37 | 3.99 | 0.490 | 0.843 | 0.353 | 0.353 | 0.490 | 72 | 0.57 |
| 38 | 4.00 | 0.200 | 0.624 | 0.176 | 0.424 | 0.448 | 54 | 1.06 |
| 39 | 4.01 | 0.201 | 0.374 | 0.005 | 0.173 | 0.369 | 57 | 1.59 |
| 40 | 4.02 | 0.292 | 0.500 | 0.201 | 0.208 | 0.299 | 55 | 1.50 |
| 41 | 4.03 | 0.460 | 1.073 | 0.175 | 0.612 | 0.898 | 70 | 0.49 |
| 42 | 4.05 | 0.487 | 0.527 | 0.085 | 0.040 | 0.441 | 127 | 0.51 |
| 43 | 4.07 | 0.486 | 1.227 | 0.172 | 0.740 | 1.055 | 64 | 0.81 |
| 44 | 4.07 | 0.486 | 1.042 | 0.466 | 0.556 | 0.576 | 36 | 0.63 |
| 45 | 4.07 | 0.309 | 0.405 | 0.083 | 0.096 | 0.322 | 58 | 0.70 |
| 46 | 4.08 | 0.346 | 1.060 | 0.598 | 0.714 | 0.462 | 54 | 0.48 |
| 47 | 4.08 | 0.520 | 0.848 | 0.086 | 0.328 | 0.762 | 50 | 0.71 |
| 48 | 4.09 | 0.693 | 0.991 | 0.007 | 0.298 | 0.984 | 94 | 0.99 |

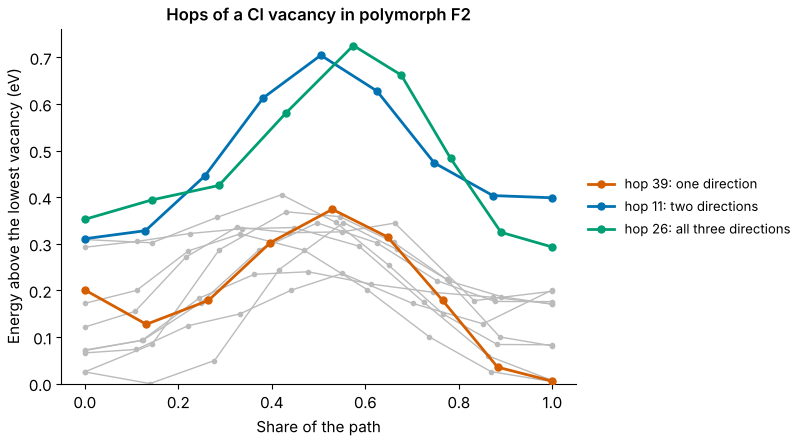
The energy along the ten lowest hops of a Cl vacancy in polymorph F2, and 2 more that open a way across, with a point for each image of the band. The coloured ones are those that first open a way across the crystal.

The ends also give a vacancy's energy on each kind of site. Where the lowest and highest differ, the vacancy can relax in more than one way.

| Atoms | Lowest end (eV) | Highest end (eV) |
| --- | --- | --- |
| 29 | 0.004 | 0.007 |
| 17 | 0.025 | 0.031 |
| 22 | 0.066 | 0.072 |
| 21 | 0.081 | 0.086 |
| 10 | 0.114 | 0.121 |
| 23 | 0.170 | 0.173 |
| 28 | 0.175 | 0.180 |
| 25 | 0.198 | 0.201 |
| 15 | 0.274 | 0.276 |
| 24 | 0.292 | 0.297 |
| 12 | 0.309 | 0.311 |
| 18 | 0.346 | 0.353 |
| 13 | 0.382 | 0.389 |
| 14 | 0.398 | 0.400 |
| 11 | 0.451 | 0.460 |
| 20 | 0.457 | 0.466 |
| 16 | 0.484 | 0.490 |
| 19 | 0.518 | 0.522 |
| 27 | 0.598 | 0.601 |
| 26 | 0.687 | 0.693 |

An easy hop may only rattle a vacancy between two sites. So the hops and their copies under the symmetry were added in order of their saddles, until they joined a site to its own image in another cell. That saddle, measured from the lowest vacancy, is the barrier to crossing the crystal.

| Crosses | Barrier (eV) | Set by hop |
| --- | --- | --- |
| along [1 0 0] | 0.374 | 39 |
| within the (0 1 0) planes | 0.704 | 11 |
| in all three directions | 0.725 | 26 |

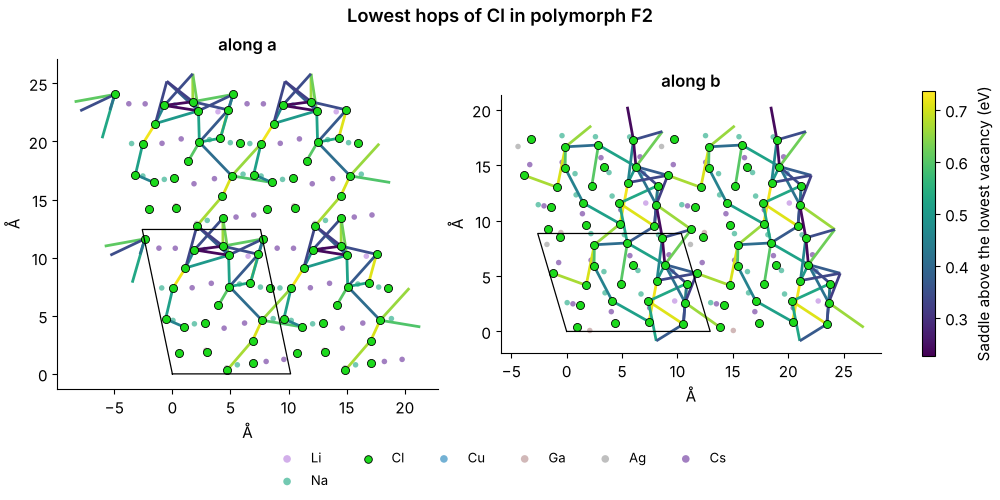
The Cl sites of polymorph F2 (outlined) and the hops between them whose saddles lie at most 0.73 eV above the lowest vacancy, drawn as straight lines and coloured by that height. They cross the crystal in all three directions. The black outline is the smallest cell (a, b, c = 9.22, 10.18, 13.20 Å; α, β, γ = 101°, 106°, 91°), whose axes needn't be the conventional cell's. Hops that overlap in projection may lie at different depths.

A vacancy's strain and charge reach its images, so the limiting hops were found again in 2×2×2 cells (320 sites, 17.7 Å wide). The largest of the changes in a hop's forward barrier, its backward barrier and its saddle's height above the band's lowest point is taken as the error, or 0.01 eV if it's less.

| Hop | The band's energies in the larger box (eV) | Forward and back there (eV) | In the first box (eV) |
| --- | --- | --- | --- |
| 11 | 0.000, 0.010, 0.135, 0.305, 0.398, 0.293, 0.110, 0.019, 0.014 | 0.398, 0.384 | 0.394, 0.306 |
| 26 | 0.000, 0.047, 0.109, 0.312, 0.446, 0.322, 0.116, -0.036, -0.065 | 0.446, 0.511 | 0.373, 0.432 |
| 39 | 0.000, -0.088, -0.044, 0.081, 0.170, 0.099, -0.074, -0.238, -0.273 | 0.170, 0.444 | 0.173, 0.369 |

A Cl vacancy crosses the crystal along [1 0 0] over 0.37 ± 0.08 eV, within the (0 1 0) planes over 0.70 ± 0.08 eV and in all three directions over 0.73 ± 0.08 eV. The error is the change in the limiting hop's own barrier in a larger box,
  though a way in more directions may need an earlier row's hop too, and share its error. It leaves out any change in that hop's height above the lowest vacancy, and the potential's own error.

With no vacancies put in, no diffusion of Cl through the framework was resolved in 40 ps at up to 675 K.

### A check in DFT

Hop 39, which sets a crossing, was found again in 1×1×1 cells (39 atoms, 8.8 Å wide). VASP then gave the energies of its lower end and its saddle in r²SCAN+rVV10, at 600 eV on a 2×2×2 mesh, with the same charge and without relaxing again. The forces that DFT finds there show how far the geometries are from its own.

| Point | Energy (eV) | Gap (eV) | Largest force (eV/Å) | Root mean square (eV/Å) | On the ion (eV/Å) |
| --- | --- | --- | --- | --- | --- |
| Lower end | -467.8872 | 2.91 | 0.216 | 0.069 | 0.215 |
| Saddle | -467.4791 | 3.04 | 0.220 | 0.071 | 0.220 |

In the potential, that box's band has energies of 0.000, -0.031, 0.000, 0.155, 0.252, 0.193, 0.045, -0.121, -0.163 eV, so its barrier is 0.252 − (-0.163) = 0.415 eV. DFT's is -467.4791 − (-467.8872) = 0.408 eV.

For one limiting hop in a box of 39 atoms, r²SCAN+rVV10 gives 0.41 eV at the potential's geometries, where the potential gives 0.41. This is the hop's own barrier, from its lower end, which in the first box was 0.37 eV.

### Hops of a Cs vacancy

Taking out one Cs ion leaves a cell of charge -1, by the nominal charges, and that was given to the potential. The box was 2×2×1 cells, with 160 sites and a width of 12.4 Å. All energies are differences at one charge. In P1 the cell's 8 Cs sites are of 8 kinds, with 22 distinct hops of up to 6.5 Å. All were calculated. A longer hop, or a way through another element's sites, can be easier, so the barriers below are upper bounds in that respect.

For each hop both ends were relaxed, and a band of seven images between them was relaxed with its highest image climbing to the saddle, until no nudged force was over 0.03 eV/Å. Each band follows, with the moving ion's fractional coordinates. Energies are measured from the lowest point of all the bands, which is the vacancy's lowest form and can lie between two sites. A band can settle on a ridge or fail to converge, so those that failed, and those within 0.25 eV of the highest crossing, were tried twice more from other starts. The lowest is kept.

Hop 1 takes the ion from the site of atom 38 in cell [0 0 0] to that of atom 36. At the highest image its neighbours are Cl at 3.26, Cl at 3.30, Cl at 3.47, Cl at 3.87, Na at 3.90, Li at 3.91 Å. The tries that converged had saddles at 0.396, 0.392 and 0.401 eV.

| Path (Å) | x | y | z | Energy (eV) |
| --- | --- | --- | --- | --- |
| 0.00 | 0.692 | 0.825 | 0.091 | 0.004 |
| 1.04 | 0.678 | 0.835 | 0.085 | 0.000 |
| 2.06 | 0.653 | 0.868 | 0.081 | 0.082 |
| 3.09 | 0.597 | 0.925 | 0.092 | 0.266 |
| 4.10 | 0.505 | 0.968 | 0.095 | 0.392 |
| 4.86 | 0.426 | 0.975 | 0.092 | 0.315 |
| 5.63 | 0.359 | 0.967 | 0.091 | 0.221 |
| 6.40 | 0.328 | 0.963 | 0.098 | 0.184 |
| 7.18 | 0.312 | 0.964 | 0.104 | 0.178 |

Hop 2 takes the ion from the site of atom 40 in cell [0 0 0] to that of atom 37. At the highest image its neighbours are Cl at 3.20, Cl at 3.24, Cl at 3.27, Cl at 3.39, Cu at 3.66, Cl at 3.79 Å. The tries that converged had saddles at 0.500, 0.502 and 0.501 eV.

| Path (Å) | x | y | z | Energy (eV) |
| --- | --- | --- | --- | --- |
| 0.00 | 0.237 | 0.481 | 0.642 | 0.030 |
| 0.73 | 0.236 | 0.475 | 0.659 | 0.076 |
| 1.46 | 0.226 | 0.456 | 0.691 | 0.228 |
| 2.19 | 0.226 | 0.426 | 0.731 | 0.409 |
| 2.91 | 0.241 | 0.391 | 0.771 | 0.500 |
| 3.57 | 0.253 | 0.354 | 0.803 | 0.416 |
| 4.23 | 0.262 | 0.314 | 0.831 | 0.233 |
| 4.89 | 0.264 | 0.281 | 0.851 | 0.107 |
| 5.55 | 0.265 | 0.264 | 0.860 | 0.095 |

Hop 3 takes the ion from the site of atom 39 in cell [0 0 0] to that of atom 34. At the highest image its neighbours are Cl at 3.20, Cl at 3.26, Cl at 3.28, Cl at 3.37, Na at 3.78, Na at 4.10 Å. The tries that converged had saddles at 0.660, 0.662 and 0.659 eV.

| Path (Å) | x | y | z | Energy (eV) |
| --- | --- | --- | --- | --- |
| 0.00 | 0.728 | 0.514 | 0.324 | 0.112 |
| 0.66 | 0.737 | 0.506 | 0.338 | 0.138 |
| 1.33 | 0.756 | 0.483 | 0.367 | 0.291 |
| 2.01 | 0.776 | 0.448 | 0.401 | 0.533 |
| 2.71 | 0.793 | 0.410 | 0.438 | 0.659 |
| 3.46 | 0.802 | 0.373 | 0.481 | 0.554 |
| 4.22 | 0.794 | 0.346 | 0.525 | 0.353 |
| 4.98 | 0.780 | 0.331 | 0.565 | 0.151 |
| 5.75 | 0.775 | 0.325 | 0.585 | 0.109 |

Hop 4 takes the ion from the site of atom 40 in cell [1 0 0] to that of atom 34. At the highest image its neighbours are Cl at 3.14, Cl at 3.17, Cl at 3.42, Cl at 3.59, Cl at 3.77, Cl at 3.78 Å. The tries that converged had saddles at 0.591, 0.591 and 0.591 eV.

| Path (Å) | x | y | z | Energy (eV) |
| --- | --- | --- | --- | --- |
| 0.00 | 1.221 | 0.479 | 0.626 | 0.114 |
| 0.72 | 1.182 | 0.466 | 0.623 | 0.165 |
| 1.45 | 1.127 | 0.445 | 0.625 | 0.334 |
| 2.18 | 1.065 | 0.422 | 0.620 | 0.516 |
| 2.90 | 0.997 | 0.395 | 0.609 | 0.591 |
| 3.58 | 0.931 | 0.370 | 0.600 | 0.507 |
| 4.25 | 0.870 | 0.349 | 0.598 | 0.318 |
| 4.92 | 0.820 | 0.333 | 0.596 | 0.143 |
| 5.58 | 0.792 | 0.324 | 0.595 | 0.098 |

Hop 5 takes the ion from the site of atom 40 in cell [0 0 0] to that of atom 33. At the highest image its neighbours are Cl at 3.21, Cl at 3.26, Cl at 3.29, Cl at 3.29, Na at 3.88, Cl at 3.93 Å. The tries that converged had saddles at 0.626, 0.625 and 0.629 eV.

| Path (Å) | x | y | z | Energy (eV) |
| --- | --- | --- | --- | --- |
| 0.00 | 0.241 | 0.496 | 0.620 | 0.086 |
| 0.73 | 0.239 | 0.510 | 0.611 | 0.111 |
| 1.45 | 0.230 | 0.542 | 0.594 | 0.264 |
| 2.15 | 0.211 | 0.581 | 0.561 | 0.519 |
| 2.85 | 0.191 | 0.617 | 0.523 | 0.625 |
| 3.69 | 0.180 | 0.652 | 0.474 | 0.506 |
| 4.53 | 0.191 | 0.675 | 0.428 | 0.328 |
| 5.35 | 0.202 | 0.688 | 0.387 | 0.132 |
| 6.17 | 0.204 | 0.691 | 0.365 | 0.093 |

Hop 6 takes the ion from the site of atom 37 in cell [0 1 −1] to that of atom 36. At the highest image its neighbours are Cl at 3.16, Cl at 3.26, Cl at 3.31, Cl at 3.52, Li at 3.84, Ga at 4.19 Å. The tries that converged had saddles at 0.404, 0.405 and 0.405 eV.

| Path (Å) | x | y | z | Energy (eV) |
| --- | --- | --- | --- | --- |
| 0.00 | 0.268 | 1.232 | -0.114 | 0.004 |
| 0.82 | 0.277 | 1.222 | -0.100 | 0.014 |
| 1.64 | 0.288 | 1.203 | -0.062 | 0.127 |
| 2.46 | 0.286 | 1.169 | -0.019 | 0.296 |
| 3.30 | 0.302 | 1.121 | 0.023 | 0.404 |
| 4.00 | 0.311 | 1.077 | 0.052 | 0.332 |
| 4.70 | 0.308 | 1.031 | 0.074 | 0.168 |
| 5.42 | 0.293 | 0.996 | 0.088 | 0.052 |
| 6.13 | 0.282 | 0.981 | 0.095 | 0.030 |

Hop 7 takes the ion from the site of atom 35 in cell [0 0 0] to that of atom 34. At the highest image its neighbours are Cl at 3.16, Cl at 3.19, Cl at 3.25, Cl at 3.34, Cl at 3.76, Na at 3.91 Å. The tries that converged had saddles at 0.634, 0.634 and 0.634 eV.

| Path (Å) | x | y | z | Energy (eV) |
| --- | --- | --- | --- | --- |
| 0.00 | 0.787 | 0.120 | 0.859 | 0.111 |
| 0.83 | 0.796 | 0.135 | 0.850 | 0.119 |
| 1.65 | 0.810 | 0.151 | 0.808 | 0.318 |
| 2.49 | 0.831 | 0.174 | 0.761 | 0.542 |
| 3.33 | 0.832 | 0.207 | 0.714 | 0.634 |
| 4.03 | 0.820 | 0.243 | 0.678 | 0.543 |
| 4.72 | 0.805 | 0.280 | 0.645 | 0.319 |
| 5.41 | 0.789 | 0.308 | 0.621 | 0.195 |
| 6.09 | 0.778 | 0.312 | 0.606 | 0.193 |

Hop 8 takes the ion from the site of atom 39 in cell [−1 0 0] to that of atom 33. At the highest image its neighbours are Cl at 3.11, Cl at 3.28, Cl at 3.64, Cl at 3.66, Ga at 3.74, Ag at 3.81 Å. The tries that converged had saddles at 0.679, 0.682 and 0.680 eV.

| Path (Å) | x | y | z | Energy (eV) |
| --- | --- | --- | --- | --- |
| 0.00 | -0.252 | 0.528 | 0.320 | 0.085 |
| 0.71 | -0.216 | 0.548 | 0.323 | 0.143 |
| 1.41 | -0.162 | 0.574 | 0.323 | 0.347 |
| 2.11 | -0.097 | 0.599 | 0.328 | 0.577 |
| 2.79 | -0.027 | 0.623 | 0.338 | 0.679 |
| 3.45 | 0.042 | 0.645 | 0.349 | 0.573 |
| 4.11 | 0.105 | 0.665 | 0.353 | 0.356 |
| 4.78 | 0.159 | 0.683 | 0.351 | 0.158 |
| 5.45 | 0.186 | 0.693 | 0.350 | 0.108 |

Hop 9 takes the ion from the site of atom 39 in cell [0 0 0] to that of atom 38. At the highest image its neighbours are Cl at 3.18, Cl at 3.19, Cl at 3.25, Ag at 3.40, Cl at 3.40, Ga at 3.98 Å. The tries that converged had saddles at 0.814, 0.813 and 0.814 eV.

| Path (Å) | x | y | z | Energy (eV) |
| --- | --- | --- | --- | --- |
| 0.00 | 0.737 | 0.530 | 0.321 | 0.179 |
| 0.82 | 0.741 | 0.537 | 0.306 | 0.230 |
| 1.64 | 0.758 | 0.563 | 0.274 | 0.459 |
| 2.47 | 0.776 | 0.602 | 0.236 | 0.709 |
| 3.29 | 0.774 | 0.648 | 0.196 | 0.813 |
| 4.07 | 0.757 | 0.696 | 0.160 | 0.697 |
| 4.87 | 0.735 | 0.745 | 0.126 | 0.384 |
| 5.67 | 0.717 | 0.790 | 0.101 | 0.137 |
| 6.49 | 0.707 | 0.806 | 0.093 | 0.108 |

Hop 10 takes the ion from the site of atom 38 in cell [0 −1 1] to that of atom 35. At the highest image its neighbours are Cl at 3.14, Cl at 3.24, Cl at 3.29, Cl at 3.34, Cl at 3.68, Na at 3.79 Å. The tries that converged had saddles at 0.558, 0.555 and 0.560 eV.

| Path (Å) | x | y | z | Energy (eV) |
| --- | --- | --- | --- | --- |
| 0.00 | 0.706 | -0.182 | 1.075 | 0.190 |
| 0.91 | 0.709 | -0.171 | 1.055 | 0.221 |
| 1.82 | 0.735 | -0.142 | 1.017 | 0.437 |
| 2.72 | 0.774 | -0.108 | 0.975 | 0.555 |
| 3.48 | 0.792 | -0.072 | 0.945 | 0.523 |
| 4.24 | 0.795 | -0.035 | 0.919 | 0.468 |
| 5.01 | 0.790 | 0.015 | 0.897 | 0.377 |
| 5.79 | 0.789 | 0.072 | 0.885 | 0.237 |
| 6.57 | 0.787 | 0.102 | 0.879 | 0.182 |

Hop 11 takes the ion from the site of atom 37 in cell [1 0 0] to that of atom 35. At the highest image its neighbours are Cl at 3.09, Cl at 3.14, Cl at 3.71, Cl at 3.85, Ga at 3.86, Cl at 3.88 Å. The tries that converged had saddles at 0.765, 0.766 and 0.766 eV.

| Path (Å) | x | y | z | Energy (eV) |
| --- | --- | --- | --- | --- |
| 0.00 | 1.263 | 0.234 | 0.870 | 0.191 |
| 0.89 | 1.236 | 0.225 | 0.869 | 0.218 |
| 1.78 | 1.179 | 0.208 | 0.870 | 0.365 |
| 2.66 | 1.104 | 0.184 | 0.876 | 0.617 |
| 3.53 | 1.019 | 0.163 | 0.880 | 0.765 |
| 4.38 | 0.930 | 0.143 | 0.872 | 0.565 |
| 5.23 | 0.850 | 0.125 | 0.868 | 0.178 |
| 6.08 | 0.817 | 0.121 | 0.870 | 0.053 |
| 6.90 | 0.802 | 0.119 | 0.873 | 0.029 |

Hop 12 takes the ion from the site of atom 36 in cell [0 0 0] to that of atom 33. At the highest image its neighbours are Cl at 3.15, Cl at 3.22, Cl at 3.24, Cl at 3.26, Cl at 3.75, Na at 3.82 Å. The tries that converged had saddles at 0.787, 0.796 and 0.789 eV.

| Path (Å) | x | y | z | Energy (eV) |
| --- | --- | --- | --- | --- |
| 0.00 | 0.275 | 0.964 | 0.107 | 0.085 |
| 1.16 | 0.257 | 0.961 | 0.119 | 0.135 |
| 2.32 | 0.233 | 0.954 | 0.159 | 0.452 |
| 3.50 | 0.191 | 0.924 | 0.219 | 0.787 |
| 4.39 | 0.176 | 0.886 | 0.260 | 0.696 |
| 5.29 | 0.178 | 0.840 | 0.293 | 0.533 |
| 6.21 | 0.192 | 0.784 | 0.325 | 0.311 |
| 7.15 | 0.201 | 0.731 | 0.343 | 0.071 |
| 8.10 | 0.204 | 0.704 | 0.349 | 0.002 |

Hop 13 takes the ion from the site of atom 37 in cell [0 0 0] to that of atom 35. At the highest image its neighbours are Cl at 3.07, Cl at 3.15, Cl at 3.30, Cl at 3.47, Cu at 3.88, Na at 4.07 Å. The tries that converged had saddles at 0.816, 0.817 and 0.815 eV.

| Path (Å) | x | y | z | Energy (eV) |
| --- | --- | --- | --- | --- |
| 0.00 | 0.285 | 0.245 | 0.872 | 0.188 |
| 0.84 | 0.307 | 0.234 | 0.881 | 0.218 |
| 1.67 | 0.354 | 0.231 | 0.906 | 0.380 |
| 2.48 | 0.425 | 0.232 | 0.942 | 0.670 |
| 3.30 | 0.502 | 0.230 | 0.978 | 0.815 |
| 4.42 | 0.614 | 0.211 | 0.979 | 0.719 |
| 5.54 | 0.686 | 0.188 | 0.937 | 0.454 |
| 6.66 | 0.746 | 0.147 | 0.895 | 0.129 |
| 7.79 | 0.778 | 0.117 | 0.875 | 0.030 |

Hop 14 takes the ion from the site of atom 36 in cell [1 −1 1] to that of atom 35. At the highest image its neighbours are Cl at 3.09, Cl at 3.14, Cl at 3.41, Cl at 3.55, Ga at 3.89, Na at 3.95 Å. The tries that converged had saddles at 1.159, 1.167 and 1.155 eV.

| Path (Å) | x | y | z | Energy (eV) |
| --- | --- | --- | --- | --- |
| 0.00 | 1.278 | -0.030 | 1.097 | 0.190 |
| 0.97 | 1.246 | -0.028 | 1.089 | 0.234 |
| 1.93 | 1.182 | -0.015 | 1.062 | 0.526 |
| 2.89 | 1.100 | 0.000 | 1.028 | 0.955 |
| 3.83 | 1.010 | 0.010 | 0.991 | 1.155 |
| 4.89 | 0.914 | 0.029 | 0.944 | 0.845 |
| 5.92 | 0.850 | 0.066 | 0.902 | 0.352 |
| 6.96 | 0.810 | 0.095 | 0.878 | 0.059 |
| 7.99 | 0.791 | 0.102 | 0.871 | 0.002 |

Hop 15 takes the ion from the site of atom 37 in cell [1 0 0] to that of atom 34. At the highest image its neighbours are Cl at 3.03, Cl at 3.08, Cl at 3.34, Cl at 3.57, Cs at 3.65, Na at 3.73 Å.

| Path (Å) | x | y | z | Energy (eV) |
| --- | --- | --- | --- | --- |
| 0.00 | 1.267 | 0.244 | 0.866 | 0.112 |
| 0.91 | 1.237 | 0.249 | 0.853 | 0.149 |
| 1.83 | 1.180 | 0.239 | 0.818 | 0.452 |
| 2.75 | 1.098 | 0.232 | 0.776 | 1.015 |
| 3.68 | 1.007 | 0.224 | 0.732 | 1.305 |
| 4.75 | 0.918 | 0.252 | 0.681 | 0.997 |
| 5.80 | 0.848 | 0.286 | 0.634 | 0.378 |
| 6.85 | 0.795 | 0.311 | 0.601 | 0.050 |
| 7.89 | 0.783 | 0.321 | 0.601 | 0.031 |

Hop 16 takes the ion from the site of atom 38 in cell [−1 0 0] to that of atom 33. At the highest image its neighbours are Cl at 3.07, Cl at 3.07, Cl at 3.50, Ag at 3.66, Na at 3.83, Cl at 3.85 Å.

| Path (Å) | x | y | z | Energy (eV) |
| --- | --- | --- | --- | --- |
| 0.00 | -0.300 | 0.815 | 0.088 | 0.086 |
| 1.13 | -0.275 | 0.810 | 0.097 | 0.132 |
| 2.27 | -0.228 | 0.805 | 0.123 | 0.381 |
| 3.41 | -0.146 | 0.783 | 0.168 | 0.887 |
| 4.57 | -0.035 | 0.773 | 0.219 | 1.277 |
| 5.61 | 0.062 | 0.751 | 0.263 | 0.950 |
| 6.66 | 0.142 | 0.721 | 0.306 | 0.447 |
| 7.73 | 0.190 | 0.705 | 0.339 | 0.212 |
| 8.81 | 0.199 | 0.704 | 0.348 | 0.182 |

Hop 17 takes the ion from the site of atom 39 in cell [0 0 0] to that of atom 33. At the highest image its neighbours are Cl at 3.06, Cl at 3.08, Cl at 3.52, Na at 3.58, Na at 3.71, Na at 3.74 Å.

| Path (Å) | x | y | z | Energy (eV) |
| --- | --- | --- | --- | --- |
| 0.00 | 0.721 | 0.519 | 0.318 | 0.086 |
| 0.92 | 0.687 | 0.532 | 0.323 | 0.181 |
| 1.85 | 0.632 | 0.560 | 0.333 | 0.548 |
| 2.78 | 0.558 | 0.592 | 0.345 | 1.148 |
| 3.71 | 0.470 | 0.619 | 0.353 | 1.511 |
| 4.63 | 0.380 | 0.641 | 0.357 | 1.184 |
| 5.56 | 0.300 | 0.666 | 0.356 | 0.620 |
| 6.50 | 0.237 | 0.688 | 0.352 | 0.219 |
| 7.43 | 0.206 | 0.699 | 0.353 | 0.108 |

Hop 18 takes the ion from the site of atom 40 in cell [0 0 0] to that of atom 34. At the highest image its neighbours are Cl at 3.05, Cl at 3.11, Na at 3.38, Cl at 3.46, Cu at 3.53, Na at 3.60 Å.

| Path (Å) | x | y | z | Energy (eV) |
| --- | --- | --- | --- | --- |
| 0.00 | 0.244 | 0.492 | 0.627 | 0.112 |
| 0.96 | 0.278 | 0.481 | 0.624 | 0.204 |
| 1.94 | 0.334 | 0.459 | 0.617 | 0.534 |
| 2.93 | 0.407 | 0.422 | 0.603 | 1.129 |
| 3.91 | 0.499 | 0.391 | 0.596 | 1.498 |
| 4.92 | 0.602 | 0.375 | 0.601 | 1.065 |
| 5.92 | 0.688 | 0.355 | 0.604 | 0.469 |
| 6.90 | 0.745 | 0.334 | 0.601 | 0.171 |
| 7.86 | 0.775 | 0.324 | 0.597 | 0.091 |

Hop 19 takes the ion from the site of atom 40 in cell [1 0 0] to that of atom 39. At the highest image its neighbours are Cl at 3.03, Cl at 3.14, Cl at 3.51, Cl at 3.57, Cs at 3.63, Na at 3.90 Å.

| Path (Å) | x | y | z | Energy (eV) |
| --- | --- | --- | --- | --- |
| 0.00 | 1.239 | 0.490 | 0.627 | 0.108 |
| 0.92 | 1.209 | 0.491 | 0.609 | 0.168 |
| 1.84 | 1.152 | 0.507 | 0.579 | 0.525 |
| 2.76 | 1.083 | 0.528 | 0.533 | 1.111 |
| 3.68 | 1.009 | 0.547 | 0.482 | 1.372 |
| 4.66 | 0.917 | 0.537 | 0.432 | 1.073 |
| 5.63 | 0.831 | 0.531 | 0.387 | 0.527 |
| 6.59 | 0.765 | 0.528 | 0.346 | 0.177 |
| 7.56 | 0.733 | 0.520 | 0.321 | 0.102 |

Hop 20 takes the ion from the site of atom 38 in cell [−1 0 0] to that of atom 36. At the highest image its neighbours are Cl at 3.08, Cl at 3.15, Cl at 3.29, Na at 3.51, Cl at 3.55, Cs at 4.01 Å.

| Path (Å) | x | y | z | Energy (eV) |
| --- | --- | --- | --- | --- |
| 0.00 | -0.287 | 0.823 | 0.088 | 0.001 |
| 1.20 | -0.267 | 0.820 | 0.083 | 0.101 |
| 2.40 | -0.215 | 0.828 | 0.057 | 0.541 |
| 3.61 | -0.124 | 0.844 | 0.026 | 1.055 |
| 4.83 | -0.009 | 0.862 | 0.036 | 1.327 |
| 5.96 | 0.107 | 0.898 | 0.069 | 1.045 |
| 7.11 | 0.201 | 0.934 | 0.091 | 0.519 |
| 8.26 | 0.252 | 0.959 | 0.101 | 0.259 |
| 9.42 | 0.284 | 0.973 | 0.102 | 0.180 |

Hop 21 takes the ion from the site of atom 39 in cell [0 0 1] to that of atom 37. At the highest image its neighbours are Cl at 3.08, Cl at 3.11, Cl at 3.24, Cl at 3.74, Na at 3.79, Cl at 3.90 Å. The tries that converged had saddles at 0.998, 0.997 and 0.996 eV.

| Path (Å) | x | y | z | Energy (eV) |
| --- | --- | --- | --- | --- |
| 0.00 | 0.717 | 0.514 | 1.314 | 0.030 |
| 1.26 | 0.680 | 0.470 | 1.268 | 0.139 |
| 2.51 | 0.638 | 0.390 | 1.202 | 0.478 |
| 3.76 | 0.612 | 0.294 | 1.133 | 0.629 |
| 5.00 | 0.569 | 0.264 | 1.083 | 0.765 |
| 6.21 | 0.477 | 0.260 | 1.013 | 0.996 |
| 7.33 | 0.383 | 0.259 | 0.947 | 0.655 |
| 8.44 | 0.310 | 0.250 | 0.891 | 0.214 |
| 9.54 | 0.273 | 0.249 | 0.866 | 0.107 |

Hop 22 takes the ion from the site of atom 36 in cell [0 −1 1] to that of atom 35. At the highest image its neighbours are Cl at 3.10, Cl at 3.22, Cl at 3.30, Cl at 3.55, Ag at 3.64, Ga at 3.65 Å. The tries that converged had saddles at 0.876, 0.874 and 0.934 eV.

| Path (Å) | x | y | z | Energy (eV) |
| --- | --- | --- | --- | --- |
| 0.00 | 0.289 | -0.028 | 1.098 | 0.193 |
| 1.76 | 0.344 | 0.003 | 1.095 | 0.309 |
| 3.50 | 0.481 | 0.092 | 1.108 | 0.792 |
| 5.24 | 0.601 | 0.194 | 1.094 | 0.727 |
| 6.96 | 0.623 | 0.214 | 1.078 | 0.744 |
| 8.69 | 0.652 | 0.209 | 1.030 | 0.874 |
| 10.15 | 0.717 | 0.180 | 0.953 | 0.521 |
| 11.62 | 0.775 | 0.128 | 0.890 | 0.030 |
| 13.09 | 0.786 | 0.108 | 0.874 | 0.004 |

A hop's forward barrier is its saddle less its start, and its backward one the saddle less its end. The last column is the furthest that any other atom ends from where it began, which is large when the hop rearranges its surroundings.

| Hop | Length (Å) | Start (eV) | Saddle (eV) | End (eV) | Forward (eV) | Back (eV) | Steps | Others move (Å) |
| --- | --- | --- | --- | --- | --- | --- | --- | --- |
| 1 | 4.26 | 0.004 | 0.392 | 0.178 | 0.388 | 0.215 | 69 | 0.90 |
| 2 | 4.36 | 0.030 | 0.500 | 0.095 | 0.470 | 0.405 | 84 | 0.48 |
| 3 | 4.47 | 0.112 | 0.659 | 0.109 | 0.547 | 0.551 | 52 | 0.36 |
| 4 | 4.49 | 0.114 | 0.591 | 0.098 | 0.477 | 0.492 | 51 | 0.29 |
| 5 | 4.50 | 0.086 | 0.625 | 0.093 | 0.540 | 0.532 | 74 | 0.40 |
| 6 | 4.51 | 0.004 | 0.404 | 0.030 | 0.400 | 0.374 | 57 | 0.49 |
| 7 | 4.53 | 0.111 | 0.634 | 0.193 | 0.522 | 0.441 | 58 | 0.36 |
| 8 | 4.58 | 0.085 | 0.679 | 0.108 | 0.593 | 0.570 | 46 | 0.35 |
| 9 | 4.65 | 0.179 | 0.813 | 0.108 | 0.635 | 0.705 | 64 | 0.99 |
| 10 | 4.67 | 0.190 | 0.555 | 0.182 | 0.365 | 0.374 | 64 | 0.90 |
| 11 | 4.69 | 0.191 | 0.765 | 0.029 | 0.574 | 0.736 | 69 | 0.38 |
| 12 | 4.87 | 0.085 | 0.787 | 0.002 | 0.702 | 0.784 | 82 | 0.45 |
| 13 | 4.95 | 0.188 | 0.815 | 0.030 | 0.626 | 0.784 | 76 | 0.43 |
| 14 | 5.17 | 0.190 | 1.155 | 0.002 | 0.965 | 1.153 | 72 | 0.35 |
| 15 | 5.17 | 0.112 | 1.305 | 0.031 | 1.193 | 1.274 | 75 | 0.41 |
| 16 | 5.27 | 0.086 | 1.277 | 0.182 | 1.191 | 1.095 | 96 | 0.90 |
| 17 | 5.33 | 0.086 | 1.511 | 0.108 | 1.426 | 1.403 | 44 | 0.41 |
| 18 | 5.33 | 0.112 | 1.498 | 0.091 | 1.385 | 1.406 | 47 | 0.30 |
| 19 | 5.41 | 0.108 | 1.372 | 0.102 | 1.264 | 1.270 | 59 | 0.42 |
| 20 | 5.47 | 0.001 | 1.327 | 0.180 | 1.326 | 1.148 | 71 | 1.02 |
| 21 | 6.31 | 0.030 | 0.996 | 0.107 | 0.967 | 0.889 | 61 | 0.52 |
| 22 | 6.45 | 0.193 | 0.874 | 0.004 | 0.681 | 0.869 | 146 | 0.33 |

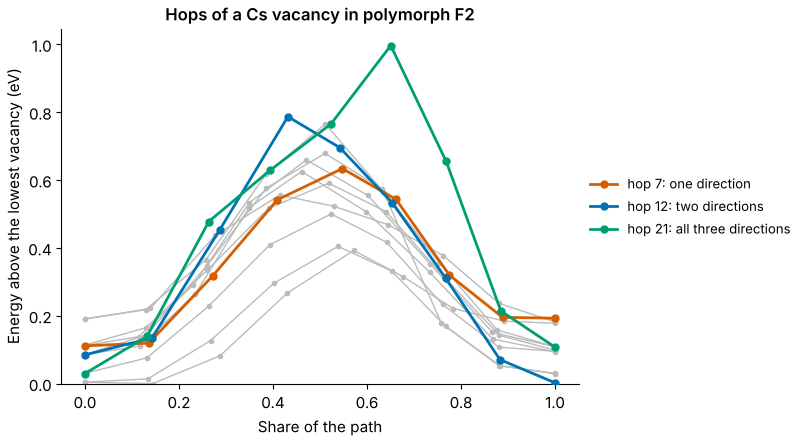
The energy along the ten lowest hops of a Cs vacancy in polymorph F2, and 2 more that open a way across, with a point for each image of the band. The coloured ones are those that first open a way across the crystal.

The ends also give a vacancy's energy on each kind of site. Where the lowest and highest differ, the vacancy can relax in more than one way.

| Atoms | Lowest end (eV) | Highest end (eV) |
| --- | --- | --- |
| 36 | 0.001 | 0.004 |
| 37 | 0.029 | 0.031 |
| 33 | 0.085 | 0.086 |
| 40 | 0.091 | 0.102 |
| 39 | 0.107 | 0.109 |
| 34 | 0.111 | 0.114 |
| 38 | 0.178 | 0.182 |
| 35 | 0.188 | 0.193 |

An easy hop may only rattle a vacancy between two sites. So the hops and their copies under the symmetry were added in order of their saddles, until they joined a site to its own image in another cell. That saddle, measured from the lowest vacancy, is the barrier to crossing the crystal.

| Crosses | Barrier (eV) | Set by hop |
| --- | --- | --- |
| along [1 0 0] | 0.634 | 7 |
| within the (0 1 1) planes | 0.787 | 12 |
| in all three directions | 0.996 | 21 |

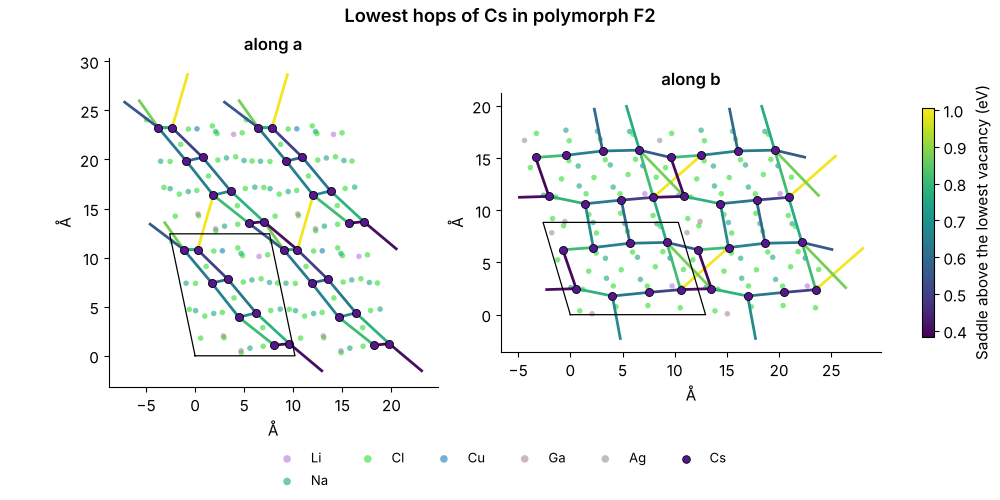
The Cs sites of polymorph F2 (outlined) and the hops between them whose saddles lie at most 1.00 eV above the lowest vacancy, drawn as straight lines and coloured by that height. They cross the crystal in all three directions. The black outline is the smallest cell (a, b, c = 9.22, 10.18, 13.20 Å; α, β, γ = 101°, 106°, 91°), whose axes needn't be the conventional cell's. Hops that overlap in projection may lie at different depths.

A vacancy's strain and charge reach its images, so the limiting hops were found again in 2×2×2 cells (320 sites, 17.7 Å wide). The largest of the changes in a hop's forward barrier, its backward barrier and its saddle's height above the band's lowest point is taken as the error, or 0.01 eV if it's less.

| Hop | The band's energies in the larger box (eV) | Forward and back there (eV) | In the first box (eV) |
| --- | --- | --- | --- |
| 7 | 0.000, -0.002, 0.098, 0.322, 0.469, 0.526, 0.357, 0.122, 0.096 | 0.526, 0.431 | 0.522, 0.441 |
| 12 | 0.000, 0.047, 0.381, 0.706, 0.607, 0.430, 0.195, -0.034, -0.066 | 0.706, 0.772 | 0.702, 0.784 |
| 21 | 0.000, 0.123, 0.482, 0.584, 0.717, 0.928, 0.631, 0.190, 0.071 | 0.928, 0.857 | 0.967, 0.889 |

A Cs vacancy crosses the crystal along [1 0 0] over 0.63 ± 0.01 eV, within the (0 1 1) planes over 0.79 ± 0.01 eV and in all three directions over 1.00 ± 0.04 eV. The error is the change in the limiting hop's own barrier in a larger box,
  though a way in more directions may need an earlier row's hop too, and share its error. It leaves out any change in that hop's height above the lowest vacancy, and the potential's own error.

With no vacancies put in, no diffusion of Cs through the framework was resolved in 40 ps at up to 675 K.

### Hops of an Na vacancy

Taking out one Na ion leaves a cell of charge -1, by the nominal charges, and that was given to the potential. The box was 2×2×1 cells, with 160 sites and a width of 12.4 Å. All energies are differences at one charge. In P1 the cell's 8 Na sites are of 8 kinds, with 22 distinct hops of up to 6.5 Å. All were calculated. A longer hop, or a way through another element's sites, can be easier, so the barriers below are upper bounds in that respect.

For each hop both ends were relaxed, and a band of seven images between them was relaxed with its highest image climbing to the saddle, until no nudged force was over 0.03 eV/Å. Each band follows, with the moving ion's fractional coordinates. Energies are measured from the lowest point of all the bands, which is the vacancy's lowest form and can lie between two sites. A band can settle on a ridge or fail to converge, so those that failed, and those within 0.25 eV of the highest crossing, were tried twice more from other starts. The lowest is kept.

Hop 1 takes the ion from the site of atom 9 in cell [−1 0 −1] to that of atom 8. At the highest image its neighbours are Cl at 2.53, Cl at 2.54, Cl at 2.60, Ag at 3.32, Cs at 3.75, Cl at 3.78 Å. The tries that converged had saddles at 0.668, 0.661 and 0.663 eV.

| Path (Å) | x | y | z | Energy (eV) |
| --- | --- | --- | --- | --- |
| 0.00 | -0.015 | 0.675 | -0.156 | 0.002 |
| 0.64 | -0.005 | 0.670 | -0.144 | 0.009 |
| 1.27 | 0.015 | 0.661 | -0.123 | 0.088 |
| 1.92 | 0.049 | 0.641 | -0.095 | 0.287 |
| 2.57 | 0.094 | 0.619 | -0.064 | 0.545 |
| 3.22 | 0.140 | 0.597 | -0.029 | 0.661 |
| 3.84 | 0.183 | 0.582 | 0.005 | 0.602 |
| 4.47 | 0.221 | 0.569 | 0.037 | 0.516 |
| 5.11 | 0.243 | 0.564 | 0.048 | 0.521 |

Hop 2 takes the ion from the site of atom 7 in cell [0 0 0] to that of atom 2. At the highest image its neighbours are Cl at 2.55, Cl at 2.60, Cl at 2.74, Cl at 3.36, Na at 3.53, Cl at 3.98 Å. The tries that converged had saddles at 0.726, 0.728 and 0.732 eV.

| Path (Å) | x | y | z | Energy (eV) |
| --- | --- | --- | --- | --- |
| 0.00 | 0.959 | 0.896 | 0.598 | 0.402 |
| 0.65 | 0.951 | 0.893 | 0.597 | 0.403 |
| 1.30 | 0.914 | 0.869 | 0.602 | 0.487 |
| 1.95 | 0.878 | 0.844 | 0.619 | 0.649 |
| 2.58 | 0.840 | 0.818 | 0.638 | 0.726 |
| 3.25 | 0.791 | 0.787 | 0.649 | 0.691 |
| 3.93 | 0.733 | 0.753 | 0.627 | 0.638 |
| 4.61 | 0.686 | 0.731 | 0.615 | 0.568 |
| 5.29 | 0.671 | 0.727 | 0.616 | 0.572 |

Hop 3 takes the ion from the site of atom 9 in cell [0 0 0] to that of atom 2. At the highest image its neighbours are Cl at 2.56, Cl at 2.59, Cl at 2.69, Na at 3.31, Cl at 3.44, Cs at 4.07 Å. The tries that converged had saddles at 0.761, 0.759 and 0.759 eV.

| Path (Å) | x | y | z | Energy (eV) |
| --- | --- | --- | --- | --- |
| 0.00 | 0.976 | 0.669 | 0.819 | 0.399 |
| 0.62 | 0.968 | 0.673 | 0.811 | 0.402 |
| 1.24 | 0.937 | 0.688 | 0.788 | 0.496 |
| 1.86 | 0.895 | 0.710 | 0.761 | 0.669 |
| 2.49 | 0.851 | 0.736 | 0.732 | 0.759 |
| 3.16 | 0.802 | 0.756 | 0.700 | 0.701 |
| 3.82 | 0.746 | 0.738 | 0.662 | 0.630 |
| 4.49 | 0.691 | 0.722 | 0.629 | 0.518 |
| 5.17 | 0.667 | 0.721 | 0.617 | 0.517 |

Hop 4 takes the ion from the site of atom 5 in cell [0 −1 0] to that of atom 4. At the highest image its neighbours are Cl at 2.55, Cl at 2.60, Cl at 2.74, Cl at 3.24, Na at 3.35, Cs at 3.59 Å. The tries that converged had saddles at 0.697, 0.697 and 0.699 eV.

| Path (Å) | x | y | z | Energy (eV) |
| --- | --- | --- | --- | --- |
| 0.00 | 0.624 | -0.051 | 0.382 | 0.373 |
| 0.76 | 0.661 | -0.042 | 0.384 | 0.403 |
| 1.53 | 0.724 | -0.011 | 0.400 | 0.576 |
| 2.30 | 0.792 | 0.028 | 0.423 | 0.675 |
| 3.06 | 0.850 | 0.059 | 0.415 | 0.697 |
| 3.61 | 0.886 | 0.076 | 0.397 | 0.626 |
| 4.16 | 0.920 | 0.091 | 0.380 | 0.498 |
| 4.71 | 0.951 | 0.098 | 0.368 | 0.427 |
| 5.27 | 0.970 | 0.099 | 0.369 | 0.419 |

Hop 5 takes the ion from the site of atom 6 in cell [0 1 0] to that of atom 5. At the highest image its neighbours are Cl at 2.52, Cl at 2.52, Cl at 3.13, Cl at 3.31, Cs at 3.35, Na at 3.44 Å. The tries that converged had saddles at 0.911, 0.911 and 0.913 eV.

| Path (Å) | x | y | z | Energy (eV) |
| --- | --- | --- | --- | --- |
| 0.00 | 0.410 | 1.269 | 0.346 | 0.420 |
| 0.77 | 0.438 | 1.247 | 0.356 | 0.472 |
| 1.56 | 0.477 | 1.208 | 0.383 | 0.716 |
| 2.35 | 0.516 | 1.153 | 0.406 | 0.911 |
| 3.01 | 0.539 | 1.095 | 0.403 | 0.779 |
| 3.67 | 0.555 | 1.038 | 0.391 | 0.466 |
| 4.32 | 0.577 | 0.991 | 0.385 | 0.189 |
| 4.94 | 0.602 | 0.962 | 0.385 | 0.062 |
| 5.56 | 0.614 | 0.946 | 0.387 | 0.026 |

Hop 6 takes the ion from the site of atom 5 in cell [0 −1 0] to that of atom 3. At the highest image its neighbours are Cl at 2.53, Cl at 2.53, Cl at 2.97, Cl at 3.40, Na at 3.47, Cs at 3.61 Å. The tries that converged had saddles at 0.955, 0.956 and 0.960 eV.

| Path (Å) | x | y | z | Energy (eV) |
| --- | --- | --- | --- | --- |
| 0.00 | 0.607 | -0.047 | 0.386 | 0.306 |
| 0.70 | 0.585 | -0.042 | 0.397 | 0.344 |
| 1.41 | 0.547 | -0.038 | 0.416 | 0.495 |
| 2.12 | 0.507 | -0.045 | 0.446 | 0.797 |
| 2.83 | 0.472 | -0.045 | 0.485 | 0.955 |
| 3.50 | 0.450 | -0.013 | 0.522 | 0.855 |
| 4.17 | 0.431 | 0.023 | 0.556 | 0.640 |
| 4.84 | 0.407 | 0.049 | 0.580 | 0.465 |
| 5.52 | 0.388 | 0.059 | 0.592 | 0.419 |

Hop 7 takes the ion from the site of atom 7 in cell [0 0 0] to that of atom 5. At the highest image its neighbours are Cl at 2.56, Cl at 2.56, Cl at 2.75, Cl at 3.10, Na at 3.16, Cs at 3.78 Å. The tries that converged had saddles at 0.924, 0.920 and 0.921 eV.

| Path (Å) | x | y | z | Energy (eV) |
| --- | --- | --- | --- | --- |
| 0.00 | 0.967 | 0.900 | 0.593 | 0.420 |
| 0.65 | 0.944 | 0.905 | 0.577 | 0.454 |
| 1.30 | 0.908 | 0.918 | 0.549 | 0.598 |
| 1.96 | 0.870 | 0.946 | 0.521 | 0.819 |
| 2.61 | 0.831 | 0.977 | 0.493 | 0.920 |
| 3.30 | 0.777 | 0.982 | 0.458 | 0.900 |
| 3.98 | 0.716 | 0.960 | 0.423 | 0.781 |
| 4.66 | 0.661 | 0.947 | 0.395 | 0.612 |
| 5.33 | 0.624 | 0.947 | 0.381 | 0.573 |

Hop 8 takes the ion from the site of atom 7 in cell [−1 −1 0] to that of atom 3. At the highest image its neighbours are Cl at 2.54, Cl at 2.57, Cl at 2.68, Cl at 3.39, Na at 3.40, Cs at 3.69 Å. The tries that converged had saddles at 0.829, 0.829 and 0.830 eV.

| Path (Å) | x | y | z | Energy (eV) |
| --- | --- | --- | --- | --- |
| 0.00 | 0.006 | -0.101 | 0.602 | 0.308 |
| 0.66 | 0.035 | -0.097 | 0.596 | 0.346 |
| 1.31 | 0.072 | -0.082 | 0.580 | 0.529 |
| 1.96 | 0.114 | -0.061 | 0.560 | 0.738 |
| 2.61 | 0.162 | -0.037 | 0.543 | 0.799 |
| 3.26 | 0.219 | -0.006 | 0.555 | 0.829 |
| 3.92 | 0.279 | 0.027 | 0.576 | 0.744 |
| 4.57 | 0.334 | 0.053 | 0.592 | 0.608 |
| 5.22 | 0.372 | 0.060 | 0.597 | 0.575 |

Hop 9 takes the ion from the site of atom 7 in cell [0 −1 0] to that of atom 4. At the highest image its neighbours are Cl at 2.52, Cl at 2.53, Cl at 2.75, Na at 3.22, Cl at 3.33, Cs at 3.64 Å. The tries that converged had saddles at 1.039, 1.039 and 1.036 eV.

| Path (Å) | x | y | z | Energy (eV) |
| --- | --- | --- | --- | --- |
| 0.00 | 0.991 | -0.104 | 0.601 | 0.371 |
| 0.85 | 1.003 | -0.103 | 0.587 | 0.413 |
| 1.70 | 1.031 | -0.087 | 0.552 | 0.668 |
| 2.53 | 1.063 | -0.059 | 0.514 | 0.962 |
| 3.36 | 1.071 | -0.016 | 0.470 | 1.036 |
| 4.09 | 1.052 | 0.026 | 0.435 | 0.923 |
| 4.80 | 1.034 | 0.063 | 0.403 | 0.707 |
| 5.51 | 1.015 | 0.086 | 0.379 | 0.586 |
| 6.20 | 1.005 | 0.098 | 0.372 | 0.572 |

Hop 10 takes the ion from the site of atom 4 in cell [−1 0 0] to that of atom 3. At the highest image its neighbours are Cl at 2.54, Cl at 2.54, Cl at 2.69, Cl at 3.14, Na at 3.25, Cs at 3.74 Å. The tries that converged had saddles at 0.634, 0.633 and 0.630 eV.

| Path (Å) | x | y | z | Energy (eV) |
| --- | --- | --- | --- | --- |
| 0.00 | 0.027 | 0.095 | 0.378 | 0.306 |
| 0.72 | 0.054 | 0.088 | 0.394 | 0.332 |
| 1.43 | 0.090 | 0.073 | 0.426 | 0.462 |
| 2.12 | 0.129 | 0.044 | 0.459 | 0.619 |
| 2.80 | 0.170 | 0.014 | 0.492 | 0.627 |
| 3.48 | 0.222 | 0.023 | 0.523 | 0.630 |
| 4.17 | 0.283 | 0.046 | 0.557 | 0.554 |
| 4.86 | 0.340 | 0.062 | 0.584 | 0.411 |
| 5.55 | 0.375 | 0.062 | 0.597 | 0.373 |

Hop 11 takes the ion from the site of atom 3 in cell [0 1 0] to that of atom 2. At the highest image its neighbours are Cl at 2.53, Cl at 2.56, Cl at 2.78, Li at 3.23, Cs at 3.53, Cl at 3.56 Å. The tries that converged had saddles at 0.855, 0.982 and 0.984 eV.

| Path (Å) | x | y | z | Energy (eV) |
| --- | --- | --- | --- | --- |
| 0.00 | 0.387 | 1.062 | 0.594 | 0.403 |
| 0.70 | 0.404 | 1.047 | 0.605 | 0.447 |
| 1.41 | 0.433 | 1.025 | 0.631 | 0.597 |
| 2.12 | 0.467 | 0.993 | 0.666 | 0.762 |
| 2.83 | 0.501 | 0.941 | 0.681 | 0.855 |
| 3.65 | 0.535 | 0.873 | 0.691 | 0.696 |
| 4.49 | 0.553 | 0.810 | 0.661 | 0.558 |
| 5.33 | 0.572 | 0.760 | 0.630 | 0.359 |
| 6.18 | 0.609 | 0.735 | 0.625 | 0.307 |

Hop 12 takes the ion from the site of atom 6 in cell [1 0 0] to that of atom 4. At the highest image its neighbours are Cl at 2.54, Cl at 2.59, Cl at 2.89, Cl at 3.12, Cl at 3.44, Na at 3.58 Å. The tries that converged had saddles at 0.594, 0.590 and 0.596 eV.

| Path (Å) | x | y | z | Energy (eV) |
| --- | --- | --- | --- | --- |
| 0.00 | 1.383 | 0.274 | 0.350 | 0.371 |
| 0.70 | 1.347 | 0.277 | 0.354 | 0.391 |
| 1.40 | 1.311 | 0.276 | 0.361 | 0.427 |
| 2.11 | 1.276 | 0.264 | 0.380 | 0.518 |
| 2.82 | 1.241 | 0.245 | 0.408 | 0.590 |
| 3.59 | 1.176 | 0.198 | 0.399 | 0.514 |
| 4.37 | 1.116 | 0.151 | 0.388 | 0.278 |
| 5.14 | 1.066 | 0.110 | 0.380 | 0.061 |
| 5.91 | 1.036 | 0.098 | 0.373 | 0.025 |

Hop 13 takes the ion from the site of atom 5 in cell [0 0 0] to that of atom 2. At the highest image its neighbours are Cl at 2.57, Cl at 2.64, Cl at 2.71, Cl at 3.26, Na at 3.48, Cs at 3.68 Å. The tries that converged had saddles at 0.762, 0.763 and 0.760 eV.

| Path (Å) | x | y | z | Energy (eV) |
| --- | --- | --- | --- | --- |
| 0.00 | 0.611 | 0.951 | 0.383 | 0.402 |
| 0.69 | 0.607 | 0.924 | 0.390 | 0.453 |
| 1.38 | 0.609 | 0.872 | 0.407 | 0.666 |
| 2.06 | 0.617 | 0.819 | 0.426 | 0.760 |
| 2.86 | 0.643 | 0.772 | 0.453 | 0.722 |
| 3.67 | 0.658 | 0.747 | 0.494 | 0.744 |
| 4.49 | 0.651 | 0.737 | 0.547 | 0.709 |
| 5.29 | 0.642 | 0.730 | 0.598 | 0.479 |
| 6.08 | 0.622 | 0.731 | 0.623 | 0.420 |

Hop 14 takes the ion from the site of atom 9 in cell [0 0 0] to that of atom 7. At the highest image its neighbours are Cl at 2.55, Cl at 2.56, Cl at 2.77, Cl at 3.29, Na at 3.31, Li at 3.68 Å. The tries that converged had saddles at 1.155, 1.283 and 1.284 eV.

| Path (Å) | x | y | z | Energy (eV) |
| --- | --- | --- | --- | --- |
| 0.00 | 0.991 | 0.665 | 0.836 | 0.572 |
| 0.97 | 0.984 | 0.674 | 0.821 | 0.587 |
| 1.94 | 0.979 | 0.694 | 0.788 | 0.787 |
| 2.90 | 0.959 | 0.727 | 0.748 | 1.025 |
| 3.87 | 0.916 | 0.775 | 0.704 | 1.155 |
| 4.86 | 0.929 | 0.830 | 0.657 | 1.100 |
| 5.85 | 0.961 | 0.878 | 0.619 | 0.809 |
| 6.83 | 0.977 | 0.899 | 0.602 | 0.618 |
| 7.81 | 0.994 | 0.902 | 0.595 | 0.517 |

Hop 15 takes the ion from the site of atom 6 in cell [0 0 0] to that of atom 3. At the highest image its neighbours are Cl at 2.53, Cl at 2.60, Cl at 2.84, Cl at 3.31, Na at 3.54, Cs at 3.64 Å. The tries that converged had saddles at 0.612, 0.612 and 0.612 eV.

| Path (Å) | x | y | z | Energy (eV) |
| --- | --- | --- | --- | --- |
| 0.00 | 0.399 | 0.274 | 0.346 | 0.305 |
| 0.73 | 0.390 | 0.271 | 0.365 | 0.346 |
| 1.45 | 0.373 | 0.271 | 0.402 | 0.509 |
| 2.18 | 0.365 | 0.269 | 0.449 | 0.612 |
| 3.07 | 0.347 | 0.254 | 0.499 | 0.536 |
| 3.96 | 0.362 | 0.222 | 0.532 | 0.550 |
| 4.84 | 0.373 | 0.157 | 0.558 | 0.463 |
| 5.73 | 0.381 | 0.092 | 0.582 | 0.132 |
| 6.62 | 0.387 | 0.060 | 0.600 | 0.026 |

Hop 16 takes the ion from the site of atom 8 in cell [0 0 0] to that of atom 6. At the highest image its neighbours are Cl at 2.52, Cl at 2.55, Cl at 2.82, Cs at 3.36, Cl at 3.56, Cs at 3.65 Å. The tries that converged had saddles at 0.869, 0.869 and 0.871 eV.

| Path (Å) | x | y | z | Energy (eV) |
| --- | --- | --- | --- | --- |
| 0.00 | 0.287 | 0.568 | 0.061 | 0.026 |
| 1.00 | 0.309 | 0.559 | 0.077 | 0.089 |
| 2.01 | 0.352 | 0.529 | 0.119 | 0.467 |
| 3.02 | 0.402 | 0.503 | 0.179 | 0.825 |
| 4.03 | 0.406 | 0.483 | 0.241 | 0.868 |
| 5.06 | 0.413 | 0.438 | 0.274 | 0.869 |
| 6.08 | 0.423 | 0.357 | 0.300 | 0.630 |
| 7.10 | 0.407 | 0.293 | 0.332 | 0.134 |
| 8.13 | 0.400 | 0.267 | 0.358 | 0.000 |

Hop 17 takes the ion from the site of atom 6 in cell [0 0 0] to that of atom 2. At the highest image its neighbours are Cl at 2.47, Cl at 2.79, Cl at 2.92, Cl at 3.10, Cs at 3.11, Cs at 3.65 Å. The tries that converged had saddles at 1.963, 1.825 and 2.114 eV.

| Path (Å) | x | y | z | Energy (eV) |
| --- | --- | --- | --- | --- |
| 0.00 | 0.399 | 0.269 | 0.342 | 0.402 |
| 1.20 | 0.413 | 0.277 | 0.358 | 0.433 |
| 2.41 | 0.453 | 0.293 | 0.407 | 0.844 |
| 3.62 | 0.518 | 0.322 | 0.474 | 1.413 |
| 4.83 | 0.603 | 0.394 | 0.523 | 1.825 |
| 6.24 | 0.637 | 0.496 | 0.600 | 1.460 |
| 7.65 | 0.646 | 0.605 | 0.618 | 0.882 |
| 9.06 | 0.639 | 0.702 | 0.616 | 0.163 |
| 10.48 | 0.623 | 0.726 | 0.621 | 0.025 |

Hop 18 takes the ion from the site of atom 8 in cell [0 0 0] to that of atom 5. At the highest image its neighbours are Cl at 2.50, Cl at 2.54, Cl at 3.12, Cs at 3.30, Cs at 3.34, Cl at 3.60 Å. The tries that converged had saddles at 1.906, 2.017 and 2.327 eV.

| Path (Å) | x | y | z | Energy (eV) |
| --- | --- | --- | --- | --- |
| 0.00 | 0.287 | 0.560 | 0.059 | 0.420 |
| 1.87 | 0.259 | 0.627 | 0.076 | 0.755 |
| 3.75 | 0.218 | 0.771 | 0.120 | 1.898 |
| 5.64 | 0.151 | 0.861 | 0.213 | 1.701 |
| 7.54 | 0.153 | 0.895 | 0.257 | 1.608 |
| 9.45 | 0.296 | 0.942 | 0.303 | 1.906 |
| 10.91 | 0.446 | 0.967 | 0.351 | 1.202 |
| 12.37 | 0.560 | 0.963 | 0.380 | 0.282 |
| 13.82 | 0.615 | 0.951 | 0.383 | 0.000 |

Hop 19 takes the ion from the site of atom 6 in cell [0 0 0] to that of atom 4. At the highest image its neighbours are Cl at 2.44, Cl at 2.73, Cl at 3.04, Cs at 3.17, Cs at 3.23, Na at 3.77 Å.

| Path (Å) | x | y | z | Energy (eV) |
| --- | --- | --- | --- | --- |
| 0.00 | 0.370 | 0.276 | 0.348 | 0.376 |
| 1.22 | 0.408 | 0.268 | 0.347 | 0.496 |
| 2.42 | 0.481 | 0.262 | 0.351 | 0.945 |
| 3.62 | 0.597 | 0.277 | 0.378 | 1.902 |
| 4.81 | 0.717 | 0.298 | 0.394 | 2.314 |
| 6.06 | 0.825 | 0.245 | 0.408 | 1.953 |
| 7.32 | 0.904 | 0.168 | 0.400 | 0.901 |
| 8.57 | 0.966 | 0.114 | 0.380 | 0.180 |
| 9.82 | 0.997 | 0.092 | 0.369 | 0.028 |

Hop 20 takes the ion from the site of atom 5 in cell [1 −1 0] to that of atom 4. At the highest image its neighbours are Cl at 2.50, Cl at 2.66, Cl at 2.94, Na at 3.42, Cs at 3.43, Cs at 3.54 Å. The tries that converged had saddles at 2.137 and 2.132 eV.

| Path (Å) | x | y | z | Energy (eV) |
| --- | --- | --- | --- | --- |
| 0.00 | 1.618 | -0.049 | 0.387 | 0.373 |
| 1.61 | 1.585 | -0.035 | 0.390 | 0.648 |
| 3.23 | 1.479 | -0.019 | 0.373 | 1.386 |
| 4.85 | 1.312 | -0.026 | 0.320 | 2.132 |
| 6.03 | 1.205 | -0.032 | 0.321 | 1.955 |
| 7.21 | 1.122 | 0.018 | 0.349 | 1.429 |
| 8.38 | 1.069 | 0.074 | 0.375 | 0.854 |
| 9.55 | 1.030 | 0.095 | 0.375 | 0.512 |
| 10.73 | 0.994 | 0.104 | 0.373 | 0.420 |

Hop 21 takes the ion from the site of atom 7 in cell [0 −1 0] to that of atom 3. At the highest image its neighbours are Cl at 2.50, Cl at 2.62, Cl at 2.83, Cs at 3.41, Na at 3.56, Cs at 3.76 Å.

| Path (Å) | x | y | z | Energy (eV) |
| --- | --- | --- | --- | --- |
| 0.00 | 0.990 | -0.106 | 0.601 | 0.307 |
| 1.63 | 0.980 | -0.097 | 0.617 | 0.472 |
| 3.24 | 0.935 | -0.064 | 0.643 | 0.995 |
| 4.84 | 0.862 | 0.014 | 0.682 | 1.935 |
| 6.43 | 0.738 | 0.042 | 0.721 | 2.350 |
| 8.17 | 0.575 | -0.004 | 0.721 | 1.989 |
| 9.92 | 0.454 | 0.027 | 0.667 | 1.397 |
| 11.67 | 0.381 | 0.058 | 0.599 | 0.803 |
| 13.42 | 0.368 | 0.063 | 0.591 | 0.571 |

Hop 22 takes the ion from the site of atom 7 in cell [−1 0 0] to that of atom 2. At the highest image its neighbours are Cl at 2.48, Cl at 2.74, Cl at 2.81, Cs at 3.17, Cs at 3.49, Li at 3.50 Å.

| Path (Å) | x | y | z | Energy (eV) |
| --- | --- | --- | --- | --- |
| 0.00 | -0.015 | 0.902 | 0.603 | 0.401 |
| 1.47 | 0.010 | 0.897 | 0.601 | 0.502 |
| 2.94 | 0.079 | 0.869 | 0.602 | 1.079 |
| 4.43 | 0.168 | 0.793 | 0.595 | 2.196 |
| 5.92 | 0.285 | 0.719 | 0.600 | 2.521 |
| 7.33 | 0.432 | 0.724 | 0.633 | 2.049 |
| 8.75 | 0.549 | 0.748 | 0.633 | 1.140 |
| 10.18 | 0.616 | 0.737 | 0.629 | 0.623 |
| 11.61 | 0.626 | 0.729 | 0.626 | 0.573 |

A hop's forward barrier is its saddle less its start, and its backward one the saddle less its end. The last column is the furthest that any other atom ends from where it began, which is large when the hop rearranges its surroundings.

| Hop | Length (Å) | Start (eV) | Saddle (eV) | End (eV) | Forward (eV) | Back (eV) | Steps | Others move (Å) |
| --- | --- | --- | --- | --- | --- | --- | --- | --- |
| 1 | 3.85 | 0.002 | 0.661 | 0.521 | 0.660 | 0.141 | 63 | 0.65 |
| 2 | 3.86 | 0.402 | 0.726 | 0.572 | 0.323 | 0.153 | 58 | 0.34 |
| 3 | 3.89 | 0.399 | 0.759 | 0.517 | 0.360 | 0.242 | 52 | 0.45 |
| 4 | 3.92 | 0.373 | 0.697 | 0.419 | 0.324 | 0.277 | 60 | 0.59 |
| 5 | 3.93 | 0.420 | 0.911 | 0.026 | 0.491 | 0.885 | 61 | 0.54 |
| 6 | 3.96 | 0.306 | 0.955 | 0.419 | 0.649 | 0.535 | 59 | 0.35 |
| 7 | 3.98 | 0.420 | 0.920 | 0.573 | 0.500 | 0.347 | 52 | 0.49 |
| 8 | 3.99 | 0.308 | 0.829 | 0.575 | 0.521 | 0.254 | 44 | 0.42 |
| 9 | 4.01 | 0.371 | 1.036 | 0.572 | 0.665 | 0.464 | 71 | 0.56 |
| 10 | 4.03 | 0.306 | 0.630 | 0.373 | 0.325 | 0.257 | 54 | 0.44 |
| 11 | 4.12 | 0.403 | 0.855 | 0.307 | 0.452 | 0.547 | 62 | 0.41 |
| 12 | 4.14 | 0.371 | 0.590 | 0.025 | 0.219 | 0.565 | 56 | 0.48 |
| 13 | 4.21 | 0.402 | 0.760 | 0.420 | 0.358 | 0.340 | 57 | 0.41 |
| 14 | 4.22 | 0.572 | 1.155 | 0.517 | 0.583 | 0.638 | 127 | 0.58 |
| 15 | 4.29 | 0.305 | 0.612 | 0.026 | 0.306 | 0.585 | 60 | 0.47 |
| 16 | 5.11 | 0.026 | 0.869 | 0.000 | 0.843 | 0.869 | 51 | 0.54 |
| 17 | 5.28 | 0.402 | 1.825 | 0.025 | 1.422 | 1.799 | 87 | 0.59 |
| 18 | 5.31 | 0.420 | 1.906 | 0.000 | 1.486 | 1.906 | 255 | 0.59 |
| 19 | 5.83 | 0.376 | 2.314 | 0.028 | 1.938 | 2.286 | 100 | 0.80 |
| 20 | 5.84 | 0.373 | 2.132 | 0.420 | 1.759 | 1.712 | 106 | 0.52 |
| 21 | 5.85 | 0.307 | 2.350 | 0.571 | 2.044 | 1.779 | 270 | 0.64 |
| 22 | 6.09 | 0.401 | 2.521 | 0.573 | 2.120 | 1.948 | 151 | 0.65 |

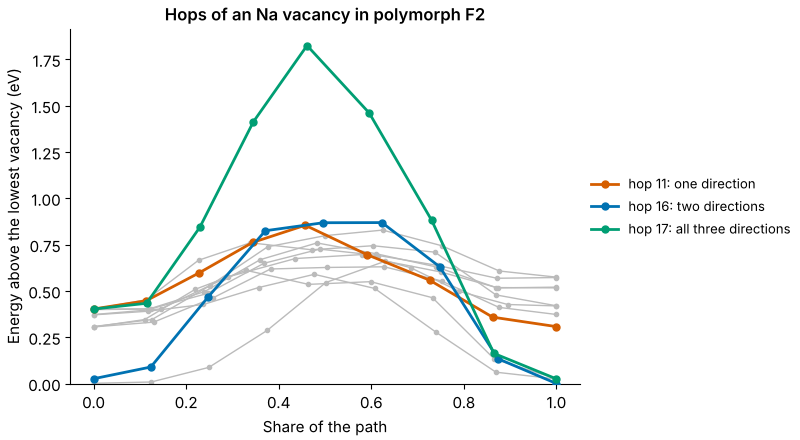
The energy along the ten lowest hops of an Na vacancy in polymorph F2, and 2 more that open a way across, with a point for each image of the band. The coloured ones are those that first open a way across the crystal.

The ends also give a vacancy's energy on each kind of site. Where the lowest and highest differ, the vacancy can relax in more than one way.

| Atoms | Lowest end (eV) | Highest end (eV) |
| --- | --- | --- |
| 8 | 0.000 | 0.002 |
| 6 | 0.025 | 0.028 |
| 3 | 0.305 | 0.308 |
| 4 | 0.371 | 0.376 |
| 2 | 0.399 | 0.403 |
| 5 | 0.419 | 0.420 |
| 9 | 0.517 | 0.521 |
| 7 | 0.571 | 0.575 |

An easy hop may only rattle a vacancy between two sites. So the hops and their copies under the symmetry were added in order of their saddles, until they joined a site to its own image in another cell. That saddle, measured from the lowest vacancy, is the barrier to crossing the crystal.

| Crosses | Barrier (eV) | Set by hop |
| --- | --- | --- |
| along [1 0 0] | 0.855 | 11 |
| within the (0 1 1) planes | 0.869 | 16 |
| in all three directions | 1.825 | 17 |

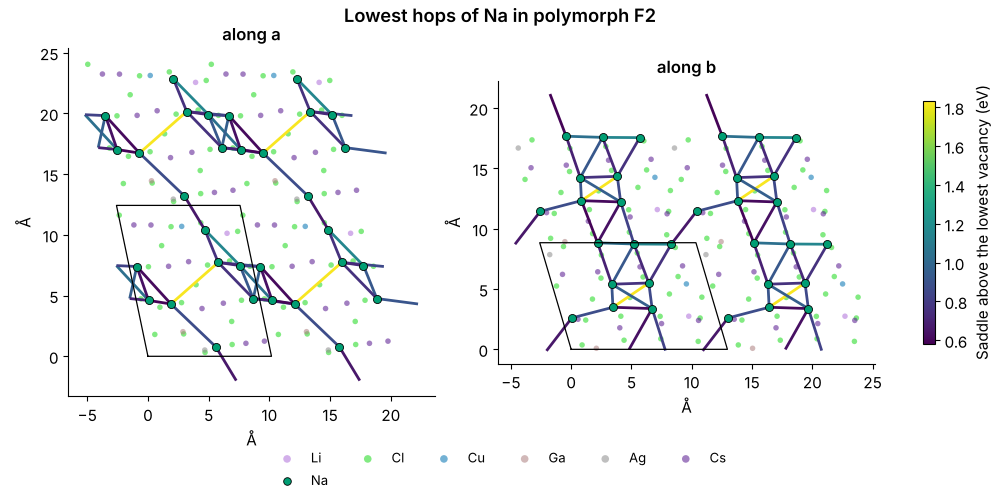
The Na sites of polymorph F2 (outlined) and the hops between them whose saddles lie at most 1.82 eV above the lowest vacancy, drawn as straight lines and coloured by that height. They cross the crystal in all three directions. The black outline is the smallest cell (a, b, c = 9.22, 10.18, 13.20 Å; α, β, γ = 101°, 106°, 91°), whose axes needn't be the conventional cell's. Hops that overlap in projection may lie at different depths.

A vacancy's strain and charge reach its images, so the limiting hops were found again in 2×2×2 cells (320 sites, 17.7 Å wide). The largest of the changes in a hop's forward barrier, its backward barrier and its saddle's height above the band's lowest point is taken as the error, or 0.01 eV if it's less.

| Hop | The band's energies in the larger box (eV) | Forward and back there (eV) | In the first box (eV) |
| --- | --- | --- | --- |
| 11 | 0.000, 0.039, 0.187, 0.350, 0.452, 0.287, 0.147, -0.047, -0.096 | 0.452, 0.548 | 0.452, 0.547 |
| 16 | 0.000, 0.056, 0.412, 0.786, 0.840, 0.839, 0.633, 0.107, -0.029 | 0.840, 0.869 | 0.843, 0.869 |
| 17 | 0.000, 0.079, 0.552, 1.102, 1.453, 1.131, 0.553, -0.161, -0.367 | 1.453, 1.820 | 1.422, 1.799 |

An Na vacancy crosses the crystal along [1 0 0] over 0.85 ± 0.01 eV, within the (0 1 1) planes over 0.87 ± 0.01 eV and in all three directions over 1.82 ± 0.03 eV. The error is the change in the limiting hop's own barrier in a larger box,
  though a way in more directions may need an earlier row's hop too, and share its error. It leaves out any change in that hop's height above the lowest vacancy, and the potential's own error.

With no vacancies put in, no diffusion of Na through the framework was resolved in 40 ps at up to 675 K.

### Diffusion of Cl with vacancies

A perfect crystal this small has no vacancies, so 3 of its 160 Cl ions were taken out, the first at random and the rest far from it, and the cell was given a charge of +3. That stands for a doped sample whose dopants don't trap the vacancies. Each run had the lattice of the perfect crystal at its temperature, settled for 10 ps and was followed for 120 ps. D is a sixth of the slope of the mean squared displacement, between a tenth and four tenths of the run, with an error from resampling the ions. A hop is a move of over 1.8 Å in 2 ps. A run counts if under a tenth of the other atoms ended over 2 Å from where they began, and either D is over three times its error with ten ions beyond 2 Å, or over twice its error with five beyond 6 Å.

| Time (ps) | 490 K (Å²) | 530 K (Å²) | 580 K (Å²) | 630 K (Å²) | 680 K (Å²) |
| --- | --- | --- | --- | --- | --- |
| 0.1 | 0.213 | 0.234 | 0.256 | 0.283 | 0.306 |
| 0.2 | 0.342 | 0.384 | 0.426 | 0.483 | 0.532 |
| 0.3 | 0.365 | 0.412 | 0.462 | 0.536 | 0.597 |
| 0.6 | 0.428 | 0.480 | 0.543 | 0.643 | 0.710 |
| 1.1 | 0.403 | 0.453 | 0.519 | 0.636 | 0.701 |
| 2.0 | 0.373 | 0.431 | 0.491 | 0.616 | 0.667 |
| 3.6 | 0.405 | 0.463 | 0.529 | 0.660 | 0.715 |
| 6.6 | 0.403 | 0.480 | 0.551 | 0.694 | 0.750 |
| 12.0 | 0.413 | 0.514 | 0.601 | 0.771 | 0.821 |
| 18.0 | 0.444 | 0.552 | 0.657 | 0.828 | 0.904 |
| 24.0 | 0.468 | 0.563 | 0.700 | 0.908 | 0.986 |
| 30.0 | 0.473 | 0.609 | 0.756 | 0.967 | 1.071 |
| 36.0 | 0.515 | 0.644 | 0.772 | 0.991 | 1.196 |
| 42.0 | 0.522 | 0.683 | 0.785 | 1.016 | 1.239 |
| 48.0 | 0.518 | 0.660 | 0.764 | 0.996 | 1.359 |

The Nernst–Einstein conductivity is σ = n q² D / kT, which takes the ions to move independently. The second conductivity uses the displacement of all the ions together over 5 ps, which includes their correlations but is noisier, and counts hops that are later undone. Where under two ions went beyond 6 Å, the motion may be only local, and both are upper limits.

| T (K) | Hops | Ions beyond 2 Å | Beyond 6 Å | Other atoms moved (%) | D (cm²/s) | Principal values of D (cm²/s) | σ, independent (S/cm) | σ, together (S/cm) |
| --- | --- | --- | --- | --- | --- | --- | --- | --- |
| 490 | 5 | 5 | 0 | 0 | not resolved |  |  |  |
| 530 | 15 | 7 | 0 | 0 | not resolved |  |  |  |
| 580 | 18 | 3 | 0 | 0 | not resolved |  |  |  |
| 630 | 38 | 7 | 0 | 1 | not resolved |  |  |  |
| 680 | 20 | 18 | 0 | 0 | at most 2.48e-7 ± 6.68e-8 | 3.77e-7, 2.49e-7, 1.17e-7 | 1.03e-2 | 5.13e-2 ± 5.97e-3 |

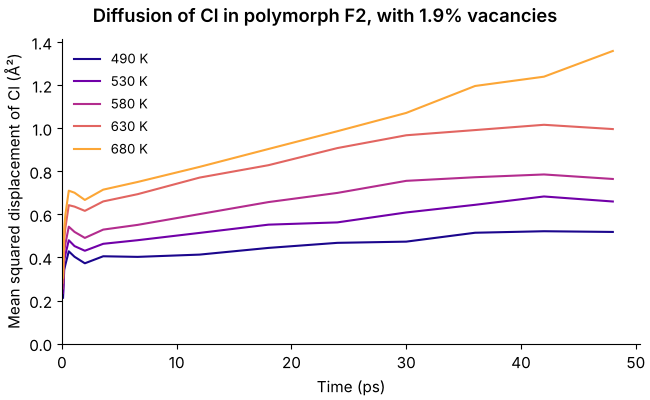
The mean squared displacement of Cl in polymorph F2 with 1.9% of its sites empty.

At 680 K the slope is 0.01486 Å²/ps, so D = 0.01486/6 Å²/ps = 2.48 × 10⁻⁷ cm²/s. There n = 157/10307 Å³ = 1.52 × 10²² cm⁻³, q = e and kT = 0.0586 eV. So σ = 1.52 × 10²² × 1.602 × 10⁻¹⁹ × 2.48 × 10⁻⁷ / 0.0586 = 1.03 × 10⁻² S/cm.

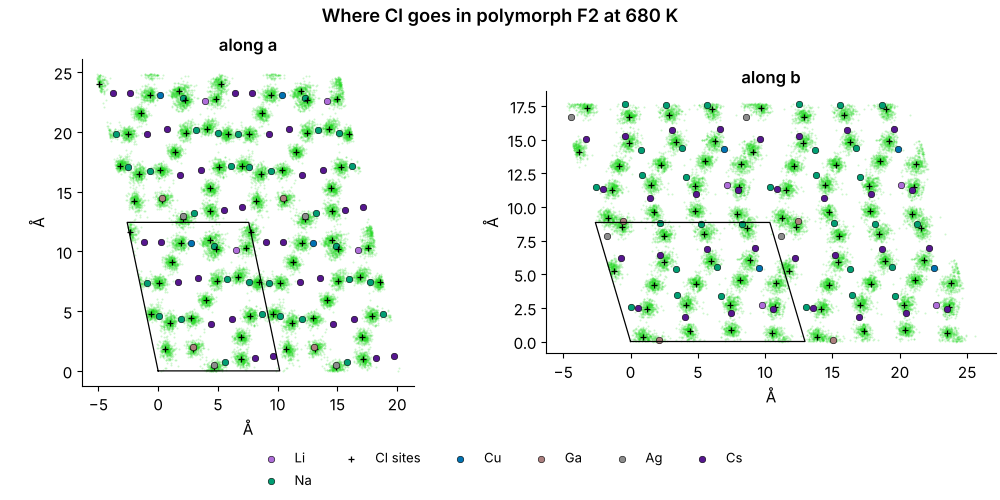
The positions that Cl took in polymorph F2 at 680 K (small dots), from 40 frames folded into one cell and repeated. Crosses are its sites at rest, and circles the other atoms.

With 3 vacancies on 160 Cl sites (1.9%), Cl has a D of at most 2.5 × 10⁻⁷ cm²/s at 680 K, which by Nernst and Einstein is a conductivity of at most 1.0 × 10⁻² S/cm. Under three of the runs that count showed ions travelling beyond 6 Å, which is too few for an activation energy. In no run that counts did two ions go beyond 6 Å, so transport over long distances wasn't shown, and the conductivity may be only an upper limit. The number of vacancies was chosen and not calculated, and an undoped crystal would usually have far fewer and conduct less.

## NMR shieldings of Cs8Na8LiGaCuAgCl20, polymorph F2

A magnetic field drives currents in the electrons, whose own field at a nucleus is −σB. The shielding tensor σ has principal values σ₁₁ ≤ σ₂₂ ≤ σ₃₃. Their mean is the isotropic shielding, which places a line under fast spinning. The span σ₃₃ − σ₁₁ and the skew, 3(mean − σ₂₂)/span, give the shape of a powder's line at rest. A spectrum shows shifts and not shieldings, δ = σ(reference) − σ, so each reference here is calculated too.

VASP finds the currents by linear response with gauge-including projectors (GIPAW), at a cutoff of 600 eV and with scalar relativity. It has that response neither for hybrids nor with the kinetic-energy density, so the functional is r²SCAN-L, the form of r²SCAN that takes the density's Laplacian in its place, on the structures as r²SCAN+rVV10 relaxed them. Its gaps are too narrow, which tends to stretch the differences between sites. The k-meshes are moved off Γ, which makes them converge faster, and each crystal is run on two. Their difference is the error bar, which leaves out the functional's error, vibrations and spin–orbit coupling.

VASP lists each atom's tensor without and with the field of the sample's own magnetisation. The first is used here, and that field is added for a sphere from the valence electrons' susceptibility, since spherical cores add nothing to another nucleus's isotropic shielding. VASP has two approximations to that susceptibility, and this is the one called vGv, whereas its own second column takes pGv. The tensors are then averaged over the crystal's symmetry, of which VASP may use only a part.

Ordering of polymorph F2: F2-1, P1, 40 atoms, standing for orderings with 95% of the polymorph's weight at 300 K. Taken as metals: Cu, Ag.

For reference, NaCl, CsCl, Cs2LiCl3, CsGaCl4, Cu and Ag are relaxed in the same way and put through the same calculation. They made up the lowest mixture of competing phases at 0 K in the learned potential of the structure search. DFT may favour another mixture, so a sample that split could hold other phases, with other spectra.

### Cs8Na8LiGaCuAgCl20, polymorph F2, ordering F2-1

Within 0.02 Å its space group is P1, and its cell of 40 atoms has these vectors in Å, which fix x, y and z: a₁ = (9.1866, 0.0000, 0.0000); a₂ = (-0.3004, 10.2359, 0.0000); a₃ = (-3.7577, -2.7046, 12.3289). Each atom's number in VASP's tables for this cell (a supercell has its own), its site and its fractional coordinates are:

```
  1 Li1   0.32484 0.21747 0.96679
  2 Na1   0.39864 0.42818 0.74887
  3 Na2   0.99906 0.04384 0.99196
  4 Na3   0.28745 0.92679 0.20929
  5 Na4   0.61734 0.31227 0.53338
  6 Na5   0.00932 0.46155 0.51943
  7 Na6   0.39984 0.63835 0.49958
  8 Na7   0.63501 0.09404 0.77349
  9 Na8   0.00033 0.26466 0.75160
 10 Cl1   0.11324 0.51905 0.74444
 11 Cl2   0.98692 0.77928 0.01507
 12 Cl3   0.69333 0.34327 0.74881
 13 Cl4   0.53972 0.66459 0.88735
 14 Cl5   0.31425 0.03092 0.04431
 15 Cl6   0.08765 0.30269 0.97872
 16 Cl7   0.97559 0.45851 0.29473
 17 Cl8   0.69048 0.03389 0.96877
 18 Cl9   0.51066 0.37477 0.08587
 19 Cl10  0.28561 0.69675 0.30205
 20 Cl11  0.04685 0.07422 0.22853
 21 Cl12  0.89208 0.21712 0.52290
 22 Cl13  0.59977 0.82743 0.17913
 23 Cl14  0.47554 0.09609 0.38213
 24 Cl15  0.32054 0.40259 0.53318
 25 Cl16  0.09397 0.72533 0.50991
 26 Cl17  0.91769 0.00571 0.75760
 27 Cl18  0.66989 0.53779 0.47023
 28 Cl19  0.49792 0.87440 0.62748
 29 Cl20  0.32461 0.18909 0.78370
 30 Cu1   0.63254 0.85441 0.02420
 31 Ga1   0.01868 0.69141 0.31506
 32 Ag1   0.90081 0.83903 0.19310
 33 Cs1   0.28908 0.60721 0.02097
 34 Cs2   0.79000 0.68629 0.74686
 35 Cs3   0.30227 0.33784 0.25411
 36 Cs4   0.80470 0.48136 0.02400
 37 Cs5   0.20739 0.06058 0.50317
 38 Cs6   0.70528 0.17637 0.23589
 39 Cs7   0.25966 0.85682 0.78604
 40 Cs8   0.73424 0.87989 0.46682
```

| Site | Atoms in the cell | Neighbours (within 1.2 times either atom's nearest, as they are or scaled by covalent radii, with no atom but hydrogen between; a cation among anions lists only those) |
| --- | --- | --- |
| Li1 | 1 | 4 Cl at 2.30–2.41 Å |
| Na1 | 1 | 5 Cl at 2.68–2.87 Å |
| Na2 | 1 | 6 Cl at 2.76–2.97 Å |
| Na3 | 1 | 5 Cl at 2.67–3.18 Å |
| Na4 | 1 | 5 Cl at 2.67–2.90 Å |
| Na5 | 1 | 6 Cl at 2.71–3.15 Å |
| Na6 | 1 | 5 Cl at 2.63–3.00 Å |
| Na7 | 1 | 5 Cl at 2.66–3.07 Å |
| Na8 | 1 | 6 Cl at 2.76–3.03 Å |
| Cl1 | 1 | 3 Na at 2.78–2.80 Å; 3 Cs at 3.46–3.55 Å |
| Cl2 | 1 | 1 Ag at 2.65 Å; 1 Na at 2.79 Å; 3 Cs at 3.32–3.48 Å |
| Cl3 | 1 | 4 Na at 2.67–2.95 Å; 2 Cs at 3.46–3.60 Å |
| Cl4 | 1 | 1 Cu at 2.32 Å; 1 Na at 2.76 Å; 4 Cs at 3.36–3.43 Å |
| Cl5 | 1 | 1 Li at 2.35 Å; 2 Na at 2.67–2.79 Å; 1 Cs at 3.40 Å; 2 Cs at 3.78–3.81 Å |
| Cl6 | 1 | 1 Li at 2.41 Å; 2 Na at 2.80–2.81 Å; 3 Cs at 3.35–3.54 Å |
| Cl7 | 1 | 1 Ga at 2.36 Å; 1 Na at 2.88 Å; 3 Cs at 3.42–3.57 Å |
| Cl8 | 1 | 1 Cu at 2.21 Å; 2 Na at 2.67–2.76 Å; 1 Cs at 3.50 Å |
| Cl9 | 1 | 1 Li at 2.30 Å; 4 Cs at 3.25–3.38 Å |
| Cl10 | 1 | 1 Ga at 2.51 Å; 2 Na at 2.71–2.86 Å; 2 Cs at 3.62–3.64 Å |
| Cl11 | 1 | 1 Ag at 2.61 Å; 2 Na at 2.76–2.97 Å; 3 Cs at 3.36–3.53 Å |
| Cl12 | 1 | 3 Na at 2.71–2.83 Å; 3 Cs at 3.40–3.61 Å |
| Cl13 | 1 | 1 Cu at 2.21 Å; 1 Ag at 2.72 Å; 1 Na at 3.18 Å; 3 Cs at 3.46–3.56 Å |
| Cl14 | 1 | 2 Na at 2.68 Å; 4 Cs at 3.34–3.44 Å |
| Cl15 | 1 | 4 Na at 2.66–2.90 Å; 2 Cs at 3.54–3.56 Å |
| Cl16 | 1 | 1 Ga at 2.41 Å; 2 Na at 2.83–3.00 Å; 3 Cs at 3.49–3.65 Å |
| Cl17 | 1 | 3 Na at 2.76–2.90 Å; 3 Cs at 3.40–3.66 Å |
| Cl18 | 1 | 3 Na at 2.68–3.15 Å; 2 Cs at 3.50–3.55 Å; 1 Cs at 3.94 Å |
| Cl19 | 1 | 2 Na at 2.63–2.66 Å; 4 Cs at 3.44–3.53 Å |
| Cl20 | 1 | 1 Li at 2.37 Å; 1 Na at 2.68 Å; 2 Na at 3.03–3.07 Å; 2 Cs at 3.44–3.50 Å |
| Cu1 | 1 | 3 Cl at 2.21–2.32 Å |
| Ga1 | 1 | 3 Cl at 2.36–2.51 Å |
| Ag1 | 1 | 3 Cl at 2.61–2.72 Å |
| Cs1 | 1 | 7 Cl at 3.26–3.64 Å |
| Cs2 | 1 | 7 Cl at 3.36–3.60 Å |
| Cs3 | 1 | 9 Cl at 3.38–3.94 Å |
| Cs4 | 1 | 6 Cl at 3.25–3.52 Å |
| Cs5 | 1 | 7 Cl at 3.34–3.58 Å |
| Cs6 | 1 | 8 Cl at 3.32–3.81 Å |
| Cs7 | 1 | 7 Cl at 3.40–3.55 Å |
| Cs8 | 1 | 7 Cl at 3.40–3.66 Å |

The main mesh makes the crystal repeat after at least 13.2 Å, with 4 k-points. On it r²SCAN-L's least direct gap is 2.92 eV. VASP's susceptibility, in 10⁻⁶ cm³ per mole of cells, and its tensors, in ppm, are:

```
Approximate magnetic susceptibility, vGv (10^-6 cm^3/mole)
     1       -669.745963          1.426295          1.526707
     2          1.854545       -662.187803          1.217590
     3          0.667756          1.425490       -659.539888

CSA tensor (J. Mason, Solid State Nucl. Magn. Reson. 2, 285 (1993))
  for chemical shielding  (including the isotropic core contribution)
  BDIR labels direction of applied magnetic field (i.e. B0)
  For BDIR==1, B0 along x-axis, etc.
  Induced field listed along cartesian directions for each BDIR
 ------------------------------------------------------------------------------------------
                 EXCLUDING G=0 CONTRIBUTION              INCLUDING G=0 CONTRIBUTION
 ------------------------------------------------------------------------------------------
  ion  BDIR            X           Y           Z                X           Y           Z
          (   iso_shield        span        skew ) (   iso_shield        span        skew )
 ------------------------------------------------------------------------------------------
    1     1      78.1955      0.9869     -0.0666          88.5756      0.9777     -0.0909
          2       1.0868     80.3336      0.0738           1.0718     90.6390      0.0549
          3      -0.1515     -0.0271     81.7245          -0.1590     -0.0453     92.0229
          (      80.0846      3.9557     -0.5073 ) (      90.4125      3.8788     -0.5004 )
    2     1     540.7746      3.2670      0.0021         551.1546      3.2577     -0.0221
          2       3.2390    551.1089      0.8942           3.2240    561.4143      0.8753
          3       0.4600      1.0437    549.1820           0.4526      1.0255    559.4804
          (     547.0218     12.5235     -0.4429 ) (     557.3497     12.4345     -0.4421 )
    3     1     556.7505      2.5006      2.1543         567.1305      2.4914      2.1301
          2       3.5392    554.6695     -3.4183           3.5242    564.9749     -3.4372
          3       1.3580     -2.5115    548.4923           1.3506     -2.5297    558.7907
          (     553.3041     12.3947     -0.2843 ) (     563.6320     12.4362     -0.2858 )
    4     1     547.7913      2.6500     -1.1667         558.1713      2.6408     -1.1910
          2       2.6924    553.3484     -4.7827           2.6774    563.6538     -4.8015
          3      -0.8639     -5.0209    556.5535          -0.8713     -5.0391    566.8519
          (     552.5644     13.9634      0.4372 ) (     562.8923     13.9115      0.4478 )
    5     1     529.9422      3.9370      0.5153         540.3222      3.9278      0.4911
          2       3.9843    545.0875      1.1958           3.9693    555.3929      1.1769
          3       0.5196      1.2342    548.9237           0.5121      1.2160    559.2221
          (     541.3178     20.4634     -0.6214 ) (     551.6457     20.3662     -0.6229 )
    6     1     550.2549      7.7080     -1.2109         560.6349      7.6988     -1.2352
          2       5.7369    561.5499     -2.7073           5.7219    571.8553     -2.7262
          3      -0.4924     -2.5031    556.4812          -0.4998     -2.5213    566.7795
          (     556.0953     18.3930      0.0690 ) (     566.4232     18.3383      0.0761 )
    7     1     528.5650      4.6688      2.5473         538.9450      4.6596      2.5230
          2       4.1935    557.2089      3.1026           4.1785    567.5143      3.0837
          3       2.4783      3.4181    540.8735           2.4709      3.3999    551.1719
          (     542.2158     31.0293      0.1709 ) (     552.5437     30.9405      0.1736 )
    8     1     534.9002      5.2908      1.1921         545.2802      5.2816      1.1678
          2       5.2887    558.5976     -0.7049           5.2737    568.9030     -0.7238
          3       1.5541     -0.1004    549.1862           1.5466     -0.1186    559.4846
          (     547.5613     26.0838     -0.2018 ) (     557.8893     26.0049     -0.1988 )
    9     1     549.9110      4.3322      0.4601         560.2910      4.3229      0.4359
          2       3.5282    560.6585     -2.5218           3.5132    570.9639     -2.5407
          3       0.4467     -2.3990    558.2794           0.4393     -2.4172    568.5777
          (     556.2830     14.5140     -0.2273 ) (     566.6109     14.4544     -0.2189 )
   10     1     904.0852    -23.2356     -0.5326         914.4652    -23.2449     -0.5569
          2     -27.5274    910.1689     17.8179         -27.5424    920.4743     17.7991
          3       5.4372     14.5657    913.1998           5.4297     14.5475    923.4981
          (     909.1513     60.8011     -0.1780 ) (     919.4792     60.7884     -0.1773 )
   11     1     850.1007     13.6696     -0.9752         860.4807     13.6604     -0.9995
          2      13.0387    864.6766     26.9421          13.0237    874.9820     26.9232
          3      -6.9675     34.0833    802.4400          -6.9749     34.0652    812.7383
          (     839.0724     92.3479     -0.2722 ) (     849.4004     92.3282     -0.2740 )
   12     1     937.3252     15.1112      5.0562         947.7052     15.1020      5.0319
          2      14.2911    963.4721     10.2145          14.2761    973.7775     10.1956
          3       2.7135      9.8708    978.6541           2.7061      9.8527    988.9524
          (     959.8171     55.2263     -0.1614 ) (     970.1450     55.1300     -0.1617 )
   13     1     938.7168    -50.4393      1.0106         949.0968    -50.4485      0.9863
          2     -48.0918    849.6175    -39.3118         -48.1068    859.9229    -39.3307
          3      -7.6022    -32.4145    834.2542          -7.6096    -32.4327    844.5526
          (     874.1961    165.3490      0.1756 ) (     884.5241    165.4427      0.1754 )
   14     1     904.6924     -5.8893    -20.3175         915.0724     -5.8985    -20.3417
          2     -19.1526    891.7251     17.5952         -19.1676    902.0305     17.5764
          3     -11.8628     17.3993    922.2727         -11.8702     17.3811    932.5711
          (     906.2301     58.9310      0.5535 ) (     916.5580     58.9373      0.5527 )
   15     1     907.1328    -19.4604      1.0597         917.5129    -19.4696      1.0354
          2     -15.3736    911.1290     18.2643         -15.3886    921.4344     18.2455
          3       4.7733     17.6784    874.3945           4.7658     17.6603    884.6928
          (     897.5521     64.5074     -0.0457 ) (     907.8800     64.5245     -0.0455 )
   16     1     683.7524     17.3856    -31.5167         694.1324     17.3764    -31.5410
          2      19.5372    874.5546     14.1198          19.5222    884.8600     14.1009
          3     -18.9227     14.5509    686.8005         -18.9301     14.5327    697.0989
          (     748.3692    219.5631      0.5172 ) (     758.6971    219.5340      0.5170 )
   17     1    1034.6646    -16.0750     16.7410        1045.0446    -16.0842     16.7167
          2     -50.1764    968.4120      9.2568         -50.1914    978.7174      9.2379
          3       1.2885    -16.3742    967.1701           1.2810    -16.3924    977.4685
          (     990.0822     94.8370      0.7608 ) (    1000.4101     94.9034      0.7611 )
   18     1     856.0702    -19.1468    -23.6725         866.4502    -19.1560    -23.6968
          2     -21.7119    817.8192    -61.3233         -21.7269    828.1246    -61.3422
          3     -29.9203    -61.3401    765.2222         -29.9277    -61.3583    775.5206
          (     813.0372    148.2520     -0.8998 ) (     823.3651    148.3500     -0.8991 )
   19     1     922.6318    -17.6480      3.4797         933.0118    -17.6572      3.4555
          2      -4.1542    750.5977     11.0492          -4.1692    760.9031     11.0303
          3     -10.2405     11.2137    761.1051         -10.2479     11.1955    771.4035
          (     811.4449    180.1903      0.7286 ) (     821.7728    180.2524      0.7292 )
   20     1     915.0353     -4.0600    -35.7084         925.4153     -4.0692    -35.7327
          2      -6.5214    891.2832     19.9320          -6.5364    901.5886     19.9131
          3     -20.7986      9.1867    894.0796         -20.8061      9.1685    904.3780
          (     900.1327     68.0515      0.3563 ) (     910.4606     68.0902      0.3573 )
   21     1     936.0357    -17.5077      6.1872         946.4157    -17.5169      6.1630
          2     -19.2376    926.0719     17.9255         -19.2526    936.3773     17.9067
          3       6.9256     18.3660    908.0956           6.9182     18.3478    918.3939
          (     923.4011     59.8399     -0.2251 ) (     933.7290     59.8674     -0.2235 )
   22     1     981.1471    -62.9701     77.1534         991.5271    -62.9793     77.1291
          2     -31.7550   1013.5288     17.1838         -31.7700   1023.8342     17.1650
          3      64.0732     58.9441    947.2854          64.0658     58.9259    957.5838
          (     980.6537    182.4687     -0.7234 ) (     990.9817    182.4764     -0.7226 )
   23     1     904.2948     -9.0015    -19.9623         914.6748     -9.0107    -19.9866
          2     -10.5166    856.1524    -29.6820         -10.5316    866.4578    -29.7009
          3     -20.9749    -32.2209    828.7885         -20.9824    -32.2391    839.0869
          (     863.0785    105.9638     -0.3675 ) (     873.4065    106.0674     -0.3670 )
   24     1     935.5237      9.0581      0.0587         945.9037      9.0489      0.0344
          2      11.5387    964.7307      0.7879          11.5237    975.0361      0.7690
          3      -3.1724      1.4658    959.7461          -3.1798      1.4476    970.0445
          (     953.3335     35.9041     -0.5422 ) (     963.6614     35.8274     -0.5413 )
   25     1     708.8845     23.5960     22.7867         719.2645     23.5868     22.7625
          2      24.8015    709.9856    -10.7068          24.7865    720.2910    -10.7256
          3       7.9823     -7.6921    902.6959           7.9748     -7.7103    912.9943
          (     773.8554    220.3466      0.5489 ) (     784.1833    220.2891      0.5490 )
   26     1     912.9267    -10.8357     14.0068         923.3067    -10.8449     13.9825
          2      -3.7040    942.0237     13.0124          -3.7190    952.3291     12.9935
          3      11.2344     17.9997    894.5582          11.2270     17.9815    904.8566
          (     916.5029     63.8548     -0.1334 ) (     926.8308     63.8231     -0.1346 )
   27     1     918.5473     17.7237      1.9777         928.9273     17.7145      1.9534
          2      16.5926    947.1270     16.0361          16.5776    957.4324     16.0172
          3       4.1447     16.1029    950.4481           4.1373     16.0847    960.7464
          (     938.7074     58.9142      0.0802 ) (     949.0354     58.8230      0.0802 )
   28     1     937.3025    -15.9827    -15.0917         947.6825    -15.9919    -15.1160
          2     -16.9093    864.0166    -22.0416         -16.9243    874.3220    -22.0605
          3     -15.6124    -22.8487    876.0418         -15.6198    -22.8669    886.3402
          (     892.4537    101.0794     -0.0216 ) (     902.7816    101.1821     -0.0213 )
   29     1     922.3497     10.3889     -0.9888         932.7297     10.3797     -1.0130
          2      10.0266    969.5250      8.4959          10.0116    979.8304      8.4770
          3      -3.0813     11.1521    960.0576          -3.0887     11.1340    970.3559
          (     950.6441     56.9671     -0.2461 ) (     960.9720     56.8733     -0.2461 )
   30     1     156.0345    385.1256   -243.8117         166.4145    385.1164   -243.8359
          2     439.7504    308.7881   -373.3847         439.7354    319.0935   -373.4036
          3    -129.4225   -388.6718    884.7501        -129.4300   -388.6900    895.0485
          (     449.8576   1399.7256      0.2212 ) (     460.1855   1399.6978      0.2213 )
   31     1    1510.0893   -103.4314     72.5746        1520.4693   -103.4406     72.5504
          2    -107.0313   1732.9319   -154.3662        -107.0463   1743.2373   -154.3851
          3      73.3141   -153.8825   1586.0593          73.3067   -153.9007   1596.3577
          (    1609.6935    410.9141      0.8749 ) (    1620.0214    410.8650      0.8753 )
   32     1    2977.3160    -29.4403     98.9317        2987.6960    -29.4495     98.9075
          2      20.1090   3008.0184   -274.2949          20.0940   3018.3238   -274.3138
          3      37.0701   -250.8680   2987.8176          37.0627   -250.8861   2998.1160
          (    2991.0507    542.9179      0.0777 ) (    3001.3786    542.9457      0.0775 )
   33     1    5418.0628    -80.7974     -0.6657        5428.4428    -80.8066     -0.6900
          2    -102.7112   5405.8160      6.9077        -102.7262   5416.1214      6.8888
          3       2.0029      4.8010   5303.5017           1.9955      4.7828   5313.8000
          (    5375.7935    201.7768      0.8111 ) (    5386.1214    201.8219      0.8111 )
   34     1    5389.8816      6.0786      1.6771        5400.2616      6.0694      1.6528
          2       5.4745   5414.6150     12.8981           5.4595   5424.9204     12.8792
          3      -5.3511      6.3499   5455.9642          -5.3585      6.3318   5466.2625
          (    5420.1536     69.7326      0.2649 ) (    5430.4815     69.6440      0.2659 )
   35     1    5433.6240     -7.4816    -57.0289        5444.0040     -7.4908    -57.0532
          2     -14.0626   5458.9443    -33.3568         -14.0776   5469.2497    -33.3757
          3     -52.7029    -26.1294   5433.2862         -52.7103    -26.1476   5443.5846
          (    5441.9515    125.3149     -0.4801 ) (    5452.2794    125.3525     -0.4801 )
   36     1    5456.6679     14.3647    -28.7717        5467.0479     14.3555    -28.7960
          2      17.1962   5403.4021     -4.5882          17.1812   5413.7075     -4.6070
          3     -30.0215      3.4086   5355.9554         -30.0289      3.3904   5366.2538
          (    5405.3418    120.5082      0.1334 ) (    5415.6697    120.5846      0.1338 )
   37     1    5505.0408    -26.5281    -27.1074        5515.4208    -26.5373    -27.1316
          2     -24.3321   5471.6436     -0.5558         -24.3471   5481.9490     -0.5747
          3     -29.3290    -11.1646   5467.9821         -29.3365    -11.1828   5478.2805
          (    5481.5555     86.4858      0.1977 ) (    5491.8834     86.5671      0.1978 )
   38     1    5507.5747    -32.8979     -4.2071        5517.9547    -32.9071     -4.2313
          2     -40.6026   5447.3114    -69.7655         -40.6176   5457.6168    -69.7844
          3      -5.7702    -72.1874   5438.6105          -5.7777    -72.2055   5448.9089
          (    5464.4989    170.8654     -0.4645 ) (    5474.8268    170.9360     -0.4648 )
   39     1    5403.5406    -10.1846    -29.2578        5413.9206    -10.1939    -29.2821
          2      -2.5145   5417.1398     31.8450          -2.5295   5427.4452     31.8261
          3     -16.6828     15.2006   5453.9940         -16.6902     15.1824   5464.2924
          (    5424.8915     79.1541      0.6729 ) (    5435.2194     79.1024      0.6737 )
   40     1    5492.3045    -14.8160    -42.1168        5502.6845    -14.8253    -42.1410
          2     -14.1588   5582.2372     -6.5941         -14.1738   5592.5426     -6.6129
          3     -26.5801     -9.9836   5500.2541         -26.5875    -10.0018   5510.5525
          (    5524.9319    125.1026     -0.1369 ) (    5535.2598    125.0914     -0.1375 )
```

The susceptibility's mean is -663.8. For a cell of 1159.3 Å³ that is -0.951×10⁻⁶ by volume, so the sample's own field adds −(8π/3) × (-0.951) = 7.97 ppm. Atom 1's tensor without that term has the diagonal 78.20, 80.33, 81.72, whose mean is 80.08. With the term, and averaged over like atoms, Li1 has 88.05 ppm. Like atoms differ by at most 0.00 ppm before they are averaged.

| Site | σ₁₁ | σ₂₂ | σ₃₃ | Isotropic |
| --- | --- | --- | --- | --- |
| Li1 | 85.8 | 88.7 | 89.6 | 88.1 |
| Na1 | 547.9 | 556.8 | 560.3 | 555.0 |
| Na2 | 554.4 | 562.5 | 566.9 | 561.3 |
| Na3 | 554.6 | 558.4 | 568.5 | 560.5 |
| Na4 | 537.0 | 553.5 | 557.3 | 549.3 |
| Na5 | 555.1 | 563.6 | 573.5 | 564.1 |
| Na6 | 535.6 | 548.4 | 566.5 | 550.2 |
| Na7 | 541.7 | 557.2 | 567.7 | 555.5 |
| Na8 | 556.5 | 565.3 | 570.9 | 564.2 |
| Cl1 | 884.9 | 920.7 | 945.7 | 917.1 |
| Cl2 | 796.6 | 855.5 | 889.0 | 847.0 |
| Cl3 | 938.8 | 970.7 | 993.9 | 967.8 |
| Cl4 | 804.3 | 872.5 | 969.7 | 882.2 |
| Cl5 | 890.2 | 903.3 | 949.1 | 914.2 |
| Cl6 | 872.7 | 906.5 | 937.3 | 905.5 |
| Cl7 | 665.5 | 718.5 | 885.0 | 756.3 |
| Cl8 | 962.6 | 973.9 | 1057.6 | 998.0 |
| Cl9 | 724.6 | 865.5 | 873.0 | 821.0 |
| Cl10 | 751.2 | 775.6 | 931.5 | 819.4 |
| Cl11 | 878.1 | 900.0 | 946.2 | 908.1 |
| Cl12 | 899.2 | 935.8 | 959.1 | 931.4 |
| Cl13 | 875.4 | 1032.6 | 1057.9 | 988.6 |
| Cl14 | 811.5 | 884.0 | 917.6 | 871.0 |
| Cl15 | 940.2 | 967.7 | 976.0 | 961.3 |
| Cl16 | 691.9 | 741.5 | 912.1 | 781.8 |
| Cl17 | 891.1 | 927.3 | 955.0 | 924.5 |
| Cl18 | 918.1 | 945.1 | 976.9 | 946.7 |
| Cl19 | 849.5 | 901.1 | 950.7 | 900.4 |
| Cl20 | 927.9 | 963.3 | 984.7 | 958.6 |
| Cu1 | -190.4 | 354.6 | 1209.3 | 457.8 |
| Ga1 | 1472.2 | 1497.8 | 1883.0 | 1617.7 |
| Ag1 | 2734.6 | 2985.0 | 3277.5 | 2999.0 |
| Cs1 | 5310.1 | 5329.2 | 5512.0 | 5383.8 |
| Cs2 | 5396.4 | 5421.9 | 5466.0 | 5428.1 |
| Cs3 | 5377.2 | 5470.0 | 5502.6 | 5449.9 |
| Cs4 | 5355.7 | 5407.9 | 5476.3 | 5413.3 |
| Cs5 | 5449.1 | 5483.8 | 5535.7 | 5489.5 |
| Cs6 | 5373.7 | 5498.9 | 5544.7 | 5472.5 |
| Cs7 | 5402.2 | 5415.1 | 5481.3 | 5432.9 |
| Cs8 | 5467.5 | 5538.6 | 5592.6 | 5532.9 |

The coarser mesh makes the crystal repeat after at least 10.2 Å, with 2 k-points. On it r²SCAN-L's least direct gap is 2.91 eV. VASP's susceptibility, in 10⁻⁶ cm³ per mole of cells, and its tensors, in ppm, are:

```
Approximate magnetic susceptibility, vGv (10^-6 cm^3/mole)
     1       -668.844126         -0.632127          1.648474
     2         -6.826901       -658.895146          5.609693
     3          3.217129         -0.312894       -664.691580

CSA tensor (J. Mason, Solid State Nucl. Magn. Reson. 2, 285 (1993))
  for chemical shielding  (including the isotropic core contribution)
  BDIR labels direction of applied magnetic field (i.e. B0)
  For BDIR==1, B0 along x-axis, etc.
  Induced field listed along cartesian directions for each BDIR
 ------------------------------------------------------------------------------------------
                 EXCLUDING G=0 CONTRIBUTION              INCLUDING G=0 CONTRIBUTION
 ------------------------------------------------------------------------------------------
  ion  BDIR            X           Y           Z                X           Y           Z
          (   iso_shield        span        skew ) (   iso_shield        span        skew )
 ------------------------------------------------------------------------------------------
    1     1      78.1654      0.9806      0.0239          88.5524      0.9843     -0.0094
          2       1.0908     80.3444      0.0695           1.1795     90.6150     -0.0099
          3      -0.1885     -0.0350     81.4692          -0.2381     -0.0335     91.8037
          (      79.9930      3.7215     -0.6165 ) (      90.3237      3.7271     -0.6023 )
    2     1     539.5918      3.5932      0.3676         549.9788      3.5970      0.3344
          2       3.3075    551.0329      0.8545           3.3962    561.3035      0.7751
          3       0.0301      1.3593    548.9041          -0.0196      1.3608    559.2386
          (     546.5096     13.7255     -0.4442 ) (     556.8403     13.6495     -0.4534 )
    3     1     556.7809      2.4084      2.1066         567.1679      2.4122      2.0733
          2       3.5151    554.6687     -3.3213           3.6038    564.9394     -3.4007
          3       1.2620     -2.4343    549.1795           1.2123     -2.4328    559.5140
          (     553.5430     11.7366     -0.2720 ) (     563.8737     11.8258     -0.2602 )
    4     1     547.2504      2.5581     -1.5492         557.6374      2.5619     -1.5824
          2       2.6414    553.2651     -4.9259           2.7300    563.5357     -5.0053
          3      -0.7127     -4.6221    556.8526          -0.7623     -4.6206    567.1871
          (     552.4560     14.3661      0.4016 ) (     562.7867     14.4003      0.4109 )
    5     1     528.6200      4.1880      0.6775         539.0070      4.1918      0.6442
          2       3.9562    545.1848      1.0879           4.0449    555.4554      1.0085
          3      -0.0623      1.5435    548.1961          -0.1119      1.5450    558.5306
          (     540.6669     21.1911     -0.6791 ) (     550.9977     21.1209     -0.6829 )
    6     1     550.1983      7.7892     -1.6241         560.5852      7.7929     -1.6573
          2       5.7885    561.4934     -2.6425           5.8772    571.7641     -2.7219
          3      -0.7607     -2.4429    557.8241          -0.8104     -2.4414    568.1586
          (     556.5053     18.6655     -0.0506 ) (     566.8360     18.6974     -0.0456 )
    7     1     528.4575      4.4775      2.8271         538.8445      4.4813      2.7938
          2       4.0548    557.1710      3.1380           4.1435    567.4417      3.0586
          3       2.0730      3.6589    540.8345           2.0234      3.6604    551.1690
          (     542.1544     31.0299      0.1751 ) (     552.4851     30.9185      0.1752 )
    8     1     534.6500      5.3131      1.3338         545.0370      5.3169      1.3005
          2       5.2023    558.5391     -0.7167           5.2910    568.8097     -0.7961
          3       1.1134      0.0459    549.0549           1.0637      0.0474    559.3894
          (     547.4147     26.2042     -0.1995 ) (     557.7454     26.1312     -0.1998 )
    9     1     549.9557      4.5037      0.0337         560.3427      4.5075      0.0004
          2       3.5669    560.6877     -2.3796           3.6556    570.9583     -2.4590
          3       0.4565     -2.3645    559.9959           0.4069     -2.3630    570.3304
          (     556.8798     14.9137     -0.3630 ) (     567.2105     14.9222     -0.3535 )
   10     1     924.0354    -17.9521    -26.2867         934.4223    -17.9483    -26.3200
          2     -28.8102    906.5574     20.8578         -28.7215    916.8280     20.7784
          3     -20.9393      8.9178   1002.1563         -20.9890      8.9193   1012.4908
          (     944.2497    122.5581      0.3598 ) (     954.5804    122.5472      0.3606 )
   11     1     793.9422     19.2560    -17.1304         804.3292     19.2598    -17.1636
          2       8.3342    863.8821     29.3199           8.4229    874.1527     29.2405
          3     -17.5226     33.6495    868.4292         -17.5723     33.6510    878.7637
          (     842.0845    113.5279     -0.0536 ) (     852.4152    113.4603     -0.0552 )
   12     1     967.4047     25.8246     17.2249         977.7917     25.8284     17.1917
          2      12.7980    961.4992      9.8245          12.8867    971.7698      9.7451
          3      11.6901     16.6423   1034.6848          11.6405     16.6438   1045.0193
          (     987.8629     96.4645      0.3285 ) (     998.1936     96.4952      0.3258 )
   13     1     979.9166    -40.0809    -32.1562         990.3036    -40.0772    -32.1895
          2     -51.4641    844.4831    -38.7083         -51.3754    854.7537    -38.7878
          3     -31.9457    -39.1456    892.9924         -31.9953    -39.1441    903.3269
          (     905.7974    192.7949     -0.1317 ) (     916.1281    192.8892     -0.1319 )
   14     1     932.8666     -1.9044    -16.6754         943.2536     -1.9006    -16.7086
          2     -16.3849    890.8648     17.1881         -16.2962    901.1354     17.1087
          3      -8.5275     19.4976    944.8773          -8.5772     19.4991    955.2119
          (     922.8696     74.2906     -0.0860 ) (     933.2003     74.3262     -0.0863 )
   15     1     923.7243    -23.1768    -26.4714         934.1113    -23.1731    -26.5047
          2     -13.2257    908.9879     18.4736         -13.1371    919.2586     18.3942
          3     -22.4520     17.2264    931.6738         -22.5016     17.2279    942.0083
          (     921.4620     67.5677      0.7933 ) (     931.7927     67.5493      0.7944 )
   16     1     638.0451     15.6275    -40.6185         648.4321     15.6312    -40.6518
          2      16.4577    866.1160     11.7777          16.5463    876.3867     11.6983
          3     -28.4481     13.9642    674.0543         -28.4978     13.9657    684.3888
          (     726.0718    252.3710      0.3699 ) (     736.4025    252.3110      0.3693 )
   17     1    1055.3051    -11.2953     12.4979        1065.6921    -11.2915     12.4647
          2     -51.6730    965.0882      7.4293         -51.5843    975.3589      7.3499
          3      -1.1872    -14.0166    991.8780          -1.2369    -14.0151   1002.2125
          (    1004.0904    110.6276      0.3446 ) (    1014.4211    110.6694      0.3441 )
   18     1     900.5039     -6.2366    -47.8654         910.8909     -6.2329    -47.8986
          2     -24.5960    814.0951    -65.8035         -24.5074    824.3657    -65.8829
          3     -45.5057    -50.1450    855.8752         -45.5554    -50.1435    866.2097
          (     856.8247    171.9157     -0.3229 ) (     867.1554    172.0672     -0.3219 )
   19     1     930.6915    -15.8231     12.5562         941.0785    -15.8193     12.5229
          2      -2.4201    751.9554      8.9858          -2.3314    762.2260      8.9063
          3      -5.3679      5.0987    712.3853          -5.4175      5.1002    722.7198
          (     798.3441    220.1532      0.6209 ) (     808.6748    220.1859      0.6217 )
   20     1     831.7499     16.5841   -129.4763         842.1369     16.5879   -129.5096
          2     -15.6882    889.1201      7.0361         -15.5995    899.3907      6.9567
          3     -89.6355     29.5123    813.4291         -89.6851     29.5138    823.7637
          (     844.7664    224.1166     -0.5656 ) (     855.0971    224.1655     -0.5652 )
   21     1     952.0854     -8.6056    -28.5827         962.4724     -8.6018    -28.6160
          2     -21.2112    923.7286     20.8403         -21.1226    933.9992     20.7609
          3     -27.1544      9.6061    984.0684         -27.2041      9.6076    994.4029
          (     953.2941     88.3265      0.5429 ) (     963.6248     88.3563      0.5430 )
   22     1     987.6525    -77.2110    116.1136         998.0395    -77.2073    116.0803
          2     -31.8101   1010.7529     19.5257         -31.7214   1021.0235     19.4463
          3      86.9577     50.8540    879.3147          86.9080     50.8555    889.6493
          (     959.2400    265.6447     -0.5535 ) (     969.5707    265.5362     -0.5532 )
   23     1     956.3196    -10.7938    -66.5956         966.7066    -10.7900    -66.6288
          2      -9.4147    850.8405    -31.4927          -9.3261    861.1111    -31.5721
          3     -68.0889    -28.3192    896.9585         -68.1386    -28.3177    907.2931
          (     901.3729    179.4897      0.3191 ) (     911.7036    179.6247      0.3194 )
   24     1     940.5242     11.1875     -1.7707         950.9112     11.1913     -1.8040
          2       7.2905    956.2355      6.4800           7.3792    966.5061      6.4006
          3      -3.2160     -2.6464   1007.6328          -3.2656     -2.6449   1017.9673
          (     968.1308     71.6536      0.3196 ) (     978.4615     71.6593      0.3197 )
   25     1     646.3355     19.8919     31.3807         656.7225     19.8956     31.3474
          2      22.7945    710.9158    -10.4341          22.8832    721.1864    -10.5135
          3      -4.5761     -7.3802    957.2211          -4.6258     -7.3787    967.5556
          (     771.4908    318.8842      0.5104 ) (     781.8215    318.8637      0.5106 )
   26     1     922.1596    -12.0521      8.9960         932.5465    -12.0483      8.9627
          2      -5.5670    938.0413     15.7024          -5.4783    948.3120     15.6230
          3       8.9286     17.0075    980.4249           8.8789     17.0090    990.7595
          (     946.8753     71.8765      0.3090 ) (     957.2060     71.7587      0.3120 )
   27     1     939.3704     21.4051      0.1892         949.7574     21.4089      0.1560
          2      16.5409    943.8516     15.4233          16.6295    954.1222     15.3439
          3      -2.5990     20.7636    985.8058          -2.6486     20.7651    996.1404
          (     956.3426     73.3435      0.0118 ) (     966.6733     73.3542      0.0084 )
   28     1     957.4705    -13.8634    -32.8630         967.8575    -13.8597    -32.8962
          2     -20.2762    859.4969    -20.2159         -20.1876    869.7675    -20.2953
          3     -26.7167    -21.7827    908.6596         -26.7663    -21.7812    918.9942
          (     908.5423    126.7990      0.0016 ) (     918.8731    126.9289      0.0019 )
   29     1     940.4972     13.3803     -7.4856         950.8842     13.3841     -7.5189
          2      10.7690    968.1010      7.9511          10.8576    978.3716      7.8717
          3     -12.7113     14.4678   1005.7339         -12.7609     14.4693   1016.0685
          (     971.4440     76.0464      0.0012 ) (     981.7748     76.0380      0.0007 )
   30     1     135.4088    379.5221   -248.0976         145.7957    379.5259   -248.1309
          2     448.7693    308.3655   -373.2705         448.8579    318.6361   -373.3499
          3    -165.3799   -400.7751    843.5984        -165.4296   -400.7736    853.9329
          (     429.1242   1398.9659      0.2607 ) (     439.4549   1399.0709      0.2608 )
   31     1    1473.7178   -102.4726     92.8274        1484.1047   -102.4688     92.7942
          2    -109.2675   1734.3325   -155.8026        -109.1788   1744.6032   -155.8820
          3      73.9093   -160.0395   1573.8018          73.8597   -160.0380   1584.1363
          (    1593.9507    450.9338      0.7506 ) (    1604.2814    450.8074      0.7512 )
   32     1    2846.6202     10.9496    162.7867        2857.0072     10.9533    162.7535
          2      11.7542   3016.9289   -272.3145          11.8428   3027.1995   -272.3939
          3      58.9749   -288.4422   2888.5190          58.9253   -288.4407   2898.8535
          (    2917.3560    625.2844      0.1891 ) (    2927.6868    625.3047      0.1889 )
   33     1    5467.5684    -51.4813    -66.3962        5477.9554    -51.4775    -66.4295
          2    -106.7998   5397.1221      9.6263        -106.7112   5407.3927      9.5468
          3     -53.0836    -16.6692   5444.4632         -53.1333    -16.6677   5454.7977
          (    5436.3846    210.9151      0.0588 ) (    5446.7153    210.9346      0.0588 )
   34     1    5409.9639      2.2082    -17.6387        5420.3509      2.2119    -17.6720
          2       3.9263   5409.9731     13.6453           4.0150   5420.2437     13.5659
          3     -18.7980     10.2986   5499.5978         -18.8477     10.3001   5509.9323
          (    5439.8449    102.3444      0.7893 ) (    5450.1756    102.3913      0.7881 )
   35     1    5484.8342      1.0351    -94.2577        5495.2211      1.0388    -94.2910
          2     -20.3904   5458.0509    -29.5940         -20.3017   5468.3215    -29.6734
          3    -108.7549     16.8911   5372.4927        -108.8045     16.8926   5382.8272
          (    5438.4592    233.0639     -0.2578 ) (    5448.7899    233.1561     -0.2570 )
   36     1    5467.4287     16.5223    -42.8895        5477.8156     16.5261    -42.9228
          2      21.7070   5401.7481     -8.4267          21.7957   5412.0187     -8.5061
          3     -47.2991      6.7905   5377.8875         -47.3487      6.7920   5388.2220
          (    5415.6881    131.8185      0.3769 ) (    5426.0188    131.9273      0.3784 )
   37     1    5517.7558    -29.0904    -45.9643        5528.1428    -29.0866    -45.9975
          2     -21.4138   5469.2799     -0.7356         -21.3251   5479.5505     -0.8150
          3     -49.3020    -11.0709   5511.2771         -49.3517    -11.0694   5521.6116
          (    5499.4376    118.9778      0.2839 ) (    5509.7683    119.0527      0.2845 )
   38     1    5529.5988    -24.2989     -2.2445        5539.9858    -24.2951     -2.2778
          2     -42.0987   5442.0196    -66.9327         -42.0100   5452.2902    -67.0121
          3      -5.7726    -59.0399   5419.5592          -5.8223    -59.0384   5429.8937
          (    5463.7259    180.5177     -0.3430 ) (    5474.0566    180.5730     -0.3439 )
   39     1    5418.5690     -5.2399    -44.9814        5428.9560     -5.2361    -45.0146
          2      -3.3312   5415.7800     29.4607          -3.2425   5426.0507     29.3813
          3     -28.4888     17.7950   5502.1190         -28.5384     17.7965   5512.4535
          (    5445.4894    118.7895      0.8276 ) (    5455.8201    118.8217      0.8271 )
   40     1    5500.7437    -17.6335    -67.7439        5511.1307    -17.6297    -67.7771
          2     -20.4827   5582.9165    -13.5890         -20.3940   5593.1871    -13.6684
          3     -59.8688      3.5644   5545.7886         -59.9185      3.5659   5556.1232
          (    5543.1496    142.6231     -0.7936 ) (    5553.4803    142.5922     -0.7943 )
```

The susceptibility's mean is -664.1. For a cell of 1159.3 Å³ that is -0.951×10⁻⁶ by volume, so the sample's own field adds −(8π/3) × (-0.951) = 7.97 ppm. Atom 1's tensor without that term has the diagonal 78.17, 80.34, 81.47, whose mean is 79.99. With the term, and averaged over like atoms, Li1 has 87.96 ppm. Like atoms differ by at most 0.00 ppm before they are averaged.

| Site | σ₁₁ | σ₂₂ | σ₃₃ | Isotropic |
| --- | --- | --- | --- | --- |
| Li1 | 85.7 | 88.7 | 89.5 | 88.0 |
| Na1 | 546.6 | 556.5 | 560.3 | 554.5 |
| Na2 | 555.1 | 562.5 | 566.9 | 561.5 |
| Na3 | 554.2 | 558.5 | 568.6 | 560.4 |
| Na4 | 535.7 | 553.4 | 556.8 | 548.6 |
| Na5 | 555.0 | 564.8 | 573.7 | 564.5 |
| Na6 | 535.6 | 548.3 | 566.5 | 550.1 |
| Na7 | 541.4 | 557.1 | 567.6 | 555.4 |
| Na8 | 556.5 | 566.6 | 571.4 | 564.8 |
| Cl1 | 898.3 | 937.5 | 1020.9 | 952.2 |
| Cl2 | 792.3 | 852.1 | 905.7 | 850.1 |
| Cl3 | 952.8 | 985.3 | 1049.3 | 995.8 |
| Cl4 | 813.1 | 922.2 | 1006.0 | 913.8 |
| Cl5 | 892.6 | 933.0 | 966.9 | 930.8 |
| Cl6 | 904.6 | 911.6 | 972.1 | 929.4 |
| Cl7 | 623.4 | 703.0 | 875.7 | 734.0 |
| Cl8 | 963.1 | 999.4 | 1073.7 | 1012.1 |
| Cl9 | 769.5 | 883.3 | 941.6 | 864.8 |
| Cl10 | 719.0 | 760.7 | 939.2 | 806.3 |
| Cl11 | 719.6 | 895.0 | 943.7 | 852.7 |
| Cl12 | 925.1 | 945.3 | 1013.4 | 961.3 |
| Cl13 | 809.9 | 1016.2 | 1075.5 | 967.2 |
| Cl14 | 829.1 | 890.2 | 1008.7 | 909.3 |
| Cl15 | 944.1 | 968.5 | 1015.8 | 976.1 |
| Cl16 | 647.2 | 725.2 | 966.0 | 779.5 |
| Cl17 | 922.7 | 947.4 | 994.5 | 954.8 |
| Cl18 | 927.7 | 964.1 | 1001.1 | 964.3 |
| Cl19 | 853.1 | 916.4 | 980.0 | 916.5 |
| Cl20 | 941.4 | 979.4 | 1017.4 | 979.4 |
| Cu1 | -201.6 | 315.5 | 1197.4 | 437.1 |
| Ga1 | 1432.9 | 1489.1 | 1883.8 | 1601.9 |
| Ag1 | 2632.4 | 2886.0 | 3257.7 | 2925.3 |
| Cs1 | 5341.0 | 5440.2 | 5551.9 | 5444.4 |
| Cs2 | 5410.1 | 5420.9 | 5512.5 | 5447.8 |
| Cs3 | 5319.9 | 5466.4 | 5553.0 | 5446.4 |
| Cs4 | 5366.0 | 5407.0 | 5497.9 | 5423.7 |
| Cs5 | 5453.5 | 5496.1 | 5572.6 | 5507.4 |
| Cs6 | 5371.1 | 5492.4 | 5551.6 | 5471.7 |
| Cs7 | 5410.4 | 5420.7 | 5529.2 | 5453.5 |
| Cs8 | 5461.0 | 5588.9 | 5603.5 | 5551.1 |

| Site | Atoms | Isotropic shielding (ppm) | Span (ppm) | Skew |
| --- | --- | --- | --- | --- |
| Li1 | 1 | 88.1 ± 0.1 | 3.8 ± 0.1 | -0.51 |
| Na1 | 1 | 555.0 ± 0.5 | 12.4 ± 1.2 | -0.44 |
| Na2 | 1 | 561.3 ± 0.2 | 12.5 ± 0.6 | -0.29 |
| Na3 | 1 | 560.5 ± 0.1 | 13.9 ± 0.5 | +0.45 |
| Na4 | 1 | 549.3 ± 0.6 | 20.3 ± 0.8 | -0.62 |
| Na5 | 1 | 564.1 ± 0.4 | 18.3 ± 0.4 | +0.08 |
| Na6 | 1 | 550.2 ± 0.1 | 30.9 ± <0.1 | +0.18 |
| Na7 | 1 | 555.5 ± 0.1 | 26.0 ± 0.1 | -0.20 |
| Na8 | 1 | 564.2 ± 0.6 | 14.4 ± 0.5 | -0.22 |
| Cl1 | 1 | 917.1 ± 35.1 | 60.8 ± 61.7 | -0.18 |
| Cl2 | 1 | 847.0 ± 3.0 | 92.3 ± 21.1 | -0.27 |
| Cl3 | 1 | 967.8 ± 28.0 | 55.1 ± 41.4 | -0.16 |
| Cl4 | 1 | 882.2 ± 31.6 | 165.5 ± 27.4 | +0.18 |
| Cl5 | 1 | 914.2 ± 16.6 | 58.9 ± 15.4 | +0.55 |
| Cl6 | 1 | 905.5 ± 23.9 | 64.6 ± 3.0 | -0.05 |
| Cl7 | 1 | 756.3 ± 22.3 | 219.5 ± 32.8 | +0.52 |
| Cl8 | 1 | 998.0 ± 14.0 | 94.9 ± 15.7 | +0.76 |
| Cl9 | 1 | 821.0 ± 43.8 | 148.4 ± 23.7 | -0.90 |
| Cl10 | 1 | 819.4 ± 13.1 | 180.3 ± 39.9 | +0.73 |
| Cl11 | 1 | 908.1 ± 55.4 | 68.1 ± 156.0 | +0.36 |
| Cl12 | 1 | 931.4 ± 29.9 | 59.9 ± 28.5 | -0.22 |
| Cl13 | 1 | 988.6 ± 21.4 | 182.5 ± 83.0 | -0.72 |
| Cl14 | 1 | 871.0 ± 38.3 | 106.1 ± 73.5 | -0.37 |
| Cl15 | 1 | 961.3 ± 14.8 | 35.8 ± 35.9 | -0.54 |
| Cl16 | 1 | 781.8 ± 2.4 | 220.2 ± 98.6 | +0.55 |
| Cl17 | 1 | 924.5 ± 30.4 | 63.8 ± 7.9 | -0.14 |
| Cl18 | 1 | 946.7 ± 17.6 | 58.8 ± 14.6 | +0.08 |
| Cl19 | 1 | 900.4 ± 16.1 | 101.2 ± 25.7 | -0.02 |
| Cl20 | 1 | 958.6 ± 20.8 | 56.8 ± 19.2 | -0.25 |
| Cu1 | 1 | 457.8 ± 20.7 | 1399.7 ± 0.6 | +0.22 |
| Ga1 | 1 | 1617.7 ± 15.7 | 410.9 ± 40.0 | +0.88 |
| Ag1 | 1 | 2999.0 ± 73.7 | 542.9 ± 82.4 | +0.08 |
| Cs1 | 1 | 5383.8 ± 60.6 | 201.9 ± 9.1 | +0.81 |
| Cs2 | 1 | 5428.1 ± 19.7 | 69.6 ± 32.8 | +0.27 |
| Cs3 | 1 | 5449.9 ± 3.5 | 125.3 ± 107.8 | -0.48 |
| Cs4 | 1 | 5413.3 ± 10.4 | 120.6 ± 11.3 | +0.13 |
| Cs5 | 1 | 5489.5 ± 17.9 | 86.6 ± 32.4 | +0.20 |
| Cs6 | 1 | 5472.5 ± 0.8 | 171.0 ± 9.6 | -0.46 |
| Cs7 | 1 | 5432.9 ± 20.6 | 79.1 ± 39.7 | +0.67 |
| Cs8 | 1 | 5532.9 ± 18.2 | 125.1 ± 17.5 | -0.14 |

### NaCl, a competing phase

Within 0.02 Å its space group is Fm-3m, and its cell of 2 atoms has these vectors in Å, which fix x, y and z: a₁ = (0.0000, 2.7758, 2.7758); a₂ = (2.7758, 0.0000, 2.7758); a₃ = (2.7758, 2.7758, 0.0000). Each atom's number in VASP's tables for this cell (a supercell has its own), its site and its fractional coordinates are:

```
  1 Na1   0.50000 0.50000 0.50000
  2 Cl1   0.00000 0.00000 0.00000
```

| Site | Atoms in the cell | Neighbours (within 1.2 times either atom's nearest, as they are or scaled by covalent radii, with no atom but hydrogen between; a cation among anions lists only those) |
| --- | --- | --- |
| Na1 | 1 | 6 Cl at 2.78 Å |
| Cl1 | 1 | 6 Na at 2.78 Å |

The main mesh makes the crystal repeat after at least 27.8 Å, with 500 k-points. On it r²SCAN-L's least direct gap is 6.09 eV. VASP's susceptibility, in 10⁻⁶ cm³ per mole of cells, and its tensors, in ppm, are:

```
Approximate magnetic susceptibility, vGv (10^-6 cm^3/mole)
     1        -24.845278          0.000000          0.000000
     2         -0.000000        -24.845278         -0.000000
     3          0.000000          0.000000        -24.845278

CSA tensor (J. Mason, Solid State Nucl. Magn. Reson. 2, 285 (1993))
  for chemical shielding  (including the isotropic core contribution)
  BDIR labels direction of applied magnetic field (i.e. B0)
  For BDIR==1, B0 along x-axis, etc.
  Induced field listed along cartesian directions for each BDIR
 ------------------------------------------------------------------------------------------
                 EXCLUDING G=0 CONTRIBUTION              INCLUDING G=0 CONTRIBUTION
 ------------------------------------------------------------------------------------------
  ion  BDIR            X           Y           Z                X           Y           Z
          (   iso_shield        span        skew ) (   iso_shield        span        skew )
 ------------------------------------------------------------------------------------------
    1     1     547.8964      0.0000      0.0000         557.2311      0.0000      0.0000
          2       0.0000    547.8964      0.0000          -0.0000    557.2311      0.0000
          3       0.0000     -0.0000    547.8964           0.0000     -0.0000    557.2311
          (     547.8964      0.0000      0.0000 ) (     557.2311      0.0000      0.0000 )
    2     1     983.6165     -0.0000     -0.0000         992.9513     -0.0000     -0.0000
          2      -0.0000    983.6165     -0.0000          -0.0000    992.9513     -0.0000
          3       0.0000      0.0000    983.6165           0.0000      0.0000    992.9513
          (     983.6165      0.0000      0.0000 ) (     992.9513      0.0000      0.0000 )
```

The susceptibility's mean is -24.8. For a cell of 42.8 Å³ that is -0.964×10⁻⁶ by volume, so the sample's own field adds −(8π/3) × (-0.964) = 8.08 ppm. Atom 1's tensor without that term has the diagonal 547.90, 547.90, 547.90, whose mean is 547.90. With the term, and averaged over like atoms, Na1 has 555.98 ppm. Like atoms differ by at most 0.00 ppm before they are averaged.

| Site | σ₁₁ | σ₂₂ | σ₃₃ | Isotropic |
| --- | --- | --- | --- | --- |
| Na1 | 556.0 | 556.0 | 556.0 | 556.0 |
| Cl1 | 991.7 | 991.7 | 991.7 | 991.7 |

The coarser mesh makes the crystal repeat after at least 22.2 Å, with 256 k-points. On it r²SCAN-L's least direct gap is 6.27 eV. VASP's susceptibility, in 10⁻⁶ cm³ per mole of cells, and its tensors, in ppm, are:

```
Approximate magnetic susceptibility, vGv (10^-6 cm^3/mole)
     1        -24.909906          0.000000         -0.000000
     2         -0.000000        -24.909906          0.000000
     3         -0.000000         -0.000000        -24.909906

CSA tensor (J. Mason, Solid State Nucl. Magn. Reson. 2, 285 (1993))
  for chemical shielding  (including the isotropic core contribution)
  BDIR labels direction of applied magnetic field (i.e. B0)
  For BDIR==1, B0 along x-axis, etc.
  Induced field listed along cartesian directions for each BDIR
 ------------------------------------------------------------------------------------------
                 EXCLUDING G=0 CONTRIBUTION              INCLUDING G=0 CONTRIBUTION
 ------------------------------------------------------------------------------------------
  ion  BDIR            X           Y           Z                X           Y           Z
          (   iso_shield        span        skew ) (   iso_shield        span        skew )
 ------------------------------------------------------------------------------------------
    1     1     547.9065     -0.0000     -0.0000         557.2715     -0.0000     -0.0000
          2       0.0000    547.9065     -0.0000           0.0000    557.2715     -0.0000
          3       0.0000      0.0000    547.9065           0.0000     -0.0000    557.2715
          (     547.9065      0.0000      0.0000 ) (     557.2715      0.0000      0.0000 )
    2     1     983.8280     -0.0000      0.0000         993.1930     -0.0000      0.0000
          2      -0.0000    983.8280     -0.0000          -0.0000    993.1930     -0.0000
          3       0.0000     -0.0000    983.8280          -0.0000     -0.0000    993.1930
          (     983.8280      0.0000      0.0000 ) (     993.1930      0.0000      0.0000 )
```

The susceptibility's mean is -24.9. For a cell of 42.8 Å³ that is -0.967×10⁻⁶ by volume, so the sample's own field adds −(8π/3) × (-0.967) = 8.10 ppm. Atom 1's tensor without that term has the diagonal 547.91, 547.91, 547.91, whose mean is 547.91. With the term, and averaged over like atoms, Na1 has 556.01 ppm. Like atoms differ by at most 0.00 ppm before they are averaged.

| Site | σ₁₁ | σ₂₂ | σ₃₃ | Isotropic |
| --- | --- | --- | --- | --- |
| Na1 | 556.0 | 556.0 | 556.0 | 556.0 |
| Cl1 | 991.9 | 991.9 | 991.9 | 991.9 |

| Site | Atoms | Isotropic shielding (ppm) | Span (ppm) | Skew |
| --- | --- | --- | --- | --- |
| Na1 | 1 | 556.0 ± <0.1 | 0.0 ± <0.1 | none |
| Cl1 | 1 | 991.7 ± 0.2 | 0.0 ± <0.1 | none |

### CsCl, a competing phase

Within 0.02 Å its space group is Pm-3m, and its cell of 2 atoms has these vectors in Å, which fix x, y and z: a₁ = (4.0873, 0.0000, 0.0000); a₂ = (0.0000, 4.0873, 0.0000); a₃ = (0.0000, 0.0000, 4.0873). Each atom's number in VASP's tables for this cell (a supercell has its own), its site and its fractional coordinates are:

```
  1 Cl1   0.50000 0.50000 0.50000
  2 Cs1   0.00000 0.00000 0.00000
```

| Site | Atoms in the cell | Neighbours (within 1.2 times either atom's nearest, as they are or scaled by covalent radii, with no atom but hydrogen between; a cation among anions lists only those) |
| --- | --- | --- |
| Cl1 | 1 | 8 Cs at 3.54 Å; 6 Cl at 4.09 Å |
| Cs1 | 1 | 8 Cl at 3.54 Å |

The main mesh makes the crystal repeat after at least 28.6 Å, with 343 k-points. On it r²SCAN-L's least direct gap is 5.87 eV. VASP's susceptibility, in 10⁻⁶ cm³ per mole of cells, and its tensors, in ppm, are:

```
Approximate magnetic susceptibility, vGv (10^-6 cm^3/mole)
     1        -45.718542         -0.000000          0.000000
     2         -0.000000        -45.718542          0.000000
     3          0.000000          0.000000        -45.718542

CSA tensor (J. Mason, Solid State Nucl. Magn. Reson. 2, 285 (1993))
  for chemical shielding  (including the isotropic core contribution)
  BDIR labels direction of applied magnetic field (i.e. B0)
  For BDIR==1, B0 along x-axis, etc.
  Induced field listed along cartesian directions for each BDIR
 ------------------------------------------------------------------------------------------
                 EXCLUDING G=0 CONTRIBUTION              INCLUDING G=0 CONTRIBUTION
 ------------------------------------------------------------------------------------------
  ion  BDIR            X           Y           Z                X           Y           Z
          (   iso_shield        span        skew ) (   iso_shield        span        skew )
 ------------------------------------------------------------------------------------------
    1     1     815.5434     -0.0000     -0.0000         828.2960     -0.0000     -0.0000
          2       0.0000    815.5434     -0.0000           0.0000    828.2960     -0.0000
          3       0.0000     -0.0000    815.5434           0.0000     -0.0000    828.2960
          (     815.5434      0.0000      0.0000 ) (     828.2960      0.0000      0.0000 )
    2     1    5461.8364     -0.0000     -0.0000        5474.5890     -0.0000     -0.0000
          2      -0.0000   5461.8364     -0.0000          -0.0000   5474.5890     -0.0000
          3      -0.0000     -0.0000   5461.8364          -0.0000     -0.0000   5474.5890
          (    5461.8364      0.0000      0.0000 ) (    5474.5890      0.0000      0.0000 )
```

The susceptibility's mean is -45.7. For a cell of 68.3 Å³ that is -1.112×10⁻⁶ by volume, so the sample's own field adds −(8π/3) × (-1.112) = 9.31 ppm. Atom 1's tensor without that term has the diagonal 815.54, 815.54, 815.54, whose mean is 815.54. With the term, and averaged over like atoms, Cl1 has 824.86 ppm. Like atoms differ by at most 0.00 ppm before they are averaged.

| Site | σ₁₁ | σ₂₂ | σ₃₃ | Isotropic |
| --- | --- | --- | --- | --- |
| Cl1 | 824.9 | 824.9 | 824.9 | 824.9 |
| Cs1 | 5471.2 | 5471.2 | 5471.2 | 5471.2 |

The coarser mesh makes the crystal repeat after at least 20.4 Å, with 125 k-points. On it r²SCAN-L's least direct gap is 6.13 eV. VASP's susceptibility, in 10⁻⁶ cm³ per mole of cells, and its tensors, in ppm, are:

```
Approximate magnetic susceptibility, vGv (10^-6 cm^3/mole)
     1        -45.607057          0.000000         -0.000000
     2          0.000000        -45.607057          0.000000
     3          0.000000         -0.000000        -45.607057

CSA tensor (J. Mason, Solid State Nucl. Magn. Reson. 2, 285 (1993))
  for chemical shielding  (including the isotropic core contribution)
  BDIR labels direction of applied magnetic field (i.e. B0)
  For BDIR==1, B0 along x-axis, etc.
  Induced field listed along cartesian directions for each BDIR
 ------------------------------------------------------------------------------------------
                 EXCLUDING G=0 CONTRIBUTION              INCLUDING G=0 CONTRIBUTION
 ------------------------------------------------------------------------------------------
  ion  BDIR            X           Y           Z                X           Y           Z
          (   iso_shield        span        skew ) (   iso_shield        span        skew )
 ------------------------------------------------------------------------------------------
    1     1     816.5861     -0.0000     -0.0000         829.3099     -0.0000     -0.0000
          2       0.0000    816.5861      0.0000           0.0000    829.3099      0.0000
          3      -0.0000     -0.0000    816.5861          -0.0000     -0.0000    829.3099
          (     816.5861      0.0000      0.0000 ) (     829.3099      0.0000      0.0000 )
    2     1    5463.1610     -0.0000     -0.0000        5475.8848     -0.0000     -0.0000
          2       0.0000   5463.1610     -0.0000           0.0000   5475.8848     -0.0000
          3       0.0000      0.0000   5463.1610           0.0000      0.0000   5475.8848
          (    5463.1610      0.0000      0.0000 ) (    5475.8848      0.0000      0.0000 )
```

The susceptibility's mean is -45.6. For a cell of 68.3 Å³ that is -1.109×10⁻⁶ by volume, so the sample's own field adds −(8π/3) × (-1.109) = 9.29 ppm. Atom 1's tensor without that term has the diagonal 816.59, 816.59, 816.59, whose mean is 816.59. With the term, and averaged over like atoms, Cl1 has 825.88 ppm. Like atoms differ by at most 0.00 ppm before they are averaged.

| Site | σ₁₁ | σ₂₂ | σ₃₃ | Isotropic |
| --- | --- | --- | --- | --- |
| Cl1 | 825.9 | 825.9 | 825.9 | 825.9 |
| Cs1 | 5472.5 | 5472.5 | 5472.5 | 5472.5 |

| Site | Atoms | Isotropic shielding (ppm) | Span (ppm) | Skew |
| --- | --- | --- | --- | --- |
| Cl1 | 1 | 824.9 ± 1.0 | 0.0 ± <0.1 | none |
| Cs1 | 1 | 5471.2 ± 1.3 | 0.0 ± <0.1 | none |

### Cs2LiCl3, a competing phase

Within 0.02 Å its space group is C2/c, and its cell of 24 atoms has these vectors in Å, which fix x, y and z: a₁ = (-7.0260, 0.0000, 0.0000); a₂ = (-3.5130, 6.8996, 0.0000); a₃ = (0.8622, 0.0000, -16.1516). Each atom's number in VASP's tables for this cell (a supercell has its own), its site and its fractional coordinates are:

```
  1 Li1   0.72660 0.02090 0.33362
  2 Li1   0.25250 0.02090 0.16638
  3 Li1   0.27340 0.97910 0.66638
  4 Li1   0.74750 0.97910 0.83362
  5 Cl1   0.40862 0.18276 0.25000
  6 Cl1   0.59138 0.81724 0.75000
  7 Cl2   0.85843 0.68948 0.36306
  8 Cl2   0.45210 0.68948 0.13694
  9 Cl2   0.14157 0.31053 0.63694
 10 Cl2   0.54790 0.31053 0.86306
 11 Cl3   0.86304 0.79996 0.95791
 12 Cl3   0.33699 0.79996 0.54209
 13 Cl3   0.13696 0.20004 0.04209
 14 Cl3   0.66301 0.20004 0.45791
 15 Cl4   0.97889 0.04223 0.25000
 16 Cl4   0.02111 0.95777 0.75000
 17 Cs1   0.97812 0.61302 0.15716
 18 Cs1   0.40886 0.61302 0.34284
 19 Cs1   0.02188 0.38698 0.84284
 20 Cs1   0.59114 0.38698 0.65716
 21 Cs2   0.14480 0.21544 0.42782
 22 Cs2   0.63976 0.21544 0.07217
 23 Cs2   0.85520 0.78456 0.57218
 24 Cs2   0.36024 0.78456 0.92782
```

| Site | Atoms in the cell | Neighbours (within 1.2 times either atom's nearest, as they are or scaled by covalent radii, with no atom but hydrogen between; a cation among anions lists only those) |
| --- | --- | --- |
| Li1 | 4 | 4 Cl at 2.35–2.37 Å |
| Cl1 | 2 | 2 Li at 2.37 Å; 4 Cs at 3.45–3.62 Å |
| Cl2 | 4 | 1 Li at 2.35 Å; 5 Cs at 3.44–3.67 Å |
| Cl3 | 4 | 1 Li at 2.36 Å; 5 Cs at 3.41–3.60 Å |
| Cl4 | 2 | 2 Li at 2.35 Å; 4 Cs at 3.51–3.62 Å |
| Cs1 | 4 | 7 Cl at 3.41–3.67 Å |
| Cs2 | 4 | 7 Cl at 3.42–3.60 Å |

The main mesh makes the crystal repeat after at least 27.6 Å, with 32 k-points. On it r²SCAN-L's least direct gap is 5.81 eV. VASP's susceptibility, in 10⁻⁶ cm³ per mole of cells, and its tensors, in ppm, are:

```
Approximate magnetic susceptibility, vGv (10^-6 cm^3/mole)
     1       -461.894404          0.000000         -0.198319
     2          0.000000       -460.357295          0.000000
     3         -0.199767          0.000000       -464.247674

CSA tensor (J. Mason, Solid State Nucl. Magn. Reson. 2, 285 (1993))
  for chemical shielding  (including the isotropic core contribution)
  BDIR labels direction of applied magnetic field (i.e. B0)
  For BDIR==1, B0 along x-axis, etc.
  Induced field listed along cartesian directions for each BDIR
 ------------------------------------------------------------------------------------------
                 EXCLUDING G=0 CONTRIBUTION              INCLUDING G=0 CONTRIBUTION
 ------------------------------------------------------------------------------------------
  ion  BDIR            X           Y           Z                X           Y           Z
          (   iso_shield        span        skew ) (   iso_shield        span        skew )
 ------------------------------------------------------------------------------------------
    1     1      78.8215      1.1095     -0.5877          89.7113      1.1095     -0.5844
          2       1.2137     81.5825     -0.0806           1.2137     92.4435     -0.0806
          3      -0.5977     -0.0344     80.7366          -0.5952     -0.0344     91.6628
          (      80.3802      3.7798     -0.3346 ) (      91.2725      3.7574     -0.3588 )
    2     1      78.8215     -1.1095     -0.5877          89.7113     -1.1095     -0.5844
          2      -1.2137     81.5825      0.0806          -1.2137     92.4435      0.0806
          3      -0.5977      0.0344     80.7366          -0.5952      0.0344     91.6628
          (      80.3802      3.7798     -0.3346 ) (      91.2725      3.7574     -0.3588 )
    3     1      78.8215      1.1095     -0.5877          89.7113      1.1095     -0.5844
          2       1.2137     81.5825     -0.0806           1.2137     92.4435     -0.0806
          3      -0.5977     -0.0344     80.7366          -0.5952     -0.0344     91.6628
          (      80.3802      3.7798     -0.3346 ) (      91.2725      3.7574     -0.3588 )
    4     1      78.8215     -1.1095     -0.5877          89.7113     -1.1095     -0.5844
          2      -1.2137     81.5825      0.0806          -1.2137     92.4435      0.0806
          3      -0.5977      0.0344     80.7366          -0.5952      0.0344     91.6628
          (      80.3802      3.7798     -0.3346 ) (      91.2725      3.7574     -0.3588 )
    5     1     892.7955      0.0000    -42.9771         903.6853      0.0000    -42.9738
          2       0.0000    903.9664     -0.0000           0.0000    914.8274     -0.0000
          3     -42.0505      0.0000    903.8487         -42.0480      0.0000    914.7749
          (     900.2035     85.7430     -0.1317 ) (     911.0959     85.7420     -0.1306 )
    6     1     892.7955      0.0000    -42.9771         903.6853      0.0000    -42.9738
          2       0.0000    903.9664     -0.0000           0.0000    914.8274     -0.0000
          3     -42.0505      0.0000    903.8487         -42.0480      0.0000    914.7749
          (     900.2035     85.7430     -0.1317 ) (     911.0959     85.7420     -0.1306 )
    7     1     862.7647      0.5376     -2.6073         873.6545      0.5376     -2.6040
          2       0.9833    828.9944     -5.0185           0.9833    839.8554     -5.0185
          3      -3.5902     -3.0743    874.3074          -3.5878     -3.0743    885.2336
          (     855.3555     46.8212     -0.4249 ) (     866.2478     46.8820     -0.4244 )
    8     1     862.7647     -0.5376     -2.6073         873.6545     -0.5376     -2.6040
          2      -0.9833    828.9944      5.0185          -0.9833    839.8554      5.0185
          3      -3.5902      3.0743    874.3074          -3.5878      3.0743    885.2336
          (     855.3555     46.8212     -0.4249 ) (     866.2478     46.8820     -0.4244 )
    9     1     862.7647      0.5376     -2.6073         873.6545      0.5376     -2.6040
          2       0.9833    828.9944     -5.0185           0.9833    839.8554     -5.0185
          3      -3.5902     -3.0743    874.3074          -3.5878     -3.0743    885.2336
          (     855.3555     46.8212     -0.4249 ) (     866.2478     46.8820     -0.4244 )
   10     1     862.7647     -0.5376     -2.6073         873.6545     -0.5376     -2.6040
          2      -0.9833    828.9944      5.0185          -0.9833    839.8554      5.0185
          3      -3.5902      3.0743    874.3074          -3.5878      3.0743    885.2336
          (     855.3555     46.8212     -0.4249 ) (     866.2478     46.8820     -0.4244 )
   11     1     859.5549     -1.4882     -0.0144         870.4447     -1.4882     -0.0112
          2      -2.8341    859.0971    -40.1033          -2.8341    869.9581    -40.1033
          3      -2.5420    -38.5623    826.3424          -2.5395    -38.5623    837.2686
          (     848.3315     85.3444     -0.3959 ) (     859.2238     85.3194     -0.3959 )
   12     1     859.5549      1.4882     -0.0144         870.4447      1.4882     -0.0112
          2       2.8341    859.0971     40.1033           2.8341    869.9581     40.1033
          3      -2.5420     38.5623    826.3424          -2.5395     38.5623    837.2686
          (     848.3315     85.3444     -0.3959 ) (     859.2238     85.3194     -0.3959 )
   13     1     859.5549     -1.4882     -0.0144         870.4447     -1.4882     -0.0112
          2      -2.8341    859.0971    -40.1033          -2.8341    869.9581    -40.1033
          3      -2.5420    -38.5623    826.3424          -2.5395    -38.5623    837.2686
          (     848.3315     85.3444     -0.3959 ) (     859.2238     85.3194     -0.3959 )
   14     1     859.5549      1.4882     -0.0144         870.4447      1.4882     -0.0112
          2       2.8341    859.0971     40.1033           2.8341    869.9581     40.1033
          3      -2.5420     38.5623    826.3424          -2.5395     38.5623    837.2686
          (     848.3315     85.3444     -0.3959 ) (     859.2238     85.3194     -0.3959 )
   15     1     883.9561      0.0000     58.1046         894.8459      0.0000     58.1079
          2       0.0000    925.0638      0.0000           0.0000    935.9248      0.0000
          3      61.6684      0.0000    903.1256          61.6709      0.0000    914.0518
          (     904.0485    121.2973     -0.5198 ) (     914.9408    121.3088     -0.5189 )
   16     1     883.9561      0.0000     58.1046         894.8459      0.0000     58.1079
          2       0.0000    925.0638      0.0000           0.0000    935.9248      0.0000
          3      61.6684      0.0000    903.1256          61.6709      0.0000    914.0518
          (     904.0485    121.2973     -0.5198 ) (     914.9408    121.3088     -0.5189 )
   17     1    5493.4985      2.9661      3.7896        5504.3883      2.9661      3.7929
          2       3.0082   5491.7110    -38.2977           3.0082   5502.5720    -38.2977
          3       3.9327    -39.5006   5519.9493           3.9352    -39.5006   5530.8755
          (    5501.7196     83.5342      0.2704 ) (    5512.6119     83.5568      0.2704 )
   18     1    5493.4985     -2.9661      3.7896        5504.3883     -2.9661      3.7929
          2      -3.0082   5491.7110     38.2977          -3.0082   5502.5720     38.2977
          3       3.9327     39.5006   5519.9493           3.9352     39.5006   5530.8755
          (    5501.7196     83.5342      0.2704 ) (    5512.6119     83.5568      0.2704 )
   19     1    5493.4985      2.9661      3.7896        5504.3883      2.9661      3.7929
          2       3.0082   5491.7110    -38.2977           3.0082   5502.5720    -38.2977
          3       3.9327    -39.5006   5519.9493           3.9352    -39.5006   5530.8755
          (    5501.7196     83.5342      0.2704 ) (    5512.6119     83.5568      0.2704 )
   20     1    5493.4985     -2.9661      3.7896        5504.3883     -2.9661      3.7929
          2      -3.0082   5491.7110     38.2977          -3.0082   5502.5720     38.2977
          3       3.9327     39.5006   5519.9493           3.9352     39.5006   5530.8755
          (    5501.7196     83.5342      0.2704 ) (    5512.6119     83.5568      0.2704 )
   21     1    5421.8378     -1.4006    -13.0845        5432.7276     -1.4006    -13.0812
          2      -3.7257   5463.1909     43.8274          -3.7257   5474.0519     43.8274
          3     -12.1435     46.7456   5484.6161         -12.1410     46.7456   5495.5423
          (    5456.5483    104.5387      0.7431 ) (    5467.4406    104.5457      0.7433 )
   22     1    5421.8378      1.4006    -13.0845        5432.7276      1.4006    -13.0812
          2       3.7257   5463.1909    -43.8274           3.7257   5474.0519    -43.8274
          3     -12.1435    -46.7456   5484.6161         -12.1410    -46.7456   5495.5423
          (    5456.5483    104.5387      0.7431 ) (    5467.4406    104.5457      0.7433 )
   23     1    5421.8378     -1.4006    -13.0845        5432.7276     -1.4006    -13.0812
          2      -3.7257   5463.1909     43.8274          -3.7257   5474.0519     43.8274
          3     -12.1435     46.7456   5484.6161         -12.1410     46.7456   5495.5423
          (    5456.5483    104.5387      0.7431 ) (    5467.4406    104.5457      0.7433 )
   24     1    5421.8378      1.4006    -13.0845        5432.7276      1.4006    -13.0812
          2       3.7257   5463.1909    -43.8274           3.7257   5474.0519    -43.8274
          3     -12.1435    -46.7456   5484.6161         -12.1410    -46.7456   5495.5423
          (    5456.5483    104.5387      0.7431 ) (    5467.4406    104.5457      0.7433 )
```

The susceptibility's mean is -462.2. For a cell of 783.0 Å³ that is -0.980×10⁻⁶ by volume, so the sample's own field adds −(8π/3) × (-0.980) = 8.21 ppm. Atom 1's tensor without that term has the diagonal 78.82, 81.58, 80.74, whose mean is 80.38. With the term, and averaged over like atoms, Li1 has 88.59 ppm. Like atoms differ by at most 0.00 ppm before they are averaged.

| Site | σ₁₁ | σ₂₂ | σ₃₃ | Isotropic |
| --- | --- | --- | --- | --- |
| Li1 | 86.5 | 89.0 | 90.2 | 88.6 |
| Cl1 | 863.7 | 912.1 | 949.4 | 908.4 |
| Cl2 | 836.8 | 870.2 | 883.7 | 863.6 |
| Cl3 | 808.3 | 867.8 | 893.6 | 856.5 |
| Cl4 | 841.1 | 933.2 | 962.4 | 912.3 |
| Cs1 | 5471.9 | 5502.4 | 5555.5 | 5509.9 |
| Cs2 | 5425.4 | 5438.9 | 5530.0 | 5464.8 |

The coarser mesh makes the crystal repeat after at least 21.1 Å, with 24 k-points. On it r²SCAN-L's least direct gap is 5.90 eV. VASP's susceptibility, in 10⁻⁶ cm³ per mole of cells, and its tensors, in ppm, are:

```
Approximate magnetic susceptibility, vGv (10^-6 cm^3/mole)
     1       -462.167015          0.000000          0.146183
     2          0.000000       -460.339041          0.000000
     3          0.174585          0.000000       -464.435092

CSA tensor (J. Mason, Solid State Nucl. Magn. Reson. 2, 285 (1993))
  for chemical shielding  (including the isotropic core contribution)
  BDIR labels direction of applied magnetic field (i.e. B0)
  For BDIR==1, B0 along x-axis, etc.
  Induced field listed along cartesian directions for each BDIR
 ------------------------------------------------------------------------------------------
                 EXCLUDING G=0 CONTRIBUTION              INCLUDING G=0 CONTRIBUTION
 ------------------------------------------------------------------------------------------
  ion  BDIR            X           Y           Z                X           Y           Z
          (   iso_shield        span        skew ) (   iso_shield        span        skew )
 ------------------------------------------------------------------------------------------
    1     1      78.8217      1.1100     -0.5876          89.7150      1.1100     -0.5907
          2       1.2141     81.5807     -0.0819           1.2141     92.4391     -0.0819
          3      -0.5975     -0.0335     80.7370          -0.6018     -0.0335     91.6645
          (      80.3798      3.7789     -0.3350 ) (      91.2729      3.7558     -0.3608 )
    2     1      78.8217     -1.1100     -0.5876          89.7150     -1.1100     -0.5907
          2      -1.2141     81.5807      0.0819          -1.2141     92.4391      0.0819
          3      -0.5975      0.0335     80.7370          -0.6018      0.0335     91.6645
          (      80.3798      3.7789     -0.3350 ) (      91.2729      3.7558     -0.3608 )
    3     1      78.8217      1.1100     -0.5876          89.7150      1.1100     -0.5907
          2       1.2141     81.5807     -0.0819           1.2141     92.4391     -0.0819
          3      -0.5975     -0.0335     80.7370          -0.6018     -0.0335     91.6645
          (      80.3798      3.7789     -0.3350 ) (      91.2729      3.7558     -0.3608 )
    4     1      78.8217     -1.1100     -0.5876          89.7150     -1.1100     -0.5907
          2      -1.2141     81.5807      0.0819          -1.2141     92.4391      0.0819
          3      -0.5975      0.0335     80.7370          -0.6018      0.0335     91.6645
          (      80.3798      3.7789     -0.3350 ) (      91.2729      3.7558     -0.3608 )
    5     1     892.7418      0.0000    -42.9800         903.6351      0.0000    -42.9831
          2       0.0000    904.2523      0.0000           0.0000    915.1107      0.0000
          3     -41.9849      0.0000    904.1275         -41.9891      0.0000    915.0550
          (     900.3739     85.7244     -0.1357 ) (     911.2669     85.7362     -0.1345 )
    6     1     892.7418      0.0000    -42.9800         903.6351      0.0000    -42.9831
          2       0.0000    904.2523      0.0000           0.0000    915.1107      0.0000
          3     -41.9849      0.0000    904.1275         -41.9891      0.0000    915.0550
          (     900.3739     85.7244     -0.1357 ) (     911.2669     85.7362     -0.1345 )
    7     1     862.8482      0.5476     -2.6211         873.7415      0.5476     -2.6242
          2       0.9949    829.7035     -4.7759           0.9949    840.5619     -4.7759
          3      -3.6216     -2.8544    875.0100          -3.6259     -2.8544    885.9375
          (     855.8539     46.7138     -0.4008 ) (     866.7470     46.7817     -0.4002 )
    8     1     862.8482     -0.5476     -2.6211         873.7415     -0.5476     -2.6242
          2      -0.9949    829.7035      4.7759          -0.9949    840.5619      4.7759
          3      -3.6216      2.8544    875.0100          -3.6259      2.8544    885.9375
          (     855.8539     46.7138     -0.4008 ) (     866.7470     46.7817     -0.4002 )
    9     1     862.8482      0.5476     -2.6211         873.7415      0.5476     -2.6242
          2       0.9949    829.7035     -4.7759           0.9949    840.5619     -4.7759
          3      -3.6216     -2.8544    875.0100          -3.6259     -2.8544    885.9375
          (     855.8539     46.7138     -0.4008 ) (     866.7470     46.7817     -0.4002 )
   10     1     862.8482     -0.5476     -2.6211         873.7415     -0.5476     -2.6242
          2      -0.9949    829.7035      4.7759          -0.9949    840.5619      4.7759
          3      -3.6216      2.8544    875.0100          -3.6259      2.8544    885.9375
          (     855.8539     46.7138     -0.4008 ) (     866.7470     46.7817     -0.4002 )
   11     1     859.5855     -1.4978     -0.0300         870.4788     -1.4978     -0.0331
          2      -2.8476    859.9712    -39.9599          -2.8476    870.8296    -39.9599
          3      -2.5426    -38.5006    826.8386          -2.5469    -38.5006    837.7661
          (     848.7984     85.3030     -0.3808 ) (     859.6915     85.2763     -0.3810 )
   12     1     859.5855      1.4978     -0.0300         870.4788      1.4978     -0.0331
          2       2.8476    859.9712     39.9599           2.8476    870.8296     39.9599
          3      -2.5426     38.5006    826.8386          -2.5469     38.5006    837.7661
          (     848.7984     85.3030     -0.3808 ) (     859.6915     85.2763     -0.3810 )
   13     1     859.5855     -1.4978     -0.0300         870.4788     -1.4978     -0.0331
          2      -2.8476    859.9712    -39.9599          -2.8476    870.8296    -39.9599
          3      -2.5426    -38.5006    826.8386          -2.5469    -38.5006    837.7661
          (     848.7984     85.3030     -0.3808 ) (     859.6915     85.2763     -0.3810 )
   14     1     859.5855      1.4978     -0.0300         870.4788      1.4978     -0.0331
          2       2.8476    859.9712     39.9599           2.8476    870.8296     39.9599
          3      -2.5426     38.5006    826.8386          -2.5469     38.5006    837.7661
          (     848.7984     85.3030     -0.3808 ) (     859.6915     85.2763     -0.3810 )
   15     1     883.9299      0.0000     58.0874         894.8232      0.0000     58.0843
          2       0.0000    925.4515      0.0000           0.0000    936.3100      0.0000
          3      61.7402      0.0000    903.5828          61.7359      0.0000    914.5102
          (     904.3214    121.4285     -0.5220 ) (     915.2145    121.4268     -0.5212 )
   16     1     883.9299      0.0000     58.0874         894.8232      0.0000     58.0843
          2       0.0000    925.4515      0.0000           0.0000    936.3100      0.0000
          3      61.7402      0.0000    903.5828          61.7359      0.0000    914.5102
          (     904.3214    121.4285     -0.5220 ) (     915.2145    121.4268     -0.5212 )
   17     1    5493.5029      2.9687      3.7612        5504.3961      2.9687      3.7582
          2       3.0072   5492.3587    -38.4075           3.0072   5503.2172    -38.4075
          3       3.8960    -39.5892   5520.7273           3.8917    -39.5892   5531.6548
          (    5502.1963     83.7719      0.2862 ) (    5513.0894     83.7943      0.2861 )
   18     1    5493.5029     -2.9687      3.7612        5504.3961     -2.9687      3.7582
          2      -3.0072   5492.3587     38.4075          -3.0072   5503.2172     38.4075
          3       3.8960     39.5892   5520.7273           3.8917     39.5892   5531.6548
          (    5502.1963     83.7719      0.2862 ) (    5513.0894     83.7943      0.2861 )
   19     1    5493.5029      2.9687      3.7612        5504.3961      2.9687      3.7582
          2       3.0072   5492.3587    -38.4075           3.0072   5503.2172    -38.4075
          3       3.8960    -39.5892   5520.7273           3.8917    -39.5892   5531.6548
          (    5502.1963     83.7719      0.2862 ) (    5513.0894     83.7943      0.2861 )
   20     1    5493.5029     -2.9687      3.7612        5504.3961     -2.9687      3.7582
          2      -3.0072   5492.3587     38.4075          -3.0072   5503.2172     38.4075
          3       3.8960     39.5892   5520.7273           3.8917     39.5892   5531.6548
          (    5502.1963     83.7719      0.2862 ) (    5513.0894     83.7943      0.2861 )
   21     1    5422.0714     -1.3845    -13.1087        5432.9647     -1.3845    -13.1118
          2      -3.6379   5464.3361     43.7705          -3.6379   5475.1945     43.7705
          3     -12.1700     46.7106   5485.4022         -12.1743     46.7106   5496.3296
          (    5457.2699    105.0337      0.7337 ) (    5468.1629    105.0433      0.7339 )
   22     1    5422.0714      1.3845    -13.1087        5432.9647      1.3845    -13.1118
          2       3.6379   5464.3361    -43.7705           3.6379   5475.1945    -43.7705
          3     -12.1700    -46.7106   5485.4022         -12.1743    -46.7106   5496.3296
          (    5457.2699    105.0337      0.7337 ) (    5468.1629    105.0433      0.7339 )
   23     1    5422.0714     -1.3845    -13.1087        5432.9647     -1.3845    -13.1118
          2      -3.6379   5464.3361     43.7705          -3.6379   5475.1945     43.7705
          3     -12.1700     46.7106   5485.4022         -12.1743     46.7106   5496.3296
          (    5457.2699    105.0337      0.7337 ) (    5468.1629    105.0433      0.7339 )
   24     1    5422.0714      1.3845    -13.1087        5432.9647      1.3845    -13.1118
          2       3.6379   5464.3361    -43.7705           3.6379   5475.1945    -43.7705
          3     -12.1700    -46.7106   5485.4022         -12.1743    -46.7106   5496.3296
          (    5457.2699    105.0337      0.7337 ) (    5468.1629    105.0433      0.7339 )
```

The susceptibility's mean is -462.3. For a cell of 783.0 Å³ that is -0.980×10⁻⁶ by volume, so the sample's own field adds −(8π/3) × (-0.980) = 8.21 ppm. Atom 1's tensor without that term has the diagonal 78.82, 81.58, 80.74, whose mean is 80.38. With the term, and averaged over like atoms, Li1 has 88.59 ppm. Like atoms differ by at most 0.00 ppm before they are averaged.

| Site | σ₁₁ | σ₂₂ | σ₃₃ | Isotropic |
| --- | --- | --- | --- | --- |
| Li1 | 86.5 | 89.0 | 90.2 | 88.6 |
| Cl1 | 863.8 | 912.4 | 949.5 | 908.6 |
| Cl2 | 837.6 | 870.3 | 884.3 | 864.1 |
| Cl3 | 809.0 | 867.8 | 894.2 | 857.0 |
| Cl4 | 841.3 | 933.6 | 962.7 | 912.5 |
| Cs1 | 5472.5 | 5502.4 | 5556.3 | 5510.4 |
| Cs2 | 5425.8 | 5439.8 | 5530.9 | 5465.5 |

| Site | Atoms | Isotropic shielding (ppm) | Span (ppm) | Skew |
| --- | --- | --- | --- | --- |
| Li1 | 4 | 88.6 ± <0.1 | 3.8 ± <0.1 | -0.36 |
| Cl1 | 2 | 908.4 ± 0.2 | 85.7 ± <0.1 | -0.13 |
| Cl2 | 4 | 863.6 ± 0.5 | 46.9 ± 0.1 | -0.42 |
| Cl3 | 4 | 856.5 ± 0.5 | 85.3 ± <0.1 | -0.40 |
| Cl4 | 2 | 912.3 ± 0.3 | 121.3 ± 0.1 | -0.52 |
| Cs1 | 4 | 5509.9 ± 0.5 | 83.6 ± 0.2 | +0.27 |
| Cs2 | 4 | 5464.8 ± 0.7 | 104.5 ± 0.5 | +0.74 |

### CsGaCl4, a competing phase

Within 0.02 Å its space group is Pnma, and its cell of 24 atoms has these vectors in Å, which fix x, y and z: a₁ = (7.0106, 0.0000, 0.0000); a₂ = (0.0000, 9.2989, 0.0000); a₃ = (0.0000, 0.0000, 11.6111). Each atom's number in VASP's tables for this cell (a supercell has its own), its site and its fractional coordinates are:

```
  1 Cl1   0.49980 0.08328 0.91514
  2 Cl1   0.50020 0.58328 0.58486
  3 Cl1   0.99980 0.41672 0.08486
  4 Cl1   0.00020 0.91672 0.41514
  5 Cl2   0.74999 0.79914 0.78080
  6 Cl2   0.25001 0.29914 0.71920
  7 Cl2   0.24999 0.70086 0.21920
  8 Cl2   0.75001 0.20086 0.28080
  9 Cl1   0.99986 0.08351 0.91494
 10 Cl1   0.00014 0.58351 0.58506
 11 Cl1   0.49986 0.41649 0.08506
 12 Cl1   0.50014 0.91649 0.41494
 13 Cl3   0.75041 0.83314 0.09355
 14 Cl3   0.24959 0.33314 0.40645
 15 Cl3   0.25041 0.66686 0.90645
 16 Cl3   0.74959 0.16686 0.59355
 17 Ga1   0.74994 0.94366 0.92850
 18 Ga1   0.25006 0.44366 0.57150
 19 Ga1   0.24994 0.55634 0.07150
 20 Ga1   0.75006 0.05634 0.42850
 21 Cs1   0.74965 0.41686 0.82055
 22 Cs1   0.25035 0.91686 0.67945
 23 Cs1   0.24965 0.08314 0.17945
 24 Cs1   0.75035 0.58314 0.32055
```

| Site | Atoms in the cell | Neighbours (within 1.2 times either atom's nearest, as they are or scaled by covalent radii, with no atom but hydrogen between; a cation among anions lists only those) |
| --- | --- | --- |
| Cl1 | 8 | 1 Ga at 2.19 Å; 3 Cs at 3.53–3.73 Å |
| Cl2 | 4 | 1 Ga at 2.18 Å; 3 Cs at 3.58–3.86 Å |
| Cl3 | 4 | 1 Ga at 2.17 Å; 1 Cs at 3.51 Å |
| Ga1 | 4 | 4 Cl at 2.17–2.19 Å |
| Cs1 | 4 | 10 Cl at 3.51–3.86 Å |

The main mesh makes the crystal repeat after at least 27.9 Å, with 36 k-points. On it r²SCAN-L's least direct gap is 5.11 eV. VASP's susceptibility, in 10⁻⁶ cm³ per mole of cells, and its tensors, in ppm, are:

```
Approximate magnetic susceptibility, vGv (10^-6 cm^3/mole)
     1       -446.878124          0.000000          0.000000
     2          0.000000       -446.071629          0.000000
     3          0.000000          0.000000       -447.987029

CSA tensor (J. Mason, Solid State Nucl. Magn. Reson. 2, 285 (1993))
  for chemical shielding  (including the isotropic core contribution)
  BDIR labels direction of applied magnetic field (i.e. B0)
  For BDIR==1, B0 along x-axis, etc.
  Induced field listed along cartesian directions for each BDIR
 ------------------------------------------------------------------------------------------
                 EXCLUDING G=0 CONTRIBUTION              INCLUDING G=0 CONTRIBUTION
 ------------------------------------------------------------------------------------------
  ion  BDIR            X           Y           Z                X           Y           Z
          (   iso_shield        span        skew ) (   iso_shield        span        skew )
 ------------------------------------------------------------------------------------------
    1     1     856.7521    -82.3909      7.9678         867.3302    -82.3909      7.9678
          2     -83.6030    800.3864     -6.5293         -83.6030    810.9483     -6.5293
          3      10.8502     -5.9760    746.7524          10.8502     -5.9760    757.3523
          (     801.2970    176.0824      0.9415 ) (     811.8769    176.0874      0.9412 )
    2     1     856.7521     82.3909      7.9678         867.3302     82.3909      7.9678
          2      83.6030    800.3864      6.5293          83.6030    810.9483      6.5293
          3      10.8502      5.9760    746.7524          10.8502      5.9760    757.3523
          (     801.2970    176.0824      0.9415 ) (     811.8769    176.0874      0.9412 )
    3     1     856.7521     82.3909     -7.9678         867.3302     82.3909     -7.9678
          2      83.6030    800.3864     -6.5293          83.6030    810.9483     -6.5293
          3     -10.8502     -5.9760    746.7524         -10.8502     -5.9760    757.3523
          (     801.2970    176.0824      0.9415 ) (     811.8769    176.0874      0.9412 )
    4     1     856.7521    -82.3909     -7.9678         867.3302    -82.3909     -7.9678
          2     -83.6030    800.3864      6.5293         -83.6030    810.9483      6.5293
          3     -10.8502      5.9760    746.7524         -10.8502      5.9760    757.3523
          (     801.2970    176.0824      0.9415 ) (     811.8769    176.0874      0.9412 )
    5     1     746.6568      0.0070     -0.1255         757.2348      0.0070     -0.1255
          2       0.0311    833.6030     97.2845           0.0311    844.1650     97.2845
          3      -0.0924     93.4125    863.4683          -0.0924     93.4125    874.0682
          (     814.5760    198.3910      0.9459 ) (     825.1560    198.3968      0.9459 )
    6     1     746.6568     -0.0070     -0.1255         757.2348     -0.0070     -0.1255
          2      -0.0311    833.6030    -97.2845          -0.0311    844.1650    -97.2845
          3      -0.0924    -93.4125    863.4683          -0.0924    -93.4125    874.0682
          (     814.5760    198.3910      0.9459 ) (     825.1560    198.3968      0.9459 )
    7     1     746.6568     -0.0070      0.1255         757.2348     -0.0070      0.1255
          2      -0.0311    833.6030     97.2845          -0.0311    844.1650     97.2845
          3       0.0924     93.4125    863.4683           0.0924     93.4125    874.0682
          (     814.5760    198.3910      0.9459 ) (     825.1560    198.3968      0.9459 )
    8     1     746.6568      0.0070      0.1255         757.2348      0.0070      0.1255
          2       0.0311    833.6030    -97.2845           0.0311    844.1650    -97.2845
          3       0.0924    -93.4125    863.4683           0.0924    -93.4125    874.0682
          (     814.5760    198.3910      0.9459 ) (     825.1560    198.3968      0.9459 )
    9     1     856.5001     82.5594     -8.1269         867.0781     82.5594     -8.1269
          2      83.7489    800.4704     -6.7221          83.7489    811.0324     -6.7221
          3     -11.0497     -6.1823    746.6039         -11.0497     -6.1823    757.2037
          (     801.1915    176.3004      0.9418 ) (     811.7714    176.3055      0.9414 )
   10     1     856.5001    -82.5594     -8.1269         867.0781    -82.5594     -8.1269
          2     -83.7489    800.4704      6.7221         -83.7489    811.0324      6.7221
          3     -11.0497      6.1823    746.6039         -11.0497      6.1823    757.2037
          (     801.1915    176.3004      0.9418 ) (     811.7714    176.3055      0.9414 )
   11     1     856.5001    -82.5594      8.1269         867.0781    -82.5594      8.1269
          2     -83.7489    800.4704     -6.7221         -83.7489    811.0324     -6.7221
          3      11.0497     -6.1823    746.6039          11.0497     -6.1823    757.2037
          (     801.1915    176.3004      0.9418 ) (     811.7714    176.3055      0.9414 )
   12     1     856.5001     82.5594      8.1269         867.0781     82.5594      8.1269
          2      83.7489    800.4704      6.7221          83.7489    811.0324      6.7221
          3      11.0497      6.1823    746.6039          11.0497      6.1823    757.2037
          (     801.1915    176.3004      0.9418 ) (     811.7714    176.3055      0.9414 )
   13     1     766.9753     -0.1563      0.3439         777.5533     -0.1563      0.3439
          2      -0.1571    818.8336    -96.9850          -0.1571    829.3956    -96.9850
          3       0.3218    -97.2093    935.8544           0.3218    -97.2093    946.4543
          (     840.5544    226.7282      0.9736 ) (     851.1344    226.7477      0.9735 )
   14     1     766.9753      0.1563      0.3439         777.5533      0.1563      0.3439
          2       0.1571    818.8336     96.9850           0.1571    829.3956     96.9850
          3       0.3218     97.2093    935.8544           0.3218     97.2093    946.4543
          (     840.5544    226.7282      0.9736 ) (     851.1344    226.7477      0.9735 )
   15     1     766.9753      0.1563     -0.3439         777.5533      0.1563     -0.3439
          2       0.1571    818.8336    -96.9850           0.1571    829.3956    -96.9850
          3      -0.3218    -97.2093    935.8544          -0.3218    -97.2093    946.4543
          (     840.5544    226.7282      0.9736 ) (     851.1344    226.7477      0.9735 )
   16     1     766.9753     -0.1563     -0.3439         777.5533     -0.1563     -0.3439
          2      -0.1571    818.8336     96.9850          -0.1571    829.3956     96.9850
          3      -0.3218     97.2093    935.8544          -0.3218     97.2093    946.4543
          (     840.5544    226.7282      0.9736 ) (     851.1344    226.7477      0.9735 )
   17     1    1408.3802     -0.2286      0.0952        1418.9582     -0.2286      0.0952
          2      -0.2410   1432.0950     -6.5174          -0.2410   1442.6570     -6.5174
          3       0.1043     -6.4005   1469.2369           0.1043     -6.4005   1479.8368
          (    1436.5707     61.9506      0.2695 ) (    1447.1507     61.9713      0.2702 )
   18     1    1408.3802      0.2286      0.0952        1418.9582      0.2286      0.0952
          2       0.2410   1432.0950      6.5174           0.2410   1442.6570      6.5174
          3       0.1043      6.4005   1469.2369           0.1043      6.4005   1479.8368
          (    1436.5707     61.9506      0.2695 ) (    1447.1507     61.9713      0.2702 )
   19     1    1408.3802      0.2286     -0.0952        1418.9582      0.2286     -0.0952
          2       0.2410   1432.0950     -6.5174           0.2410   1442.6570     -6.5174
          3      -0.1043     -6.4005   1469.2369          -0.1043     -6.4005   1479.8368
          (    1436.5707     61.9506      0.2695 ) (    1447.1507     61.9713      0.2702 )
   20     1    1408.3802     -0.2286     -0.0952        1418.9582     -0.2286     -0.0952
          2      -0.2410   1432.0950      6.5174          -0.2410   1442.6570      6.5174
          3      -0.1043      6.4005   1469.2369          -0.1043      6.4005   1479.8368
          (    1436.5707     61.9506      0.2695 ) (    1447.1507     61.9713      0.2702 )
   21     1    5607.3834     -0.0409      0.3090        5617.9615     -0.0409      0.3090
          2      -0.0406   5646.0367    -26.1495          -0.0406   5656.5986    -26.1495
          3       0.2973    -21.3122   5701.8274           0.2973    -21.3122   5712.4272
          (    5651.7492    103.1743      0.4199 ) (    5662.3291    103.1916      0.4202 )
   22     1    5607.3834      0.0409      0.3090        5617.9615      0.0409      0.3090
          2       0.0406   5646.0367     26.1495           0.0406   5656.5986     26.1495
          3       0.2973     21.3122   5701.8274           0.2973     21.3122   5712.4272
          (    5651.7492    103.1743      0.4199 ) (    5662.3291    103.1916      0.4202 )
   23     1    5607.3834      0.0409     -0.3090        5617.9615      0.0409     -0.3090
          2       0.0406   5646.0367    -26.1495           0.0406   5656.5986    -26.1495
          3      -0.2973    -21.3122   5701.8274          -0.2973    -21.3122   5712.4272
          (    5651.7492    103.1743      0.4199 ) (    5662.3291    103.1916      0.4202 )
   24     1    5607.3834     -0.0409     -0.3090        5617.9615     -0.0409     -0.3090
          2      -0.0406   5646.0367     26.1495          -0.0406   5656.5986     26.1495
          3      -0.2973     21.3122   5701.8274          -0.2973     21.3122   5712.4272
          (    5651.7492    103.1743      0.4199 ) (    5662.3291    103.1916      0.4202 )
```

The susceptibility's mean is -447.0. For a cell of 756.9 Å³ that is -0.981×10⁻⁶ by volume, so the sample's own field adds −(8π/3) × (-0.981) = 8.21 ppm. Atom 1's tensor without that term has the diagonal 856.75, 800.39, 746.75, whose mean is 801.30. With the term, and averaged over like atoms, Cl1 has 809.46 ppm. Like atoms differ by at most 0.11 ppm before they are averaged.

| Site | σ₁₁ | σ₂₂ | σ₃₃ | Isotropic |
| --- | --- | --- | --- | --- |
| Cl1 | 749.0 | 754.2 | 925.2 | 809.5 |
| Cl2 | 754.9 | 760.2 | 953.3 | 822.8 |
| Cl3 | 772.2 | 775.2 | 998.9 | 848.8 |
| Ga1 | 1416.6 | 1439.2 | 1478.6 | 1444.8 |
| Cs1 | 5615.6 | 5645.5 | 5718.8 | 5660.0 |

The coarser mesh makes the crystal repeat after at least 18.6 Å, with 12 k-points. On it r²SCAN-L's least direct gap is 5.27 eV. VASP's susceptibility, in 10⁻⁶ cm³ per mole of cells, and its tensors, in ppm, are:

```
Approximate magnetic susceptibility, vGv (10^-6 cm^3/mole)
     1       -446.388379          0.000000          0.000000
     2          0.000000       -446.389095          0.000000
     3          0.000000          0.000000       -447.668167

CSA tensor (J. Mason, Solid State Nucl. Magn. Reson. 2, 285 (1993))
  for chemical shielding  (including the isotropic core contribution)
  BDIR labels direction of applied magnetic field (i.e. B0)
  For BDIR==1, B0 along x-axis, etc.
  Induced field listed along cartesian directions for each BDIR
 ------------------------------------------------------------------------------------------
                 EXCLUDING G=0 CONTRIBUTION              INCLUDING G=0 CONTRIBUTION
 ------------------------------------------------------------------------------------------
  ion  BDIR            X           Y           Z                X           Y           Z
          (   iso_shield        span        skew ) (   iso_shield        span        skew )
 ------------------------------------------------------------------------------------------
    1     1     857.5955    -82.3458      7.9819         868.1677    -82.3458      7.9819
          2     -83.7493    801.0505     -6.5249         -83.7493    811.6358     -6.5249
          3      10.6847     -5.9072    748.3568          10.6847     -5.9072    758.9625
          (     802.3343    176.2213      0.9311 ) (     812.9220    176.2172      0.9309 )
    2     1     857.5955     82.3458      7.9819         868.1677     82.3458      7.9819
          2      83.7493    801.0505      6.5249          83.7493    811.6358      6.5249
          3      10.6847      5.9072    748.3568          10.6847      5.9072    758.9625
          (     802.3343    176.2213      0.9311 ) (     812.9220    176.2172      0.9309 )
    3     1     857.5955     82.3458     -7.9819         868.1677     82.3458     -7.9819
          2      83.7493    801.0505     -6.5249          83.7493    811.6358     -6.5249
          3     -10.6847     -5.9072    748.3568         -10.6847     -5.9072    758.9625
          (     802.3343    176.2213      0.9311 ) (     812.9220    176.2172      0.9309 )
    4     1     857.5955    -82.3458     -7.9819         868.1677    -82.3458     -7.9819
          2     -83.7493    801.0505      6.5249         -83.7493    811.6358      6.5249
          3     -10.6847      5.9072    748.3568         -10.6847      5.9072    758.9625
          (     802.3343    176.2213      0.9311 ) (     812.9220    176.2172      0.9309 )
    5     1     747.3976      0.0065     -0.1257         757.9699      0.0065     -0.1257
          2       0.0266    833.9729     97.0157           0.0266    844.5582     97.0157
          3      -0.0899     93.0125    864.7817          -0.0899     93.0125    875.3874
          (     815.3841    198.2356      0.9422 ) (     825.9718    198.2605      0.9420 )
    6     1     747.3976     -0.0065     -0.1257         757.9699     -0.0065     -0.1257
          2      -0.0266    833.9729    -97.0157          -0.0266    844.5582    -97.0157
          3      -0.0899    -93.0125    864.7817          -0.0899    -93.0125    875.3874
          (     815.3841    198.2356      0.9422 ) (     825.9718    198.2605      0.9420 )
    7     1     747.3976     -0.0065      0.1257         757.9699     -0.0065      0.1257
          2      -0.0266    833.9729     97.0157          -0.0266    844.5582     97.0157
          3       0.0899     93.0125    864.7817           0.0899     93.0125    875.3874
          (     815.3841    198.2356      0.9422 ) (     825.9718    198.2605      0.9420 )
    8     1     747.3976      0.0065      0.1257         757.9699      0.0065      0.1257
          2       0.0266    833.9729    -97.0157           0.0266    844.5582    -97.0157
          3       0.0899    -93.0125    864.7817           0.0899    -93.0125    875.3874
          (     815.3841    198.2356      0.9422 ) (     825.9718    198.2605      0.9420 )
    9     1     857.3495     82.5100     -8.1446         867.9217     82.5100     -8.1446
          2      83.8912    801.1340     -6.7188          83.8912    811.7193     -6.7188
          3     -10.8854     -6.1088    748.2180         -10.8854     -6.1088    758.8238
          (     802.2338    176.4347      0.9313 ) (     812.8216    176.4306      0.9310 )
   10     1     857.3495    -82.5100     -8.1446         867.9217    -82.5100     -8.1446
          2     -83.8912    801.1340      6.7188         -83.8912    811.7193      6.7188
          3     -10.8854      6.1088    748.2180         -10.8854      6.1088    758.8238
          (     802.2338    176.4347      0.9313 ) (     812.8216    176.4306      0.9310 )
   11     1     857.3495    -82.5100      8.1446         867.9217    -82.5100      8.1446
          2     -83.8912    801.1340     -6.7188         -83.8912    811.7193     -6.7188
          3      10.8854     -6.1088    748.2180          10.8854     -6.1088    758.8238
          (     802.2338    176.4347      0.9313 ) (     812.8216    176.4306      0.9310 )
   12     1     857.3495     82.5100      8.1446         867.9217     82.5100      8.1446
          2      83.8912    801.1340      6.7188          83.8912    811.7193      6.7188
          3      10.8854      6.1088    748.2180          10.8854      6.1088    758.8238
          (     802.2338    176.4347      0.9313 ) (     812.8216    176.4306      0.9310 )
   13     1     767.8542     -0.1567      0.3419         778.4264     -0.1567      0.3419
          2      -0.1570    819.2718    -96.6580          -0.1570    829.8571    -96.6580
          3       0.3229    -96.9859    937.0068           0.3229    -96.9859    947.6125
          (     841.3776    226.6271      0.9733 ) (     851.9653    226.6378      0.9734 )
   14     1     767.8542      0.1567      0.3419         778.4264      0.1567      0.3419
          2       0.1570    819.2718     96.6580           0.1570    829.8571     96.6580
          3       0.3229     96.9859    937.0068           0.3229     96.9859    947.6125
          (     841.3776    226.6271      0.9733 ) (     851.9653    226.6378      0.9734 )
   15     1     767.8542      0.1567     -0.3419         778.4264      0.1567     -0.3419
          2       0.1570    819.2718    -96.6580           0.1570    829.8571    -96.6580
          3      -0.3229    -96.9859    937.0068          -0.3229    -96.9859    947.6125
          (     841.3776    226.6271      0.9733 ) (     851.9653    226.6378      0.9734 )
   16     1     767.8542     -0.1567     -0.3419         778.4264     -0.1567     -0.3419
          2      -0.1570    819.2718     96.6580          -0.1570    829.8571     96.6580
          3      -0.3229     96.9859    937.0068          -0.3229     96.9859    947.6125
          (     841.3776    226.6271      0.9733 ) (     851.9653    226.6378      0.9734 )
   17     1    1408.4790     -0.2293      0.0942        1419.0512     -0.2293      0.0942
          2      -0.2416   1432.4030     -6.3477          -0.2416   1442.9883     -6.3477
          3       0.1057     -6.4187   1470.3495           0.1057     -6.4187   1480.9552
          (    1437.0772     62.9182      0.2726 ) (    1447.6649     62.9511      0.2725 )
   18     1    1408.4790      0.2293      0.0942        1419.0512      0.2293      0.0942
          2       0.2416   1432.4030      6.3477           0.2416   1442.9883      6.3477
          3       0.1057      6.4187   1470.3495           0.1057      6.4187   1480.9552
          (    1437.0772     62.9182      0.2726 ) (    1447.6649     62.9511      0.2725 )
   19     1    1408.4790      0.2293     -0.0942        1419.0512      0.2293     -0.0942
          2       0.2416   1432.4030     -6.3477           0.2416   1442.9883     -6.3477
          3      -0.1057     -6.4187   1470.3495          -0.1057     -6.4187   1480.9552
          (    1437.0772     62.9182      0.2726 ) (    1447.6649     62.9511      0.2725 )
   20     1    1408.4790     -0.2293     -0.0942        1419.0512     -0.2293     -0.0942
          2      -0.2416   1432.4030      6.3477          -0.2416   1442.9883      6.3477
          3      -0.1057      6.4187   1470.3495          -0.1057      6.4187   1480.9552
          (    1437.0772     62.9182      0.2726 ) (    1447.6649     62.9511      0.2725 )
   21     1    5608.8905     -0.0391      0.3076        5619.4627     -0.0391      0.3076
          2      -0.0389   5647.0369    -25.9380          -0.0389   5657.6222    -25.9380
          3       0.2974    -21.1852   5702.7829           0.2974    -21.1852   5713.3886
          (    5652.9034    102.5186      0.4240 ) (    5663.4912    102.5497      0.4239 )
   22     1    5608.8905      0.0391      0.3076        5619.4627      0.0391      0.3076
          2       0.0389   5647.0369     25.9380           0.0389   5657.6222     25.9380
          3       0.2974     21.1852   5702.7829           0.2974     21.1852   5713.3886
          (    5652.9034    102.5186      0.4240 ) (    5663.4912    102.5497      0.4239 )
   23     1    5608.8905      0.0391     -0.3076        5619.4627      0.0391     -0.3076
          2       0.0389   5647.0369    -25.9380           0.0389   5657.6222    -25.9380
          3      -0.2974    -21.1852   5702.7829          -0.2974    -21.1852   5713.3886
          (    5652.9034    102.5186      0.4240 ) (    5663.4912    102.5497      0.4239 )
   24     1    5608.8905     -0.0391     -0.3076        5619.4627     -0.0391     -0.3076
          2      -0.0389   5647.0369     25.9380          -0.0389   5657.6222     25.9380
          3      -0.2974     21.1852   5702.7829          -0.2974     21.1852   5713.3886
          (    5652.9034    102.5186      0.4240 ) (    5663.4912    102.5497      0.4239 )
```

The susceptibility's mean is -446.8. For a cell of 756.9 Å³ that is -0.980×10⁻⁶ by volume, so the sample's own field adds −(8π/3) × (-0.980) = 8.21 ppm. Atom 1's tensor without that term has the diagonal 857.60, 801.05, 748.36, whose mean is 802.33. With the term, and averaged over like atoms, Cl1 has 810.50 ppm. Like atoms differ by at most 0.10 ppm before they are averaged.

| Site | σ₁₁ | σ₂₂ | σ₃₃ | Isotropic |
| --- | --- | --- | --- | --- |
| Cl1 | 749.7 | 755.8 | 926.0 | 810.5 |
| Cl2 | 755.6 | 761.3 | 953.8 | 823.6 |
| Cl3 | 773.0 | 776.1 | 999.7 | 849.6 |
| Ga1 | 1416.7 | 1439.6 | 1479.6 | 1445.3 |
| Cs1 | 5617.1 | 5646.6 | 5719.6 | 5661.1 |

| Site | Atoms | Isotropic shielding (ppm) | Span (ppm) | Skew |
| --- | --- | --- | --- | --- |
| Cl1 | 8 | 809.5 ± 1.0 | 176.2 ± 0.1 | +0.94 |
| Cl2 | 4 | 822.8 ± 0.8 | 198.4 ± 0.1 | +0.95 |
| Cl3 | 4 | 848.8 ± 0.8 | 226.7 ± 0.1 | +0.97 |
| Ga1 | 4 | 1444.8 ± 0.5 | 62.0 ± 1.0 | +0.27 |
| Cs1 | 4 | 5660.0 ± 1.2 | 103.2 ± 0.7 | +0.42 |

### Cu, a competing phase

It has no shieldings, since it has next to no gap in r²SCAN.

### Ag, a competing phase

It has no shieldings, since it has next to no gap in r²SCAN.

### Shifts

Li's mean shielding in Cs2LiCl3 is 88.6 ppm, so Li1 has a shift of 88.6 − (88.1) = +0.5 ppm. The others follow in the same way.

| Element | Reference | Its mean shielding (ppm) |
| --- | --- | --- |
| Li | Cs2LiCl3 | 88.6 |
| Na | NaCl | 556.0 |
| Cl | NaCl | 991.7 |
| Ga | CsGaCl4 | 1444.8 |
| Cs | CsCl | 5471.2 |

| Phase | Site | Reference | Shift (ppm) |
| --- | --- | --- | --- |
| F2-1 | Li1 | Cs2LiCl3 | +0.5 ± 0.1 |
| F2-1 | Na1 | NaCl | +1.0 ± 0.5 |
| F2-1 | Na2 | NaCl | -5.3 ± 0.2 |
| F2-1 | Na3 | NaCl | -4.6 ± 0.1 |
| F2-1 | Na4 | NaCl | +6.7 ± 0.7 |
| F2-1 | Na5 | NaCl | -8.1 ± 0.4 |
| F2-1 | Na6 | NaCl | +5.8 ± 0.1 |
| F2-1 | Na7 | NaCl | +0.4 ± 0.2 |
| F2-1 | Na8 | NaCl | -8.3 ± 0.6 |
| F2-1 | Cl1 | NaCl | +74.6 ± 34.9 |
| F2-1 | Cl2 | NaCl | +144.7 ± 2.8 |
| F2-1 | Cl3 | NaCl | +23.9 ± 27.8 |
| F2-1 | Cl4 | NaCl | +109.5 ± 31.4 |
| F2-1 | Cl5 | NaCl | +77.5 ± 16.4 |
| F2-1 | Cl6 | NaCl | +86.2 ± 23.7 |
| F2-1 | Cl7 | NaCl | +235.4 ± 22.5 |
| F2-1 | Cl8 | NaCl | -6.4 ± 13.8 |
| F2-1 | Cl9 | NaCl | +170.7 ± 43.6 |
| F2-1 | Cl10 | NaCl | +172.3 ± 13.3 |
| F2-1 | Cl11 | NaCl | +83.6 ± 55.6 |
| F2-1 | Cl12 | NaCl | +60.3 ± 29.7 |
| F2-1 | Cl13 | NaCl | +3.1 ± 21.6 |
| F2-1 | Cl14 | NaCl | +120.7 ± 38.1 |
| F2-1 | Cl15 | NaCl | +30.4 ± 14.6 |
| F2-1 | Cl16 | NaCl | +209.9 ± 2.6 |
| F2-1 | Cl17 | NaCl | +67.2 ± 30.1 |
| F2-1 | Cl18 | NaCl | +45.0 ± 17.4 |
| F2-1 | Cl19 | NaCl | +91.3 ± 15.9 |
| F2-1 | Cl20 | NaCl | +33.1 ± 20.6 |
| CsCl | Cl1 | NaCl | +166.8 ± 0.8 |
| Cs2LiCl3 | Cl1 | NaCl | +83.3 ± 0.1 |
| Cs2LiCl3 | Cl2 | NaCl | +128.1 ± 0.3 |
| Cs2LiCl3 | Cl3 | NaCl | +135.2 ± 0.2 |
| Cs2LiCl3 | Cl4 | NaCl | +79.4 ± <0.1 |
| CsGaCl4 | Cl1 | NaCl | +182.2 ± 0.8 |
| CsGaCl4 | Cl2 | NaCl | +168.9 ± 0.6 |
| CsGaCl4 | Cl3 | NaCl | +142.9 ± 0.6 |
| F2-1 | Ga1 | CsGaCl4 | -172.9 ± 16.2 |
| F2-1 | Cs1 | CsCl | +87.4 ± 59.3 |
| F2-1 | Cs2 | CsCl | +43.0 ± 18.4 |
| F2-1 | Cs3 | CsCl | +21.2 ± 4.8 |
| F2-1 | Cs4 | CsCl | +57.8 ± 9.0 |
| F2-1 | Cs5 | CsCl | -18.4 ± 16.6 |
| F2-1 | Cs6 | CsCl | -1.3 ± 2.1 |
| F2-1 | Cs7 | CsCl | +38.3 ± 19.3 |
| F2-1 | Cs8 | CsCl | -61.7 ± 16.9 |
| Cs2LiCl3 | Cs1 | CsCl | -38.8 ± 0.8 |
| Cs2LiCl3 | Cs2 | CsCl | +6.4 ± 0.6 |
| CsGaCl4 | Cs1 | CsCl | -188.8 ± 0.2 |

### Pictures

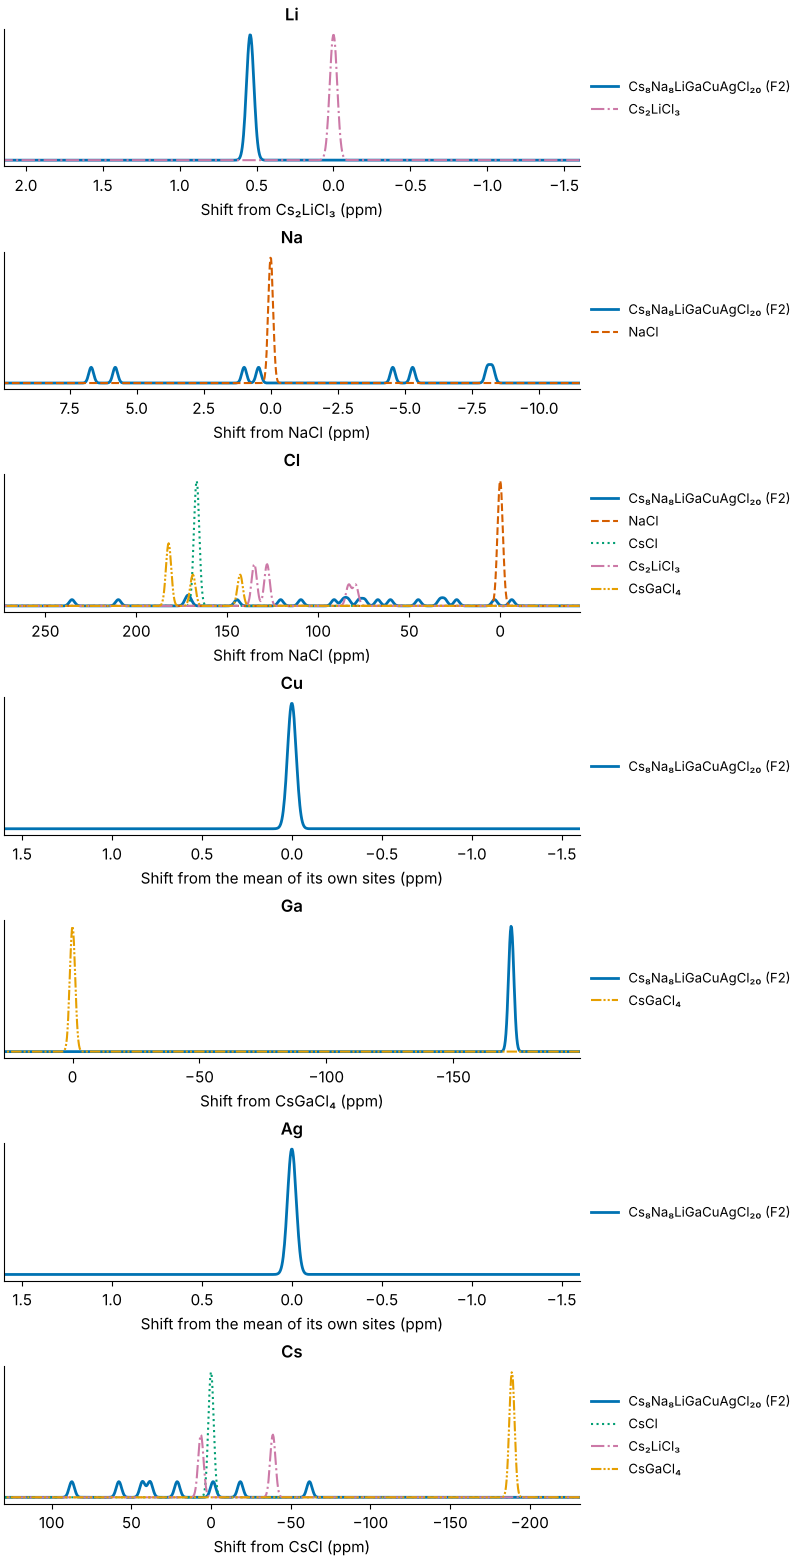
The isotropic NMR lines of Cs8Na8LiGaCuAgCl20 (F2) and of its competing phases, as fast spinning would leave them, in r²SCAN-L. Areas follow the numbers of atoms. The widths are only for drawing, and quadrupolar shifts and broadening are left out.

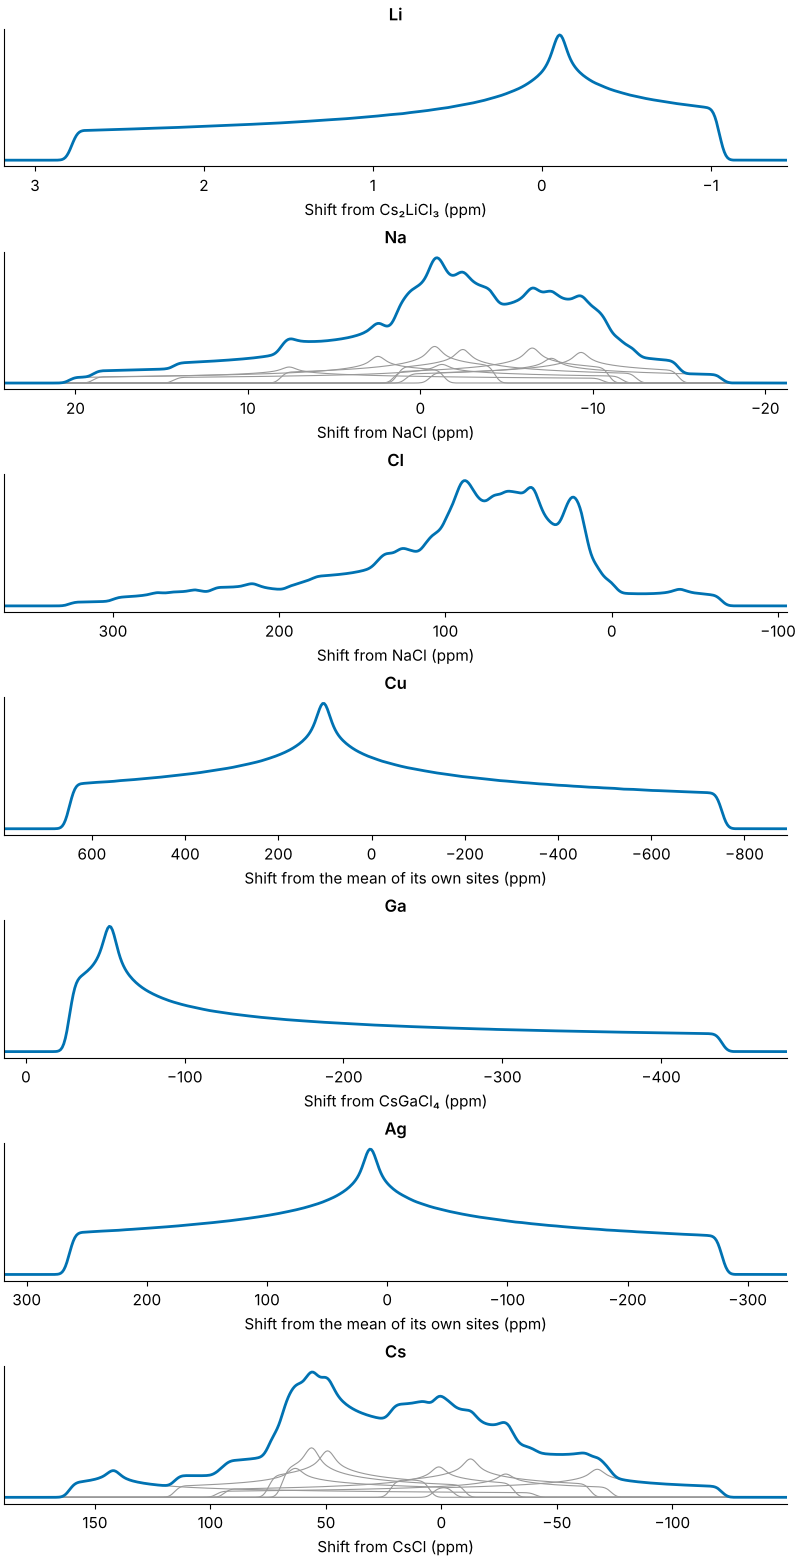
The lines of a powder of Cs8Na8LiGaCuAgCl20 (F2-1) at rest, from the shieldings' anisotropy alone. Thick lines are the sums, and thin ones single sites. Quadrupolar and dipolar broadening are left out.

### Wall times

Each is the whole time from the start to the converged result. Like runs can differ several times over from one machine to another.

```
VASP, r²SCAN-L, NMR shieldings, Cs8Na8LiGaCuAgCl20 (F2-1), 40 atoms, 600 eV, 4 k-points: 51.7 min on 60 virtual CPU cores (AMD EPYC)
VASP, r²SCAN-L, NMR shieldings, Cs8Na8LiGaCuAgCl20 (F2-1), 40 atoms, 600 eV, 2 k-points: 229.1 min on 16 virtual CPU cores (Intel(R) Xeon(R) Processor @ 2.80GHz)
VASP, r²SCAN-L, NMR shieldings, NaCl, 2 atoms, 600 eV, 500 k-points: 1.4 min on 16 virtual CPU cores (AMD EPYC)
VASP, r²SCAN-L, NMR shieldings, NaCl, 2 atoms, 600 eV, 256 k-points: 0.58 min on 16 virtual CPU cores (AMD EPYC)
VASP, r²SCAN-L, NMR shieldings, CsCl, 2 atoms, 600 eV, 343 k-points: 1.2 min on 16 virtual CPU cores (Intel(R) Xeon(R) Processor)
VASP, r²SCAN-L, NMR shieldings, CsCl, 2 atoms, 600 eV, 125 k-points: 0.85 min on 16 virtual CPU cores (AMD EPYC)
VASP, r²SCAN-L, NMR shieldings, Cs2LiCl3, 24 atoms, 600 eV, 32 k-points: 78.0 min on 16 virtual CPU cores (AMD EPYC)
VASP, r²SCAN-L, NMR shieldings, Cs2LiCl3, 24 atoms, 600 eV, 24 k-points: 51.6 min on 16 virtual CPU cores (AMD EPYC)
VASP, r²SCAN-L, NMR shieldings, CsGaCl4, 24 atoms, 600 eV, 36 k-points: 208.2 min on 16 virtual CPU cores (AMD EPYC)
VASP, r²SCAN-L, NMR shieldings, CsGaCl4, 24 atoms, 600 eV, 12 k-points: 50.7 min on 16 virtual CPU cores (AMD EPYC)
```

## Field gradients at the nuclei of Cs8Na8LiGaCuAgCl20, polymorph F2

A nucleus with a spin above 1/2 isn't spherical, so its energy depends on its direction in the gradient of the electric field at its site. That gradient is a traceless tensor, zero at a cubic site, and comes mostly from the atom's own p and d electrons close to the nucleus. It is therefore a sensitive mark of how a site is bonded. Its principal values are ordered so that |Vxx| ≤ |Vyy| ≤ |Vzz|, and it is described by Vzz and the asymmetry η = |Vxx − Vyy|/|Vzz|. The sign of Vzz means little where η is near 1.

VASP finds the tensor from the all-electron density that the PAW method rebuilds inside each atom. The structures are held as they were relaxed in r²SCAN+rVV10, and the dispersion term, which hardly touches the density, is left out here. Each run is made in r²SCAN and again in LAK, a meta-GGA of another design, and the difference is the error bar. Each functional has its own zero of total energy, so the two energies can't be compared. The bar shows how far a value hangs on the functional, and leaves out the error of the structure, vibrations and spin–orbit coupling. Like atoms' values are averaged. A gradient under 0.005×10²¹ V/m² is within the numerical noise, and gets no η or coupling.

The coupling C_Q = eQVzz/h sets the levels of H = h C_Q [3Iz² − I(I + 1) + η(Ix² − Iy²)]/(4I(2I − 1)), whose transitions in no magnetic field are the lines of quadrupole resonance. Nuclear constants, which are inputs: ⁷Li, spin 3/2, Q = -40 mb; ²³Na, spin 3/2, Q = 104 mb; ³⁵Cl, spin 3/2, Q = -81.7 mb; ⁶³Cu, spin 3/2, Q = -220 mb; ⁶⁹Ga, spin 3/2, Q = 171 mb; ¹³³Cs, spin 7/2, Q = -3.43 mb. The usual NMR nuclei of Ag have no quadrupole moment, so their gradients split no NMR line.

Ordering of polymorph F2: F2-1, P1, 40 atoms, standing for orderings with 95% of the polymorph's weight at 300 K. Taken as metals: Cu, Ag.

For reference, NaCl, CsCl, Cs2LiCl3, CsGaCl4, Cu and Ag are relaxed in the same way and put through the same calculation. They made up the lowest mixture of competing phases at 0 K in the learned potential of the structure search. DFT may favour another mixture, so a sample that split could hold other phases, with other spectra.

### Cs8Na8LiGaCuAgCl20, polymorph F2, ordering F2-1

Within 0.02 Å its space group is P1, and its cell of 40 atoms has these vectors in Å, which fix x, y and z: a₁ = (9.1861, -0.0519, -0.0817); a₂ = (-0.2431, 10.2373, -0.0519); a₃ = (-3.6626, -2.6181, 12.3761). Each atom's number in VASP's tables for this cell (a supercell has its own), its site and its fractional coordinates are:

```
  1 Li1   0.32484 0.21747 0.96679
  2 Na1   0.39864 0.42818 0.74887
  3 Na2   0.99906 0.04384 0.99196
  4 Na3   0.28745 0.92678 0.20929
  5 Na4   0.61734 0.31227 0.53338
  6 Na5   0.00932 0.46155 0.51943
  7 Na6   0.39984 0.63835 0.49958
  8 Na7   0.63501 0.09404 0.77349
  9 Na8   0.00033 0.26466 0.75160
 10 Cl1   0.11324 0.51905 0.74444
 11 Cl2   0.98692 0.77928 0.01507
 12 Cl3   0.69333 0.34327 0.74881
 13 Cl4   0.53972 0.66459 0.88735
 14 Cl5   0.31425 0.03092 0.04431
 15 Cl6   0.08765 0.30269 0.97872
 16 Cl7   0.97559 0.45851 0.29473
 17 Cl8   0.69048 0.03389 0.96877
 18 Cl9   0.51066 0.37477 0.08587
 19 Cl10  0.28561 0.69675 0.30205
 20 Cl11  0.04685 0.07422 0.22853
 21 Cl12  0.89208 0.21712 0.52290
 22 Cl13  0.59977 0.82743 0.17913
 23 Cl14  0.47554 0.09609 0.38213
 24 Cl15  0.32054 0.40259 0.53318
 25 Cl16  0.09397 0.72533 0.50991
 26 Cl17  0.91769 0.00571 0.75760
 27 Cl18  0.66989 0.53779 0.47023
 28 Cl19  0.49792 0.87440 0.62748
 29 Cl20  0.32461 0.18909 0.78370
 30 Cu1   0.63254 0.85441 0.02420
 31 Ga1   0.01868 0.69141 0.31506
 32 Ag1   0.90081 0.83903 0.19310
 33 Cs1   0.28908 0.60721 0.02097
 34 Cs2   0.79000 0.68629 0.74686
 35 Cs3   0.30227 0.33784 0.25411
 36 Cs4   0.80470 0.48136 0.02400
 37 Cs5   0.20739 0.06058 0.50317
 38 Cs6   0.70528 0.17637 0.23589
 39 Cs7   0.25966 0.85682 0.78604
 40 Cs8   0.73424 0.87989 0.46682
```

(This table is printed above, under “NMR shieldings of Cs8Na8LiGaCuAgCl20, polymorph F2”.)

The main run is in r²SCAN, on a 3×3×2 mesh of k-points. Its settings, its last cycles and its gradients are:

```
ENCUT = 600
LASPH = True
EDIFF = 8e-06
ISMEAR = 0
SIGMA = 0.03
METAGGA = R2SCAN
LEFG = True

       N       E                     dE             d eps       ncg     rms          rms(c)
DAV:  12    -0.485514749133E+03   -0.23610E-04   -0.12768E-05  3192   0.263E-02    0.523E-02
DAV:  13    -0.485514718349E+03    0.30783E-04   -0.89475E-06  3056   0.209E-02    0.111E-02
DAV:  14    -0.485514723489E+03   -0.51400E-05   -0.39492E-06  3032   0.134E-02
   1 F= -.48551472E+03 E0= -.48551472E+03  d E =-.409712E-48

Electric field gradients (V/A^2)
---------------------------------------------------------------------
 ion       V_xx      V_yy      V_zz      V_xy      V_xz      V_yz
---------------------------------------------------------------------
   1       0.122     0.145    -0.267    -0.375    -0.119    -0.021
   2      -0.246    -1.395     1.642     0.576    -0.754    -0.361
   3      -3.433    -0.765     4.198    -2.440    -1.922     3.113
   4       1.508     0.908    -2.415    -0.922    -1.063     3.895
   5       1.729    -0.750    -0.979     0.270    -0.363    -1.498
   6       3.801    -2.972    -0.829    -4.237    -0.391     2.098
   7       4.117    -8.915     4.798    -0.986     0.321    -1.335
   8       3.630    -5.864     2.234    -1.352     0.252    -0.290
   9       5.879    -3.823    -2.056    -3.376    -0.670     1.813
  10      -0.923     1.939    -1.016    -2.659     4.668    -3.897
  11       1.784   -26.500    24.716     3.733   -36.673    -2.913
  12       0.861     2.994    -3.855    -3.143     0.510    -1.287
  13     -32.958    15.307    17.651     7.428    13.087    56.831
  14     -13.058     7.491     5.567     5.210    -3.071   -10.091
  15       5.203    -4.033    -1.170     0.275    -7.121    -3.905
  16     -54.797    99.006   -44.208    27.089    -4.463     8.568
  17     -28.976    56.627   -27.652    40.490    -5.788   -43.229
  18      -2.535    -5.134     7.670     7.460     6.652     5.641
  19      58.659   -28.007   -30.653    13.495   -12.978   -11.149
  20      -6.583    34.496   -27.914    33.237     1.028    -0.154
  21      -4.217     3.588     0.628    -1.205    -1.877    -2.470
  22      46.208   -68.903    22.694    22.917   -47.465   -28.379
  23     -15.083     6.391     8.691     8.785     6.117    10.152
  24       0.876     3.236    -4.112     0.474     3.571    -3.117
  25     -42.866   -42.742    85.607    -5.025    -7.503   -15.471
  26      -3.971     0.477     3.494    -9.648    -4.361    -4.906
  27       9.830     3.262   -13.092    -7.368     4.621     3.436
  28     -14.451    16.255    -1.805    -1.070    -4.036    12.763
  29      -0.082    -4.868     4.950    -5.084    -7.941    -3.861
  30      85.355   -49.234   -36.121   -46.070    42.973    -5.613
  31      49.924   -54.972     5.047    36.381   -32.376    58.163
  32      19.831   -23.864     4.032   -13.915     0.459    64.998
  33     -47.664    16.928    30.736    26.939   -30.018     5.513
  34      21.011   -14.470    -6.541    23.493     6.194   -10.020
  35      -1.186    10.312    -9.126   -14.568    33.694    20.962
  36     -37.715    21.122    16.593     7.023    17.617    21.872
  37     -13.195     4.437     8.758    37.355    16.829    26.999
  38      -0.939    17.079   -16.140    -7.716    -7.214    26.663
  39       8.956   -20.548    11.592    34.680     5.983   -23.389
  40      26.146   -29.189     3.043    26.808    -0.495    -0.781
```

For an error bar it is repeated in LAK, on a 3×3×2 mesh of k-points. Its settings, its last cycles and its gradients are:

```
ENCUT = 600
LASPH = True
EDIFF = 8e-06
ISMEAR = 0
SIGMA = 0.03
METAGGA = LAK
LEFG = True

       N       E                     dE             d eps       ncg     rms          rms(c)
DAV:  11     0.257576089685E+03   -0.94785E-04   -0.11180E-04  5280   0.336E-02    0.230E-02
DAV:  12     0.257576055504E+03   -0.34180E-04   -0.93290E-06  3296   0.190E-02    0.139E-02
DAV:  13     0.257576060272E+03    0.47673E-05   -0.70854E-06  2784   0.177E-02
   1 F= 0.25757606E+03 E0= 0.25757606E+03  d E =-.213162E-28

Electric field gradients (V/A^2)
---------------------------------------------------------------------
 ion       V_xx      V_yy      V_zz      V_xy      V_xz      V_yz
---------------------------------------------------------------------
   1       0.138     0.178    -0.315    -0.324    -0.182    -0.093
   2      -0.081    -1.423     1.505     0.490    -0.745    -0.229
   3      -3.245    -0.797     4.042    -2.134    -1.816     2.832
   4       1.502     0.868    -2.371    -0.696    -1.044     3.620
   5       1.781    -0.828    -0.953     0.159    -0.333    -1.382
   6       3.611    -2.825    -0.787    -3.924    -0.428     1.866
   7       4.152    -8.657     4.506    -1.074     0.488    -1.271
   8       3.631    -5.573     1.941    -1.303     0.284    -0.293
   9       5.629    -3.740    -1.889    -3.195    -0.567     1.643
  10      -0.727     2.011    -1.283    -2.440     3.931    -4.489
  11       0.134   -21.085    20.951     4.294   -31.024    -3.339
  12       1.071     2.847    -3.918    -2.545     0.667    -1.428
  13     -31.988    14.987    17.001     7.608    12.657    52.094
  14     -12.326     6.994     5.332     6.130    -2.599    -9.843
  15       3.959    -3.932    -0.027     1.348    -7.633    -4.203
  16     -51.209    92.461   -41.252    25.602    -4.910     7.854
  17     -26.234    52.160   -25.926    37.726    -4.353   -38.927
  18      -4.680    -5.259     9.939     7.176     6.533     8.145
  19      52.574   -25.091   -27.482    12.968   -11.698   -10.043
  20      -6.248    28.917   -22.670    27.627    -0.009    -1.822
  21      -4.707     3.596     1.111    -0.873    -2.518    -2.922
  22      39.779   -61.155    21.377    21.191   -45.088   -26.047
  23     -16.419     6.658     9.761     9.270     6.533    10.888
  24       0.720     3.441    -4.162     0.532     4.360    -2.681
  25     -39.345   -39.755    79.100    -5.138    -7.651   -14.739
  26      -4.027    -0.307     4.334    -9.798    -4.956    -5.231
  27       9.773     2.422   -12.195    -7.180     4.401     2.937
  28     -16.362    17.484    -1.122    -0.196    -3.462    12.318
  29       1.008    -5.128     4.121    -4.964    -6.558    -3.597
  30      91.040   -51.417   -39.623   -50.468    47.182    -3.311
  31      52.175   -56.700     4.526    37.042   -32.904    60.601
  32      22.635   -27.577     4.942   -14.106     0.853    72.708
  33     -49.844    16.209    33.635    29.491   -31.083     4.826
  34      21.422   -13.545    -7.877    23.010     6.049    -9.418
  35      -1.463    10.625    -9.162   -14.868    36.607    22.180
  36     -39.839    22.776    17.063     6.721    17.987    23.038
  37     -14.830     5.751     9.078    38.067    18.278    28.669
  38      -2.540    17.594   -15.054    -6.827    -6.333    28.541
  39      10.724   -21.510    10.786    36.556     6.511   -24.021
  40      26.771   -30.049     3.278    28.213     0.657     1.025
```

At Cu1, atom 30 of the table, the tensor's principal values are -45.66, -66.30 and 111.96 V/Å². As 1 V/Å² is 10²⁰ V/m², Vzz = 11.196×10²¹ V/m², and η = |-4.566 − (-6.630)|/11.196 = 0.18. Its coupling is C_Q = eQVzz/h = 0.02418 × (-220) × (11.196) = -59.558 MHz.

| Site | Atoms | Vzz (10²¹ V/m²) | η |
| --- | --- | --- | --- |
| Li1 | 1 | +0.051 ± 0.003 | 0.39 ± 0.47 |
| Na1 | 1 | +0.199 ± 0.014 | 0.64 ± 0.07 |
| Na2 | 1 | +0.650 ± 0.044 | 0.50 ± 0.02 |
| Na3 | 1 | -0.501 ± 0.025 | 0.67 ± 0.07 |
| Na4 | 1 | -0.237 ± 0.009 | 0.59 ± 0.05 |
| Na5 | 1 | +0.608 ± 0.039 | 0.86 ± 0.03 |
| Na6 | 1 | -0.911 ± 0.025 | 0.12 ± 0.02 |
| Na7 | 1 | -0.606 ± 0.030 | 0.28 ± 0.06 |
| Na8 | 1 | +0.709 ± 0.035 | 0.57 ± 0.01 |
| Cl1 | 1 | +0.756 ± 0.012 | 0.53 ± 0.05 |
| Cl2 | 1 | +5.194 ± 0.825 | 0.06 ± 0.01 |
| Cl3 | 1 | +0.544 ± 0.051 | 0.50 ± 0.21 |
| Cl4 | 1 | +7.528 ± 0.516 | 0.12 ± 0.02 |
| Cl5 | 1 | +1.780 ± 0.043 | 0.61 ± 0.01 |
| Cl6 | 1 | +1.022 ± 0.055 | 0.62 ± 0.16 |
| Cl7 | 1 | +10.404 ± 0.681 | 0.18 ± 0.01 |
| Cl8 | 1 | +8.829 ± 0.748 | 0.23 ± 0.02 |
| Cl9 | 1 | +1.464 ± 0.252 | 0.56 ± 0.13 |
| Cl10 | 1 | +6.298 ± 0.622 | 0.29 ± 0.01 |
| Cl11 | 1 | +5.303 ± 0.891 | 0.06 ± 0.02 |
| Cl12 | 1 | -0.531 ± 0.071 | 0.88 ± 0.03 |
| Cl13 | 1 | +9.127 ± 0.720 | 0.71 ± 0.05 |
| Cl14 | 1 | +2.080 ± 0.155 | 0.78 ± 0.01 |
| Cl15 | 1 | -0.686 ± 0.048 | 0.35 ± 0.09 |
| Cl16 | 1 | +8.781 ± 0.650 | 0.13 ± 0.02 |
| Cl17 | 1 | -1.404 ± 0.078 | 0.22 ± 0.10 |
| Cl18 | 1 | -1.534 ± 0.098 | 0.93 ± 0.06 |
| Cl19 | 1 | +2.307 ± 0.062 | 0.38 ± 0.08 |
| Cl20 | 1 | -1.179 ± 0.099 | 0.83 ± 0.10 |
| Cu1 | 1 | +11.196 ± 0.841 | 0.18 ± 0.03 |
| Ga1 | 1 | -10.526 ± 0.356 | 0.28 ± <0.01 |
| Ag1 | 1 | -7.767 ± 0.937 | 0.50 ± 0.02 |
| Cs1 | 1 | -6.675 ± 0.350 | 0.25 ± 0.04 |
| Cs2 | 1 | +3.274 ± 0.014 | 0.93 ± 0.08 |
| Cs3 | 1 | -4.979 ± 0.332 | 0.19 ± 0.04 |
| Cs4 | 1 | +4.443 ± 0.209 | 0.93 ± <0.01 |
| Cs5 | 1 | +5.546 ± 0.280 | 0.55 ± 0.04 |
| Cs6 | 1 | +3.483 ± 0.145 | 0.79 ± 0.04 |
| Cs7 | 1 | -5.179 ± 0.229 | 0.37 ± 0.02 |
| Cs8 | 1 | -4.005 ± 0.164 | 0.85 ± <0.01 |

| Site | Nucleus | C_Q (MHz) | Lines with no applied or hyperfine field (MHz) |
| --- | --- | --- | --- |
| Li1 | ⁷Li | -0.050 ± 0.003 | 0.026 |
| Na1 | ²³Na | +0.501 ± 0.036 | 0.267 |
| Na2 | ²³Na | +1.63 ± 0.11 | 0.85 |
| Na3 | ²³Na | -1.26 ± 0.06 | 0.67 |
| Na4 | ²³Na | -0.596 ± 0.023 | 0.315 |
| Na5 | ²³Na | +1.53 ± 0.10 | 0.85 |
| Na6 | ²³Na | -2.29 ± 0.06 | 1.15 |
| Na7 | ²³Na | -1.52 ± 0.08 | 0.77 |
| Na8 | ²³Na | +1.78 ± 0.09 | 0.94 |
| Cl1 | ³⁵Cl | -1.49 ± 0.02 | 0.78 |
| Cl2 | ³⁵Cl | -10.26 ± 1.63 | 5.13 |
| Cl3 | ³⁵Cl | -1.07 ± 0.10 | 0.56 |
| Cl4 | ³⁵Cl | -14.87 ± 1.02 | 7.45 |
| Cl5 | ³⁵Cl | -3.52 ± 0.08 | 1.86 |
| Cl6 | ³⁵Cl | -2.02 ± 0.11 | 1.07 |
| Cl7 | ³⁵Cl | -20.55 ± 1.34 | 10.33 |
| Cl8 | ³⁵Cl | -17.44 ± 1.48 | 8.80 |
| Cl9 | ³⁵Cl | -2.89 ± 0.50 | 1.52 |
| Cl10 | ³⁵Cl | -12.44 ± 1.23 | 6.31 |
| Cl11 | ³⁵Cl | -10.48 ± 1.76 | 5.24 |
| Cl12 | ³⁵Cl | +1.05 ± 0.14 | 0.59 |
| Cl13 | ³⁵Cl | -18.03 ± 1.42 | 9.73 |
| Cl14 | ³⁵Cl | -4.11 ± 0.31 | 2.25 |
| Cl15 | ³⁵Cl | +1.36 ± 0.09 | 0.69 |
| Cl16 | ³⁵Cl | -17.35 ± 1.28 | 8.70 |
| Cl17 | ³⁵Cl | +2.77 ± 0.15 | 1.40 |
| Cl18 | ³⁵Cl | +3.03 ± 0.19 | 1.72 |
| Cl19 | ³⁵Cl | -4.56 ± 0.12 | 2.33 |
| Cl20 | ³⁵Cl | +2.33 ± 0.20 | 1.29 |
| Cu1 | ⁶³Cu | -59.6 ± 4.5 | 29.9 |
| Ga1 | ⁶⁹Ga | -43.5 ± 1.5 | 22.0 |
| Cs1 | ¹³³Cs | +0.554 ± 0.029 | 0.047, 0.077, 0.118 |
| Cs2 | ¹³³Cs | -0.272 ± 0.001 | 0.049, 0.036, 0.053 |
| Cs3 | ¹³³Cs | +0.413 ± 0.028 | 0.033, 0.058, 0.088 |
| Cs4 | ¹³³Cs | -0.369 ± 0.017 | 0.067, 0.049, 0.072 |
| Cs5 | ¹³³Cs | -0.460 ± 0.023 | 0.058, 0.060, 0.095 |
| Cs6 | ¹³³Cs | -0.289 ± 0.012 | 0.046, 0.038, 0.058 |
| Cs7 | ¹³³Cs | +0.430 ± 0.019 | 0.043, 0.058, 0.091 |
| Cs8 | ¹³³Cs | +0.332 ± 0.014 | 0.056, 0.044, 0.066 |

### NaCl, a competing phase

Within 0.02 Å its space group is Fm-3m, and its cell of 2 atoms has these vectors in Å, which fix x, y and z: a₁ = (0.0000, 2.7758, 2.7758); a₂ = (2.7758, 0.0000, 2.7758); a₃ = (2.7758, 2.7758, 0.0000). Each atom's number in VASP's tables for this cell (a supercell has its own), its site and its fractional coordinates are:

```
  1 Na1   0.50000 0.50000 0.50000
  2 Cl1   0.00000 0.00000 0.00000
```

| Site | Atoms in the cell | Neighbours (within 1.2 times either atom's nearest, as they are or scaled by covalent radii, with no atom but hydrogen between; a cation among anions lists only those) |
| --- | --- | --- |
| Na1 | 1 | 6 Cl at 2.78 Å |
| Cl1 | 1 | 6 Na at 2.78 Å |

The main run is in r²SCAN, on a 7×7×7 mesh of k-points. Its settings, its last cycles and its gradients are:

```
ENCUT = 600
LASPH = True
EDIFF = 4e-07
ISMEAR = 0
SIGMA = 0.03
METAGGA = R2SCAN
LEFG = True

       N       E                     dE             d eps       ncg     rms          rms(c)
DAV:   7    -0.137950137637E+02   -0.15599E-05   -0.26229E-08   688   0.132E-03    0.201E-03
DAV:   8    -0.137950163117E+02   -0.25480E-05   -0.39344E-08   448   0.155E-03    0.515E-04
DAV:   9    -0.137950162436E+02    0.68052E-07   -0.12973E-09   352   0.283E-04
   1 F= -.13795016E+02 E0= -.13795016E+02  d E =-.592396E-26

Electric field gradients (V/A^2)
---------------------------------------------------------------------
 ion       V_xx      V_yy      V_zz      V_xy      V_xz      V_yz
---------------------------------------------------------------------
   1       0.000     0.000    -0.000    -0.001    -0.001    -0.001
   2      -0.000    -0.000     0.000     0.001     0.001     0.001
```

For an error bar it is repeated in LAK, on a 7×7×7 mesh of k-points. Its settings, its last cycles and its gradients are:

```
ENCUT = 600
LASPH = True
EDIFF = 4e-07
ISMEAR = 0
SIGMA = 0.03
METAGGA = LAK
LEFG = True

       N       E                     dE             d eps       ncg     rms          rms(c)
DAV:   8    -0.444564236026E+01    0.13367E-05   -0.39073E-08   512   0.149E-03    0.106E-03
DAV:   9    -0.444564114394E+01    0.12163E-05   -0.41915E-09   384   0.489E-04    0.264E-04
DAV:  10    -0.444564108300E+01    0.60935E-07   -0.40311E-10   384   0.148E-04
   1 F= -.44456411E+01 E0= -.44456411E+01  d E =-.352215E-34

Electric field gradients (V/A^2)
---------------------------------------------------------------------
 ion       V_xx      V_yy      V_zz      V_xy      V_xz      V_yz
---------------------------------------------------------------------
   1       0.000     0.000    -0.000    -0.000    -0.000    -0.000
   2      -0.000    -0.000     0.000     0.001     0.001     0.001
```

Every gradient is under 0.005×10²¹ V/m², which is the numerical noise.

| Site | Atoms | Vzz (10²¹ V/m²) | η |
| --- | --- | --- | --- |
| Na1 | 1 | +0.000 ± <0.001 | none |
| Cl1 | 1 | +0.000 ± <0.001 | none |

### CsCl, a competing phase

Within 0.02 Å its space group is Pm-3m, and its cell of 2 atoms has these vectors in Å, which fix x, y and z: a₁ = (4.0873, 0.0000, 0.0000); a₂ = (0.0000, 4.0873, 0.0000); a₃ = (0.0000, 0.0000, 4.0873). Each atom's number in VASP's tables for this cell (a supercell has its own), its site and its fractional coordinates are:

```
  1 Cl1   0.50000 0.50000 0.50000
  2 Cs1   0.00000 0.00000 0.00000
```

| Site | Atoms in the cell | Neighbours (within 1.2 times either atom's nearest, as they are or scaled by covalent radii, with no atom but hydrogen between; a cation among anions lists only those) |
| --- | --- | --- |
| Cl1 | 1 | 8 Cs at 3.54 Å; 6 Cl at 4.09 Å |
| Cs1 | 1 | 8 Cl at 3.54 Å |

The main run is in r²SCAN, on a 6×6×6 mesh of k-points. Its settings, its last cycles and its gradients are:

```
ENCUT = 600
LASPH = True
EDIFF = 4e-07
ISMEAR = 0
SIGMA = 0.03
METAGGA = R2SCAN
LEFG = True

       N       E                     dE             d eps       ncg     rms          rms(c)
DAV:   5    -0.372129321597E+02   -0.10343E-04   -0.92438E-06  1040   0.218E-02    0.133E-02
DAV:   6    -0.372129331037E+02   -0.94404E-06   -0.81226E-07   992   0.636E-03    0.338E-03
DAV:   7    -0.372129331669E+02   -0.63206E-07   -0.90890E-08   800   0.225E-03
   1 F= -.37212933E+02 E0= -.37212933E+02  d E =-.559892E-17

Electric field gradients (V/A^2)
---------------------------------------------------------------------
 ion       V_xx      V_yy      V_zz      V_xy      V_xz      V_yz
---------------------------------------------------------------------
   1      -0.000     0.000     0.000    -0.000     0.000    -0.000
   2      -0.000    -0.000     0.000     0.000    -0.000    -0.000
```

For an error bar it is repeated in LAK, on a 6×6×6 mesh of k-points. Its settings, its last cycles and its gradients are:

```
ENCUT = 600
LASPH = True
EDIFF = 4e-07
ISMEAR = 0
SIGMA = 0.03
METAGGA = LAK
LEFG = True

       N       E                     dE             d eps       ncg     rms          rms(c)
DAV:   7     0.310858159943E+02   -0.43424E-05   -0.10219E-06   912   0.111E-02    0.298E-03
DAV:   8     0.310858165771E+02    0.58285E-06   -0.18296E-08   736   0.979E-04    0.184E-03
DAV:   9     0.310858165682E+02   -0.89246E-08   -0.73481E-09   528   0.715E-04
   1 F= 0.31085817E+02 E0= 0.31085817E+02  d E =-.139687E-16

Electric field gradients (V/A^2)
---------------------------------------------------------------------
 ion       V_xx      V_yy      V_zz      V_xy      V_xz      V_yz
---------------------------------------------------------------------
   1       0.000    -0.000     0.000    -0.000     0.000    -0.000
   2       0.000    -0.000     0.000    -0.000    -0.000     0.000
```

Every gradient is under 0.005×10²¹ V/m², which is the numerical noise.

| Site | Atoms | Vzz (10²¹ V/m²) | η |
| --- | --- | --- | --- |
| Cl1 | 1 | +0.000 ± <0.001 | none |
| Cs1 | 1 | +0.000 ± <0.001 | none |

### Cs2LiCl3, a competing phase

Within 0.02 Å its space group is C2/c, and its cell of 24 atoms has these vectors in Å, which fix x, y and z: a₁ = (-7.0260, 0.0000, -0.0058); a₂ = (-3.5130, 6.8996, -0.0029); a₃ = (0.8756, 0.0000, -16.1509). Each atom's number in VASP's tables for this cell (a supercell has its own), its site and its fractional coordinates are:

(This output is printed above, under “NMR shieldings of Cs8Na8LiGaCuAgCl20, polymorph F2”.)

(This table is printed above, under “NMR shieldings of Cs8Na8LiGaCuAgCl20, polymorph F2”.)

The main run is in r²SCAN, on a 4×4×2 mesh of k-points. Its settings, its last cycles and its gradients are:

```
ENCUT = 600
LASPH = True
EDIFF = 4.8e-06
ISMEAR = 0
SIGMA = 0.03
METAGGA = R2SCAN
LEFG = True

       N       E                     dE             d eps       ncg     rms          rms(c)
DAV:   7    -0.355331708265E+03    0.14562E-04   -0.13992E-04  3576   0.446E-02    0.507E-02
DAV:   8    -0.355331690401E+03    0.17864E-04   -0.13273E-04  3200   0.259E-02    0.135E-02
DAV:   9    -0.355331690639E+03   -0.23812E-06   -0.10062E-05  2488   0.117E-02
   1 F= -.35533169E+03 E0= -.35533169E+03  d E =-.733049E-38

Electric field gradients (V/A^2)
---------------------------------------------------------------------
 ion       V_xx      V_yy      V_zz      V_xy      V_xz      V_yz
---------------------------------------------------------------------
   1       0.473    -0.275    -0.198    -0.188     0.082    -0.067
   2       0.473    -0.274    -0.199     0.188     0.082     0.064
   3       0.473    -0.275    -0.198    -0.188     0.082    -0.067
   4       0.473    -0.274    -0.199     0.188     0.082     0.064
   5     -10.181    11.254    -1.073    -0.001    18.149     0.000
   6     -10.181    11.254    -1.073    -0.001    18.149     0.000
   7      -3.078    13.096   -10.018     2.313     0.480     6.784
   8      -3.078    13.096   -10.017    -2.317     0.480    -6.784
   9      -3.078    13.096   -10.018     2.313     0.480     6.784
  10      -3.078    13.096   -10.017    -2.317     0.480    -6.784
  11      -3.709    -5.784     9.492     1.278    -1.930    11.343
  12      -3.709    -5.784     9.493    -1.280    -1.930   -11.343
  13      -3.709    -5.784     9.492     1.278    -1.930    11.343
  14      -3.709    -5.784     9.493    -1.280    -1.930   -11.343
  15       2.997   -11.846     8.849    -0.002   -18.244    -0.000
  16       2.997   -11.846     8.849    -0.002   -18.244    -0.000
  17      14.089    19.429   -33.518     4.499     4.900    26.337
  18      14.090    19.429   -33.518    -4.500     4.900   -26.337
  19      14.089    19.429   -33.518     4.499     4.900    26.337
  20      14.090    19.429   -33.518    -4.500     4.900   -26.337
  21       1.833    48.693   -50.526     5.362     7.817   -35.361
  22       1.833    48.693   -50.526    -5.362     7.817    35.361
  23       1.833    48.693   -50.526     5.362     7.817   -35.361
  24       1.833    48.693   -50.526    -5.362     7.817    35.361
```

For an error bar it is repeated in LAK, on a 4×4×2 mesh of k-points. Its settings, its last cycles and its gradients are:

```
ENCUT = 600
LASPH = True
EDIFF = 4.8e-06
ISMEAR = 0
SIGMA = 0.03
METAGGA = LAK
LEFG = True

       N       E                     dE             d eps       ncg     rms          rms(c)
DAV:  31     0.217648519728E+03    0.13617E-04   -0.97412E-07  1664   0.577E-03    0.169E-02
DAV:  32     0.217648512978E+03   -0.67499E-05   -0.73725E-07  1656   0.443E-03    0.103E-02
DAV:  33     0.217648513434E+03    0.45569E-06   -0.36789E-07  1656   0.357E-03
   1 F= 0.21764851E+03 E0= 0.21764851E+03  d E =-.526442E-35

Electric field gradients (V/A^2)
---------------------------------------------------------------------
 ion       V_xx      V_yy      V_zz      V_xy      V_xz      V_yz
---------------------------------------------------------------------
   1       0.318    -0.181    -0.138    -0.099     0.031    -0.036
   2       0.319    -0.180    -0.139     0.099     0.031     0.033
   3       0.318    -0.181    -0.138    -0.099     0.031    -0.036
   4       0.319    -0.180    -0.139     0.099     0.031     0.033
   5     -10.325    12.901    -2.576    -0.001    17.661     0.000
   6     -10.325    12.901    -2.576    -0.001    17.661     0.000
   7      -2.163    12.645   -10.482     2.462     1.378     6.452
   8      -2.163    12.645   -10.482    -2.465     1.378    -6.452
   9      -2.163    12.645   -10.482     2.462     1.378     6.452
  10      -2.163    12.645   -10.482    -2.465     1.378    -6.452
  11      -2.432    -5.739     8.171     1.409    -2.255    11.898
  12      -2.432    -5.740     8.172    -1.410    -2.255   -11.898
  13      -2.432    -5.739     8.171     1.409    -2.255    11.898
  14      -2.432    -5.740     8.172    -1.410    -2.255   -11.898
  15       1.806   -10.282     8.476    -0.001   -17.822     0.000
  16       1.806   -10.282     8.476    -0.001   -17.822     0.000
  17      15.680    20.228   -35.908     4.279     3.980    28.552
  18      15.680    20.228   -35.908    -4.279     3.980   -28.552
  19      15.680    20.228   -35.908     4.279     3.980    28.552
  20      15.680    20.228   -35.908    -4.279     3.980   -28.552
  21       3.241    50.221   -53.463     6.076     8.952   -36.800
  22       3.241    50.221   -53.463    -6.076     8.952    36.800
  23       3.241    50.221   -53.463     6.076     8.952   -36.800
  24       3.241    50.221   -53.463    -6.076     8.952    36.800
```

At Cl4, atom 15 of the table, the tensor's principal values are -11.85, -12.55 and 24.40 V/Å². As 1 V/Å² is 10²⁰ V/m², Vzz = 2.440×10²¹ V/m², and η = |-1.185 − (-1.255)|/2.440 = 0.03. Its coupling is C_Q = eQVzz/h = 0.02418 × (-81.7) × (2.440) = -4.820 MHz.

| Site | Atoms | Vzz (10²¹ V/m²) | η |
| --- | --- | --- | --- |
| Li1 | 4 | +0.053 ± 0.019 | 0.26 ± 0.03 |
| Cl1 | 2 | -2.434 ± 0.019 | 0.08 ± 0.02 |
| Cl2 | 4 | +1.524 ± 0.048 | 0.56 ± 0.10 |
| Cl3 | 4 | +1.559 ± 0.050 | 0.58 ± 0.16 |
| Cl4 | 2 | +2.440 ± 0.113 | 0.03 ± 0.09 |
| Cs1 | 4 | -4.452 ± 0.342 | 0.45 ± 0.04 |
| Cs2 | 4 | -6.311 ± 0.363 | 0.91 ± 0.04 |

| Site | Nucleus | C_Q (MHz) | Lines with no applied or hyperfine field (MHz) |
| --- | --- | --- | --- |
| Li1 | ⁷Li | -0.051 ± 0.018 | 0.026 |
| Cl1 | ³⁵Cl | +4.81 ± 0.04 | 2.41 |
| Cl2 | ³⁵Cl | -3.01 ± 0.09 | 1.58 |
| Cl3 | ³⁵Cl | -3.08 ± 0.10 | 1.62 |
| Cl4 | ³⁵Cl | -4.82 ± 0.22 | 2.41 |
| Cs1 | ¹³³Cs | +0.369 ± 0.028 | 0.041, 0.049, 0.077 |
| Cs2 | ¹³³Cs | +0.523 ± 0.030 | 0.093, 0.069, 0.102 |

### CsGaCl4, a competing phase

Within 0.02 Å its space group is Pnma, and its cell of 24 atoms has these vectors in Å, which fix x, y and z: a₁ = (7.0106, 0.0000, 0.0000); a₂ = (0.0000, 9.2989, 0.0000); a₃ = (0.0000, 0.0000, 11.6111). Each atom's number in VASP's tables for this cell (a supercell has its own), its site and its fractional coordinates are:

(This output is printed above, under “NMR shieldings of Cs8Na8LiGaCuAgCl20, polymorph F2”.)

(This table is printed above, under “NMR shieldings of Cs8Na8LiGaCuAgCl20, polymorph F2”.)

The main run is in r²SCAN, on a 4×3×2 mesh of k-points. Its settings, its last cycles and its gradients are:

```
ENCUT = 600
LASPH = True
EDIFF = 4.8e-06
ISMEAR = 0
SIGMA = 0.03
METAGGA = R2SCAN
LEFG = True

       N       E                     dE             d eps       ncg     rms          rms(c)
DAV:  12    -0.291869963972E+03    0.46466E-04   -0.95834E-07  2400   0.106E-02    0.252E-02
DAV:  13    -0.291869937994E+03    0.25978E-04   -0.81685E-07  2368   0.481E-03    0.412E-03
DAV:  14    -0.291869937436E+03    0.55772E-06   -0.53039E-07  2248   0.406E-03
   1 F= -.29186994E+03 E0= -.29186994E+03  d E =-.887903E-11

Electric field gradients (V/A^2)
---------------------------------------------------------------------
 ion       V_xx      V_yy      V_zz      V_xy      V_xz      V_yz
---------------------------------------------------------------------
   1      69.176     6.462   -75.637  -112.857    13.936   -12.694
   2      69.176     6.462   -75.637   112.857    13.936    12.694
   3      69.176     6.462   -75.637   112.857   -13.936   -12.694
   4      69.176     6.462   -75.637  -112.857   -13.936    12.694
   5     -82.594     6.132    76.462    -0.068    -0.040   117.902
   6     -82.594     6.132    76.462     0.068    -0.040  -117.902
   7     -82.594     6.132    76.462     0.068     0.040   117.902
   8     -82.594     6.132    76.462    -0.068     0.040  -117.902
   9      68.937     6.685   -75.622   112.828   -14.110   -12.815
  10      68.937     6.685   -75.622  -112.828   -14.110    12.815
  11      68.937     6.685   -75.622  -112.828    14.110   -12.815
  12      68.937     6.685   -75.622   112.828    14.110    12.815
  13     -86.044   -31.024   117.068    -0.183     0.428  -105.843
  14     -86.044   -31.024   117.068     0.183     0.428   105.843
  15     -86.044   -31.024   117.068     0.183    -0.428  -105.843
  16     -86.044   -31.024   117.068    -0.183    -0.428   105.843
  17       8.297     2.380   -10.678     0.074    -0.053     0.286
  18       8.297     2.380   -10.678    -0.074    -0.053    -0.286
  19       8.297     2.380   -10.678    -0.074     0.053     0.286
  20       8.297     2.380   -10.678     0.074     0.053    -0.286
  21      19.421     5.967   -25.389     0.041    -0.152    20.038
  22      19.421     5.967   -25.389    -0.041    -0.152   -20.038
  23      19.421     5.967   -25.389    -0.041     0.152    20.038
  24      19.421     5.967   -25.389     0.041     0.152   -20.038
```

For an error bar it is repeated in LAK, on a 4×3×2 mesh of k-points. Its settings, its last cycles and its gradients are:

```
ENCUT = 600
LASPH = True
EDIFF = 4.8e-06
ISMEAR = 0
SIGMA = 0.03
METAGGA = LAK
LEFG = True

       N       E                     dE             d eps       ncg     rms          rms(c)
DAV:  13     0.160234267891E+03    0.24817E-04   -0.51033E-07  2064   0.595E-03    0.210E-03
DAV:  14     0.160234280473E+03    0.12582E-04   -0.47867E-07  2040   0.401E-03    0.560E-04
DAV:  15     0.160234278193E+03   -0.22799E-05   -0.38215E-07  2000   0.352E-03
   1 F= 0.16023428E+03 E0= 0.16023428E+03  d E =-.135099E-15

Electric field gradients (V/A^2)
---------------------------------------------------------------------
 ion       V_xx      V_yy      V_zz      V_xy      V_xz      V_yz
---------------------------------------------------------------------
   1      64.399     6.923   -71.322  -106.148    13.114   -12.333
   2      64.399     6.923   -71.322   106.148    13.114    12.333
   3      64.399     6.923   -71.322   106.148   -13.114   -12.333
   4      64.399     6.923   -71.322  -106.148   -13.114    12.333
   5     -77.735     4.951    72.784    -0.063    -0.036   109.407
   6     -77.735     4.951    72.784     0.063    -0.036  -109.407
   7     -77.735     4.951    72.784     0.063     0.036   109.407
   8     -77.735     4.951    72.784    -0.063     0.036  -109.407
   9      64.171     7.131   -71.302   106.116   -13.279   -12.433
  10      64.171     7.131   -71.302  -106.116   -13.279    12.433
  11      64.171     7.131   -71.302  -106.116    13.279   -12.433
  12      64.171     7.131   -71.302   106.116    13.279    12.433
  13     -79.890   -29.203   109.093    -0.172     0.399   -97.923
  14     -79.890   -29.203   109.093     0.172     0.399    97.923
  15     -79.890   -29.203   109.093     0.172    -0.399   -97.923
  16     -79.890   -29.203   109.093    -0.172    -0.399    97.923
  17       8.184     2.379   -10.563     0.075    -0.054     0.136
  18       8.184     2.379   -10.563    -0.075    -0.054    -0.136
  19       8.184     2.379   -10.563    -0.075     0.054     0.136
  20       8.184     2.379   -10.563     0.075     0.054    -0.136
  21      22.877     6.384   -29.261     0.039    -0.180    22.401
  22      22.877     6.384   -29.261    -0.039    -0.180   -22.401
  23      22.877     6.384   -29.261    -0.039     0.180    22.401
  24      22.877     6.384   -29.261     0.039     0.180   -22.401
```

At Cl3, atom 13 of the table, the tensor's principal values are -86.03, -86.16 and 172.20 V/Å². As 1 V/Å² is 10²⁰ V/m², Vzz = 17.220×10²¹ V/m², and η = |-8.603 − (-8.616)|/17.220 = 0.00. Its coupling is C_Q = eQVzz/h = 0.02418 × (-81.7) × (17.220) = -34.017 MHz.

| Site | Atoms | Vzz (10²¹ V/m²) | η |
| --- | --- | --- | --- |
| Cl1 | 8 | +15.644 ± 0.937 | 0.03 ± <0.01 |
| Cl2 | 4 | +16.433 ± 1.092 | 0.01 ± 0.01 |
| Cl3 | 4 | +17.220 ± 1.237 | 0.00 ± <0.01 |
| Ga1 | 4 | -1.068 ± 0.012 | 0.55 ± <0.01 |
| Cs1 | 4 | -3.515 ± 0.491 | 0.10 ± 0.04 |

| Site | Nucleus | C_Q (MHz) | Lines with no applied or hyperfine field (MHz) |
| --- | --- | --- | --- |
| Cl1 | ³⁵Cl | -30.9 ± 1.9 | 15.5 |
| Cl2 | ³⁵Cl | -32.5 ± 2.2 | 16.2 |
| Cl3 | ³⁵Cl | -34.0 ± 2.4 | 17.0 |
| Ga1 | ⁶⁹Ga | -4.42 ± 0.05 | 2.32 |
| Cs1 | ¹³³Cs | +0.292 ± 0.041 | 0.022, 0.041, 0.062 |

### Cu, a competing phase

Within 0.02 Å its space group is Fm-3m, and its cell of 1 atom has these vectors in Å, which fix x, y and z: a₁ = (0.0000, 1.7804, 1.7804); a₂ = (1.7804, 0.0000, 1.7804); a₃ = (1.7804, 1.7804, 0.0000). Each atom's number in VASP's tables for this cell (a supercell has its own), its site and its fractional coordinates are:

```
  1 Cu1   0.00000 0.00000 0.00000
```

| Site | Atoms in the cell | Neighbours (within 1.2 times either atom's nearest, as they are or scaled by covalent radii, with no atom but hydrogen between; a cation among anions lists only those) |
| --- | --- | --- |
| Cu1 | 1 | 12 Cu at 2.52 Å |

The main run is in r²SCAN, on a 20×20×20 mesh of k-points. Its settings, its last cycles and its gradients are:

```
ENCUT = 600
LASPH = True
EDIFF = 2e-07
ISMEAR = 0
SIGMA = 0.1
METAGGA = R2SCAN
LEFG = True

       N       E                     dE             d eps       ncg     rms          rms(c)
DAV:   6    -0.108460432135E+02   -0.80992E-05   -0.35727E-06  9760   0.227E-02    0.118E-02
DAV:   7    -0.108460443347E+02   -0.11212E-05   -0.25462E-06 10024   0.340E-02    0.178E-03
DAV:   8    -0.108460441887E+02    0.14603E-06   -0.21417E-07  7240   0.538E-03
   1 F= -.10846044E+02 E0= -.10845442E+02  d E =-.120496E-02

Electric field gradients (V/A^2)
---------------------------------------------------------------------
 ion       V_xx      V_yy      V_zz      V_xy      V_xz      V_yz
---------------------------------------------------------------------
   1      -0.000    -0.000     0.000    -0.007    -0.007    -0.007
```

For an error bar it is repeated in LAK, on a 20×20×20 mesh of k-points. Its settings, its last cycles and its gradients are:

```
ENCUT = 600
LASPH = True
EDIFF = 2e-07
ISMEAR = 0
SIGMA = 0.1
METAGGA = LAK
LEFG = True

       N       E                     dE             d eps       ncg     rms          rms(c)
DAV:  10     0.114509785321E+02    0.37384E-06   -0.28216E-08  4696   0.206E-03    0.610E-04
DAV:  11     0.114509774742E+02   -0.10579E-05   -0.20226E-08  4168   0.248E-03    0.149E-04
DAV:  12     0.114509774218E+02   -0.52449E-07   -0.16398E-09  4168   0.805E-04
   1 F= 0.11450977E+02 E0= 0.11451559E+02  d E =-.116253E-02

Electric field gradients (V/A^2)
---------------------------------------------------------------------
 ion       V_xx      V_yy      V_zz      V_xy      V_xz      V_yz
---------------------------------------------------------------------
   1       0.000     0.000    -0.000    -0.007    -0.007    -0.007
```

Every gradient is under 0.005×10²¹ V/m², which is the numerical noise.

| Site | Atoms | Vzz (10²¹ V/m²) | η |
| --- | --- | --- | --- |
| Cu1 | 1 | -0.001 ± <0.001 | none |

### Ag, a competing phase

Within 0.02 Å its space group is Fm-3m, and its cell of 1 atom has these vectors in Å, which fix x, y and z: a₁ = (0.0000, 2.0382, 2.0382); a₂ = (2.0382, 0.0000, 2.0382); a₃ = (2.0382, 2.0382, 0.0000). Each atom's number in VASP's tables for this cell (a supercell has its own), its site and its fractional coordinates are:

```
  1 Ag1   0.50000 0.50000 0.50000
```

| Site | Atoms in the cell | Neighbours (within 1.2 times either atom's nearest, as they are or scaled by covalent radii, with no atom but hydrogen between; a cation among anions lists only those) |
| --- | --- | --- |
| Ag1 | 1 | 12 Ag at 2.88 Å |

The main run is in r²SCAN, on a 17×17×17 mesh of k-points. Its settings, its last cycles and its gradients are:

```
ENCUT = 600
LASPH = True
EDIFF = 2e-07
ISMEAR = 0
SIGMA = 0.1
METAGGA = R2SCAN
LEFG = True

       N       E                     dE             d eps       ncg     rms          rms(c)
DAV:   5    -0.192612803906E+02   -0.12245E-04   -0.15319E-05  8750   0.390E-02    0.832E-03
DAV:   6    -0.192612813220E+02   -0.93142E-06   -0.50005E-07  7500   0.836E-03    0.381E-03
DAV:   7    -0.192612813943E+02   -0.72313E-07   -0.46054E-07  6606   0.744E-03
   1 F= -.19261281E+02 E0= -.19260293E+02  d E =-.197680E-02

Electric field gradients (V/A^2)
---------------------------------------------------------------------
 ion       V_xx      V_yy      V_zz      V_xy      V_xz      V_yz
---------------------------------------------------------------------
   1      -0.000    -0.000     0.000    -0.001    -0.001    -0.001
```

For an error bar it is repeated in LAK, on a 17×17×17 mesh of k-points. Its settings, its last cycles and its gradients are:

```
ENCUT = 600
LASPH = True
EDIFF = 2e-07
ISMEAR = 0
SIGMA = 0.1
METAGGA = LAK
LEFG = True

       N       E                     dE             d eps       ncg     rms          rms(c)
DAV:   7     0.293113576236E+02    0.25464E-05   -0.77728E-07  7286   0.833E-03    0.754E-04
DAV:   8     0.293113584345E+02    0.81090E-06   -0.16815E-07  5742   0.377E-03    0.185E-04
DAV:   9     0.293113582708E+02   -0.16372E-06   -0.97865E-09  3630   0.227E-03
   1 F= 0.29311358E+02 E0= 0.29312359E+02  d E =-.200080E-02

Electric field gradients (V/A^2)
---------------------------------------------------------------------
 ion       V_xx      V_yy      V_zz      V_xy      V_xz      V_yz
---------------------------------------------------------------------
   1      -0.000    -0.000     0.000     0.000     0.000     0.000
```

Every gradient is under 0.005×10²¹ V/m², which is the numerical noise.

| Site | Atoms | Vzz (10²¹ V/m²) | η |
| --- | --- | --- | --- |
| Ag1 | 1 | +0.000 ± <0.001 | none |

### Pictures

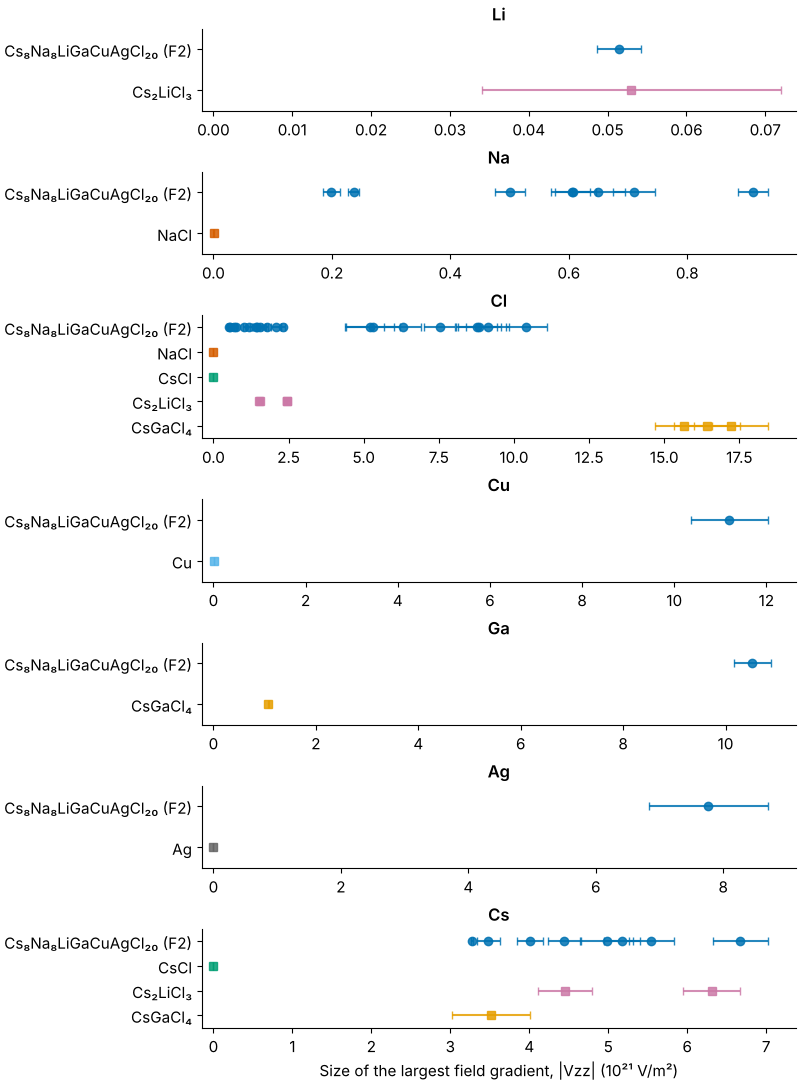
The size of the largest principal field gradient, |Vzz|, at each site of Cs8Na8LiGaCuAgCl20 (F2), as circles, and of its competing phases, as squares, in VASP's r²SCAN. A bar is the change to LAK. Each element has its own scale.

### Wall times

Each is the whole time from the start to the converged result. Like runs can differ several times over from one machine to another.

```
VASP, r²SCAN, field gradients, Cs8Na8LiGaCuAgCl20 (F2-1), 40 atoms, 600 eV, 3×3×2 k-points: 26.0 min on 16 virtual CPU cores (AMD EPYC)
VASP, LAK, field gradients, Cs8Na8LiGaCuAgCl20 (F2-1), 40 atoms, 600 eV, 3×3×2 k-points: 24.6 min on 16 virtual CPU cores (AMD EPYC)
VASP, r²SCAN, field gradients, NaCl, 2 atoms, 600 eV, 7×7×7 k-points: 0.23 min on 16 virtual CPU cores (Intel(R) Xeon(R) Processor)
VASP, LAK, field gradients, NaCl, 2 atoms, 600 eV, 7×7×7 k-points: 0.22 min on 16 virtual CPU cores (Intel(R) Xeon(R) Processor @ 2.80GHz)
VASP, r²SCAN, field gradients, CsCl, 2 atoms, 600 eV, 6×6×6 k-points: 0.20 min on 16 virtual CPU cores (AMD EPYC)
VASP, LAK, field gradients, CsCl, 2 atoms, 600 eV, 6×6×6 k-points: 0.35 min on 16 virtual CPU cores (AMD EPYC)
VASP, r²SCAN, field gradients, Cs2LiCl3, 24 atoms, 600 eV, 4×4×2 k-points: 8.0 min on 16 virtual CPU cores (AMD EPYC)
VASP, LAK, field gradients, Cs2LiCl3, 24 atoms, 600 eV, 4×4×2 k-points: 19.8 min on 16 virtual CPU cores (AMD EPYC)
VASP, r²SCAN, field gradients, CsGaCl4, 24 atoms, 600 eV, 4×3×2 k-points: 11.8 min on 16 virtual CPU cores (Intel(R) Xeon(R) Processor)
VASP, LAK, field gradients, CsGaCl4, 24 atoms, 600 eV, 4×3×2 k-points: 6.3 min on 16 virtual CPU cores (Intel(R) Xeon(R) Processor)
VASP, r²SCAN, field gradients, Cu, 1 atoms, 600 eV, 20×20×20 k-points: 0.23 min on 16 virtual CPU cores (Intel(R) Xeon(R) Processor @ 2.80GHz)
VASP, LAK, field gradients, Cu, 1 atoms, 600 eV, 20×20×20 k-points: 0.35 min on 16 virtual CPU cores (AMD EPYC)
VASP, r²SCAN, field gradients, Ag, 1 atoms, 600 eV, 17×17×17 k-points: 0.35 min on 16 virtual CPU cores (AMD EPYC)
VASP, LAK, field gradients, Ag, 1 atoms, 600 eV, 17×17×17 k-points: 0.35 min on 16 virtual CPU cores (AMD EPYC)
```

Further known sources of error: the PAW files or their frozen cores.

## Core-level photoemission of Cs8Na8LiGaCuAgCl20, polymorph F2

A core electron's binding energy is the cost of taking it out, and has two parts. The first is the depth of its level in the ground state, which follows the electrostatic potential at the atom. The second is the energy that the other electrons gain as they screen the hole. The second's change between crystals can outweigh the first's, so both are calculated. What the hole adds to the depth is E(hole) − E(ground) + the level in that supercell + the images' correction, or in a metal less the Fermi level in place of that correction. Softer PAW files move the zero of all levels, so a supercell's level differs from that in the crystal's own cell.

The depths come from the crystal's own cell, in r²SCAN at a cutoff of 500 eV, on the structure that r²SCAN+rVV10 relaxed. They are repeated in LAK, a meta-GGA of another design, for an error bar. A level includes exchange and correlation, and feels the potential over its own shell, so its shifts differ from shell to shell, and from those of the electrostatic potential at the core. The holes are made one at a time in supercells, in the same functional at 450 eV with the atoms held, and with softer PAW files for the atoms that only screen. They are made on sites that are picked to differ in depth and in neighbours, and each other site takes the screening of the one that is most like it in both.

Every energy with a hole holds a constant of that atom's PAW file, so the sums below aren't binding energies, and only their differences between crystals or sites have meaning. Each crystal's energies are counted from its own valence top, or from its Fermi level if it has no gap. A spectrometer counts from the Fermi level, whose place in a gap depends on the sample, so a measurement would shift all of one insulator's lines together, and their spacings are the safer test. Spin–orbit partners, multiplets and satellites aren't calculated.

Ordering of polymorph F2: F2-1, P1, 40 atoms, standing for orderings with 95% of the polymorph's weight at 300 K. Taken as metals: Cu, Ag.

For reference, NaCl, CsCl, Cs2LiCl3, CsGaCl4, Cu and Ag are relaxed in the same way and put through the same calculation. They made up the lowest mixture of competing phases at 0 K in the learned potential of the structure search. DFT may favour another mixture, so a sample that split could hold other phases, with other spectra.

### Cs8Na8LiGaCuAgCl20, polymorph F2, ordering F2-1

Within 0.02 Å its space group is P1, and its cell of 40 atoms has these vectors in Å, which fix x, y and z: a₁ = (9.1861, -0.0519, -0.0817); a₂ = (-0.2431, 10.2373, -0.0519); a₃ = (-3.6626, -2.6181, 12.3761). Each atom's number in VASP's tables for this cell (a supercell has its own), its site and its fractional coordinates are:

(This output is printed above, under “Field gradients at the nuclei of Cs8Na8LiGaCuAgCl20, polymorph F2”.)

(This table is printed above, under “NMR shieldings of Cs8Na8LiGaCuAgCl20, polymorph F2”.)

The ground state in r²SCAN, on a 3×3×2 mesh, where the highest filled level is at 1.2455 and the lowest empty one at 4.3405 eV. Its core levels, by atom, are:

```
       N       E                     dE             d eps       ncg     rms          rms(c)
DAV:  12    -0.483619400167E+03   -0.59162E-06   -0.90229E-06  2656   0.145E-02
   1 F= -.48361940E+03 E0= -.48361940E+03  d E =-.177146E-45

the core state eigenenergies are
   1-  1s    -47.2874
   2-  1s  -1045.7989  2s    -54.9650
   3-  1s  -1045.5760  2s    -54.7284
   4-  1s  -1046.0370  2s    -55.1912
   5-  1s  -1045.5882  2s    -54.7656
   6-  1s  -1045.8429  2s    -54.9904
   7-  1s  -1045.9552  2s    -55.1293
   8-  1s  -1045.7460  2s    -54.9121
   9-  1s  -1045.5740  2s    -54.7214
  10-  1s  -2775.9696  2s   -254.0064  2p   -192.8955
  11-  1s  -2776.2238  2s   -254.2523  2p   -193.1422
  12-  1s  -2776.1790  2s   -254.2210  2p   -193.1095
  13-  1s  -2776.5159  2s   -254.5449  2p   -193.4346
  14-  1s  -2775.9467  2s   -253.9975  2p   -192.8853
  15-  1s  -2776.0020  2s   -254.0531  2p   -192.9408
  16-  1s  -2776.8954  2s   -254.9377  2p   -193.8264
  17-  1s  -2776.4782  2s   -254.4877  2p   -193.3790
  18-  1s  -2775.6752  2s   -253.7431  2p   -192.6294
  19-  1s  -2776.9435  2s   -254.9774  2p   -193.8668
  20-  1s  -2776.2603  2s   -254.2876  2p   -193.1775
  21-  1s  -2775.9183  2s   -253.9581  2p   -192.8468
  22-  1s  -2776.8500  2s   -254.8352  2p   -193.7288
  23-  1s  -2775.9316  2s   -253.9904  2p   -192.8775
  24-  1s  -2776.1553  2s   -254.1995  2p   -193.0878
  25-  1s  -2777.0479  2s   -255.0916  2p   -193.9802
  26-  1s  -2775.8129  2s   -253.8452  2p   -192.7346
  27-  1s  -2775.9221  2s   -253.9412  2p   -192.8318
  28-  1s  -2775.9881  2s   -254.0389  2p   -192.9267
  29-  1s  -2776.1623  2s   -254.2038  2p   -193.0924
  30-  1s  -8906.3935  2s  -1076.7350  2p   -932.3874  3s   -117.0709  3p    -73.7231
  31-  1s -10289.5656  2s  -1278.0577  2p  -1115.8593  3s   -151.1675  3p   -101.1159
  32-  1s -25429.8284  2s  -3763.2766  2p  -3380.9456  3s   -696.0060  3p   -569.1742
       3d   -369.1145
  33-  1s -35916.7426  2s  -5656.8302  2p  -5080.4661  3s  -1182.7116  3p   -996.0624
       3d   -722.4281  4s   -223.0908  4p   -162.8206  4d    -74.5262
  34-  1s -35916.7765  2s  -5656.8627  2p  -5080.4988  3s  -1182.7406  3p   -996.0915
       3d   -722.4576  4s   -223.1137  4p   -162.8429  4d    -74.5471
  35-  1s -35916.7930  2s  -5656.8789  2p  -5080.5151  3s  -1182.7565  3p   -996.1074
       3d   -722.4735  4s   -223.1290  4p   -162.8580  4d    -74.5620
  36-  1s -35916.7687  2s  -5656.8550  2p  -5080.4911  3s  -1182.7337  3p   -996.0846
       3d   -722.4506  4s   -223.1082  4p   -162.8375  4d    -74.5419
  37-  1s -35916.8777  2s  -5656.9628  2p  -5080.5991  3s  -1182.8388  3p   -996.1898
       3d   -722.5560  4s   -223.2087  4p   -162.9376  4d    -74.6409
  38-  1s -35916.6445  2s  -5656.7300  2p  -5080.3662  3s  -1182.6072  3p   -995.9581
       3d   -722.3243  4s   -222.9793  4p   -162.7083  4d    -74.4122
  39-  1s -35916.8275  2s  -5656.9133  2p  -5080.5495  3s  -1182.7905  3p   -996.1414
       3d   -722.5076  4s   -223.1624  4p   -162.8915  4d    -74.5953
  40-  1s -35916.9975  2s  -5657.0812  2p  -5080.7177  3s  -1182.9543  3p   -996.3053
       3d   -722.6719  4s   -223.3192  4p   -163.0475  4d    -74.7497
```

The ground state in LAK, on a 3×3×2 mesh, where the highest filled level is at 1.3827 and the lowest empty one at 4.5372 eV. Its core levels, by atom, are:

```
       N       E                     dE             d eps       ncg     rms          rms(c)
DAV:  15     0.259224611910E+03   -0.77422E-05   -0.21976E-06  2400   0.914E-03
   1 F= 0.25922461E+03 E0= 0.25922461E+03  d E =-.127459E-24

the core state eigenenergies are
   1-  1s    -47.1255
   2-  1s  -1047.4116  2s    -56.5659
   3-  1s  -1047.2050  2s    -56.3579
   4-  1s  -1047.6692  2s    -56.8277
   5-  1s  -1047.2202  2s    -56.3763
   6-  1s  -1047.4394  2s    -56.6001
   7-  1s  -1047.5926  2s    -56.7487
   8-  1s  -1047.3502  2s    -56.5075
   9-  1s  -1047.1807  2s    -56.3385
  10-  1s  -2780.8812  2s   -256.7449  2p   -195.4857
  11-  1s  -2781.0580  2s   -256.9291  2p   -195.6692
  12-  1s  -2781.1085  2s   -256.9756  2p   -195.7161
  13-  1s  -2781.3717  2s   -257.2399  2p   -195.9803
  14-  1s  -2780.8426  2s   -256.7233  2p   -195.4627
  15-  1s  -2780.9053  2s   -256.7853  2p   -195.5248
  16-  1s  -2781.7798  2s   -257.6579  2p   -196.3974
  17-  1s  -2781.3595  2s   -257.2069  2p   -195.9489
  18-  1s  -2780.5671  2s   -256.4658  2p   -195.2038
  19-  1s  -2781.8399  2s   -257.7084  2p   -196.4487
  20-  1s  -2781.1045  2s   -256.9717  2p   -195.7121
  21-  1s  -2780.8391  2s   -256.7052  2p   -195.4458
  22-  1s  -2781.6604  2s   -257.4956  2p   -196.2385
  23-  1s  -2780.8254  2s   -256.7128  2p   -195.4517
  24-  1s  -2781.0793  2s   -256.9491  2p   -195.6894
  25-  1s  -2781.9307  2s   -257.8097  2p   -196.5491
  26-  1s  -2780.7256  2s   -256.5853  2p   -195.3264
  27-  1s  -2780.8542  2s   -256.7000  2p   -195.4422
  28-  1s  -2780.9027  2s   -256.7802  2p   -195.5199
  29-  1s  -2781.0835  2s   -256.9518  2p   -195.6922
  30-  1s  -8917.5021  2s  -1081.8302  2p   -938.1944  3s   -119.5402  3p    -75.8195
  31-  1s -10301.8237  2s  -1283.9785  2p  -1122.5174  3s   -154.0097  3p   -103.6099
  32-  1s -25451.0989  2s  -3774.9224  2p  -3393.6462  3s   -700.6572  3p   -573.8391
       3d   -374.0330
  33-  1s -35942.4630  2s  -5671.4850  2p  -5096.3376  3s  -1188.6116  3p  -1002.1772
       3d   -729.3801  4s   -226.1828  4p   -165.7962  4d    -77.0223
  34-  1s -35942.5023  2s  -5671.5222  2p  -5096.3751  3s  -1188.6445  3p  -1002.2101
       3d   -729.4135  4s   -226.2082  4p   -165.8209  4d    -77.0454
  35-  1s -35942.5201  2s  -5671.5398  2p  -5096.3927  3s  -1188.6617  3p  -1002.2273
       3d   -729.4307  4s   -226.2247  4p   -165.8374  4d    -77.0617
  36-  1s -35942.5052  2s  -5671.5258  2p  -5096.3786  3s  -1188.6495  3p  -1002.2151
       3d   -729.4183  4s   -226.2157  4p   -165.8287  4d    -77.0536
  37-  1s -35942.6159  2s  -5671.6346  2p  -5096.4877  3s  -1188.7548  3p  -1002.3204
       3d   -729.5240  4s   -226.3148  4p   -165.9272  4d    -77.1508
  38-  1s -35942.3782  2s  -5671.3976  2p  -5096.2506  3s  -1188.5197  3p  -1002.0853
       3d   -729.2887  4s   -226.0829  4p   -165.6956  4d    -76.9198
  39-  1s -35942.5543  2s  -5671.5738  2p  -5096.4268  3s  -1188.6955  3p  -1002.2611
       3d   -729.4645  4s   -226.2580  4p   -165.8706  4d    -77.0948
  40-  1s -35942.7331  2s  -5671.7499  2p  -5096.6033  3s  -1188.8666  3p  -1002.4323
       3d   -729.6362  4s   -226.4207  4p   -166.0325  4d    -77.2548
```

A level's depth is the highest filled level less its own energy:

| Site | Shell | Depth in r²SCAN (eV) | Depth in LAK (eV) |
| --- | --- | --- | --- |
| Li1 | 1s | 48.533 | 48.508 |
| Na1 | 1s | 1047.044 | 1048.794 |
| Na2 | 1s | 1046.822 | 1048.588 |
| Na3 | 1s | 1047.283 | 1049.052 |
| Na4 | 1s | 1046.834 | 1048.603 |
| Na5 | 1s | 1047.088 | 1048.822 |
| Na6 | 1s | 1047.201 | 1048.975 |
| Na7 | 1s | 1046.992 | 1048.733 |
| Na8 | 1s | 1046.820 | 1048.563 |
| Cl1 | 2p | 194.141 | 196.868 |
| Cl2 | 2p | 194.388 | 197.052 |
| Cl3 | 2p | 194.355 | 197.099 |
| Cl4 | 2p | 194.680 | 197.363 |
| Cl5 | 2p | 194.131 | 196.845 |
| Cl6 | 2p | 194.186 | 196.907 |
| Cl7 | 2p | 195.072 | 197.780 |
| Cl8 | 2p | 194.624 | 197.332 |
| Cl9 | 2p | 193.875 | 196.587 |
| Cl10 | 2p | 195.112 | 197.831 |
| Cl11 | 2p | 194.423 | 197.095 |
| Cl12 | 2p | 194.092 | 196.828 |
| Cl13 | 2p | 194.974 | 197.621 |
| Cl14 | 2p | 194.123 | 196.834 |
| Cl15 | 2p | 194.333 | 197.072 |
| Cl16 | 2p | 195.226 | 197.932 |
| Cl17 | 2p | 193.980 | 196.709 |
| Cl18 | 2p | 194.077 | 196.825 |
| Cl19 | 2p | 194.172 | 196.903 |
| Cl20 | 2p | 194.338 | 197.075 |
| Cu1 | 2p | 933.633 | 939.577 |
| Ga1 | 2p | 1117.105 | 1123.900 |
| Ag1 | 3d | 370.360 | 375.416 |
| Cs1 | 3d | 723.674 | 730.763 |
| Cs2 | 3d | 723.703 | 730.796 |
| Cs3 | 3d | 723.719 | 730.813 |
| Cs4 | 3d | 723.696 | 730.801 |
| Cs5 | 3d | 723.802 | 730.907 |
| Cs6 | 3d | 723.570 | 730.671 |
| Cs7 | 3d | 723.753 | 730.847 |
| Cs8 | 3d | 723.917 | 731.019 |

Its holes are made in a supercell of 80 atoms, in which a hole's images lie at least 13.6 Å away. The electron leaves the cell, whose charge a uniform background cancels.

The charge's images are screened by the electrons' permittivity, which r²SCAN gives, for independent particles and at zero frequency, as:

```
  frequency dependent      REAL DIELECTRIC FUNCTION (independent particle, no local field effects) density-density
     E(ev)        X           Y           Z
  ------------------------------------------------
    0.000000    2.845987    2.879316    2.868747
```

Only the diagonal is shown and used.

With it, Ewald's sum for a point charge in this supercell gives 0.544 eV, which the images have taken off the hole's energy and is added back.

A hole in Li1's 1s shell, on a 2×2×2 mesh. The settings with the hole are below, and then the last cycles without it and with it.

```
ENCUT = 450
LREAL = Auto
NBANDS = 258
ISMEAR = 0
SIGMA = 0.03
METAGGA = R2SCAN
ICORELEVEL = 2
CLNT = 1
CLN = 1
CLL = 0
CLZ = 1
NELECT = 492.0

       N       E                     dE             d eps       ncg     rms          rms(c)
DAV:   8    -0.944813106174E+03    0.10316E-03   -0.20564E-04  3255   0.598E-02    0.481E-02
DAV:   9    -0.944813050311E+03    0.55863E-04   -0.62899E-04  5040   0.767E-02
   1 F= -.94481305E+03 E0= -.94481305E+03  d E =-.122893E-21
the core state eigenenergies are
   1-  1s    -47.5089

       N       E                     dE             d eps       ncg     rms          rms(c)
DAV:  21    -0.937640627255E+03   -0.89129E-05   -0.97218E-04  3255   0.278E-02    0.138E-02
DAV:  22    -0.937640592717E+03    0.34538E-04   -0.38781E-04  3030   0.182E-02
   1 F= -.93764059E+03 E0= -.93764059E+03  d E =-.609279E-21
```

VASP's list of core levels for the supercell without the hole has it at -47.5089 eV. So the hole adds (-937.641) − (-944.813) + (-47.509) + 0.544 = -39.793 eV to the level's depth.

A hole in Na1's 1s shell, on a 2×2×2 mesh. The settings with the hole are below, and then the last cycles without it and with it.

```
ENCUT = 450
LREAL = Auto
NBANDS = 261
ISMEAR = 0
SIGMA = 0.03
NELECT = 498.0
METAGGA = R2SCAN
ICORELEVEL = 2
CLNT = 2
CLN = 1
CLL = 0
CLZ = 1

       N       E                     dE             d eps       ncg     rms          rms(c)
DAV:   8    -0.944791350893E+03    0.98100E-04   -0.23890E-04  3810   0.473E-02    0.499E-02
DAV:   9    -0.944791291447E+03    0.59446E-04   -0.39522E-04  4410   0.563E-02
   1 F= -.94479129E+03 E0= -.94479129E+03  d E =-.956657E-24
the core state eigenenergies are
   3-  1s  -1046.0174  2s    -55.1789

       N       E                     dE             d eps       ncg     rms          rms(c)
DAV:  17    -0.112726661445E+04   -0.48706E-04   -0.17739E-03  5610   0.793E-02    0.773E-02
DAV:  18    -0.112726655410E+04    0.60355E-04   -0.72496E-05  2850   0.312E-02
   1 F= -.11272666E+04 E0= -.11272666E+04  d E =-.249652E-42
```

VASP's list of core levels for the supercell without the hole has it at -1046.0174 eV. So the hole adds (-1127.267) − (-944.791) + (-1046.017) + 0.544 = -1227.949 eV to the level's depth.

A hole in Na2's 1s shell, on a 2×2×2 mesh. The settings with the hole are below, and then the last cycles without it and with it.

```
ENCUT = 450
LREAL = Auto
NBANDS = 261
ISMEAR = 0
SIGMA = 0.03
NELECT = 498.0
METAGGA = R2SCAN
ICORELEVEL = 2
CLNT = 2
CLN = 1
CLL = 0
CLZ = 1

       N       E                     dE             d eps       ncg     rms          rms(c)
DAV:   8    -0.944794318313E+03    0.92919E-04   -0.23643E-04  3780   0.487E-02    0.501E-02
DAV:   9    -0.944794262550E+03    0.55762E-04   -0.39073E-04  4395   0.573E-02
   1 F= -.94479426E+03 E0= -.94479426E+03  d E =-.189504E-15
the core state eigenenergies are
   3-  1s  -1045.7918  2s    -54.9394

       N       E                     dE             d eps       ncg     rms          rms(c)
DAV:  17    -0.112745444623E+04    0.14839E-03   -0.16296E-04  3120   0.384E-02    0.232E-02
DAV:  18    -0.112745447325E+04   -0.27020E-04   -0.44728E-05  2760   0.248E-02
   1 F= -.11274545E+04 E0= -.11274545E+04  d E =-.113890E-28
```

VASP's list of core levels for the supercell without the hole has it at -1045.7918 eV. So the hole adds (-1127.454) − (-944.794) + (-1045.792) + 0.544 = -1227.908 eV to the level's depth.

A hole in Na3's 1s shell, on a 2×2×2 mesh. The settings with the hole are below, and then the last cycles without it and with it.

```
ENCUT = 450
LREAL = Auto
NBANDS = 261
ISMEAR = 0
SIGMA = 0.03
NELECT = 498.0
METAGGA = R2SCAN
ICORELEVEL = 2
CLNT = 2
CLN = 1
CLL = 0
CLZ = 1

       N       E                     dE             d eps       ncg     rms          rms(c)
DAV:   8    -0.944795155042E+03    0.10328E-03   -0.24489E-04  3810   0.499E-02    0.502E-02
DAV:   9    -0.944795097084E+03    0.57958E-04   -0.42744E-04  4575   0.601E-02
   1 F= -.94479510E+03 E0= -.94479510E+03  d E =-.865350E-18
the core state eigenenergies are
   3-  1s  -1046.2608  2s    -55.4096

       N       E                     dE             d eps       ncg     rms          rms(c)
DAV:  17    -0.112702010828E+04    0.86922E-03   -0.10480E-03  4710   0.754E-02    0.424E-02
DAV:  18    -0.112702003722E+04    0.71065E-04   -0.13101E-04  3120   0.321E-02
   1 F= -.11270200E+04 E0= -.11270200E+04  d E =-.781365E-37
```

VASP's list of core levels for the supercell without the hole has it at -1046.2608 eV. So the hole adds (-1127.020) − (-944.795) + (-1046.261) + 0.544 = -1227.942 eV to the level's depth.

A hole in Na5's 1s shell, on a 2×2×2 mesh. The settings with the hole are below, and then the last cycles without it and with it.

```
ENCUT = 450
LREAL = Auto
NBANDS = 261
ISMEAR = 0
SIGMA = 0.03
NELECT = 498.0
METAGGA = R2SCAN
ICORELEVEL = 2
CLNT = 2
CLN = 1
CLL = 0
CLZ = 1

       N       E                     dE             d eps       ncg     rms          rms(c)
DAV:   8    -0.944799305303E+03    0.10207E-03   -0.25517E-04  3975   0.476E-02    0.507E-02
DAV:   9    -0.944799247016E+03    0.58287E-04   -0.39655E-04  4470   0.548E-02
   1 F= -.94479925E+03 E0= -.94479925E+03  d E =-.271089E-24
the core state eigenenergies are
   3-  1s  -1046.0654  2s    -55.2086

       N       E                     dE             d eps       ncg     rms          rms(c)
DAV:  17    -0.112711295625E+04   -0.14701E-03   -0.96586E-04  5460   0.900E-02    0.159E-01
DAV:  18    -0.112711293946E+04    0.16796E-04   -0.10902E-04  3000   0.242E-02
   1 F= -.11271129E+04 E0= -.11271129E+04  d E =-.956254E-32
```

VASP's list of core levels for the supercell without the hole has it at -1046.0654 eV. So the hole adds (-1127.113) − (-944.799) + (-1046.065) + 0.544 = -1227.835 eV to the level's depth.

A hole in Na7's 1s shell, on a 2×2×2 mesh. The settings with the hole are below, and then the last cycles without it and with it.

```
ENCUT = 450
LREAL = Auto
NBANDS = 261
ISMEAR = 0
SIGMA = 0.03
NELECT = 498.0
METAGGA = R2SCAN
ICORELEVEL = 2
CLNT = 2
CLN = 1
CLL = 0
CLZ = 1

       N       E                     dE             d eps       ncg     rms          rms(c)
DAV:   8    -0.944792447120E+03    0.97936E-04   -0.24016E-04  3810   0.491E-02    0.502E-02
DAV:   9    -0.944792389643E+03    0.57477E-04   -0.41785E-04  4545   0.590E-02
   1 F= -.94479239E+03 E0= -.94479239E+03  d E =-.732302E-11
the core state eigenenergies are
   3-  1s  -1045.9642  2s    -55.1249

       N       E                     dE             d eps       ncg     rms          rms(c)
DAV:  17    -0.112727465192E+04    0.60478E-03   -0.11517E-03  5595   0.679E-02    0.526E-02
DAV:  18    -0.112727469528E+04   -0.43358E-04   -0.67594E-05  2970   0.195E-02
   1 F= -.11272747E+04 E0= -.11272747E+04  d E =-.380029E-49
```

VASP's list of core levels for the supercell without the hole has it at -1045.9642 eV. So the hole adds (-1127.275) − (-944.792) + (-1045.964) + 0.544 = -1227.903 eV to the level's depth.

A hole in Na8's 1s shell, on a 2×2×2 mesh. The settings with the hole are below, and then the last cycles without it and with it.

```
ENCUT = 450
LREAL = Auto
NBANDS = 261
ISMEAR = 0
SIGMA = 0.03
NELECT = 498.0
METAGGA = R2SCAN
ICORELEVEL = 2
CLNT = 2
CLN = 1
CLL = 0
CLZ = 1

       N       E                     dE             d eps       ncg     rms          rms(c)
DAV:   8    -0.944798132888E+03    0.90177E-04   -0.22978E-04  3705   0.523E-02    0.496E-02
DAV:   9    -0.944798077221E+03    0.55667E-04   -0.40777E-04  4470   0.631E-02
   1 F= -.94479808E+03 E0= -.94479808E+03  d E =-.379566E-17
the core state eigenenergies are
   3-  1s  -1045.7892  2s    -54.9313

       N       E                     dE             d eps       ncg     rms          rms(c)
DAV:  15    -0.112737571944E+04   -0.15816E-03   -0.34629E-03  4650   0.113E-01    0.775E-02
DAV:  16    -0.112737570220E+04    0.17233E-04   -0.15366E-04  3135   0.395E-02
   1 F= -.11273757E+04 E0= -.11273757E+04  d E =-.123271E-11
```

VASP's list of core levels for the supercell without the hole has it at -1045.7892 eV. So the hole adds (-1127.376) − (-944.798) + (-1045.789) + 0.544 = -1227.823 eV to the level's depth.

A hole in Cl4's 2p shell, on a 2×2×2 mesh. The settings with the hole are below, and then the last cycles without it and with it.

```
ENCUT = 450
LREAL = Auto
NBANDS = 258
ISMEAR = 0
SIGMA = 0.03
METAGGA = R2SCAN
ICORELEVEL = 2
CLNT = 3
CLN = 2
CLL = 1
CLZ = 1
NELECT = 492.0

       N       E                     dE             d eps       ncg     rms          rms(c)
DAV:   9    -0.944821255037E+03    0.86474E-04   -0.98240E-04  5512   0.880E-02    0.313E-02
DAV:  10    -0.944821266447E+03   -0.11410E-04   -0.24400E-04  3024   0.336E-02
   1 F= -.94482127E+03 E0= -.94482127E+03  d E =-.939572E-20
the core state eigenenergies are
  19-  1s  -2776.7251  2s   -254.7546  2p   -193.6443

       N       E                     dE             d eps       ncg     rms          rms(c)
DAV:  16    -0.103150534606E+04    0.11453E-03   -0.51543E-04  3888   0.941E-02    0.107E-01
DAV:  17    -0.103150529419E+04    0.51868E-04   -0.63019E-04  4488   0.768E-02
   1 F= -.10315053E+04 E0= -.10315053E+04  d E =-.182199E-23
```

VASP's list of core levels for the supercell without the hole has it at -193.6443 eV. So the hole adds (-1031.505) − (-944.821) + (-193.644) + 0.544 = -279.785 eV to the level's depth.

A hole in Cl8's 2p shell, on a 2×2×2 mesh. The settings with the hole are below, and then the last cycles without it and with it.

```
ENCUT = 450
LREAL = Auto
NBANDS = 258
ISMEAR = 0
SIGMA = 0.03
METAGGA = R2SCAN
ICORELEVEL = 2
CLNT = 3
CLN = 2
CLL = 1
CLZ = 1
NELECT = 492.0

       N       E                     dE             d eps       ncg     rms          rms(c)
DAV:   9    -0.944819412460E+03    0.80654E-04   -0.76175E-04  4760   0.884E-02    0.324E-02
DAV:  10    -0.944819405688E+03    0.67728E-05   -0.17285E-04  2680   0.462E-02
   1 F= -.94481941E+03 E0= -.94481941E+03  d E =-.190716E-19
the core state eigenenergies are
  19-  1s  -2776.6965  2s   -254.7040  2p   -193.5955

       N       E                     dE             d eps       ncg     rms          rms(c)
DAV:  15    -0.103150009357E+04   -0.15717E-04   -0.31159E-03  5824   0.243E-01    0.826E-02
DAV:  16    -0.103150006668E+04    0.26884E-04   -0.29432E-04  3304   0.539E-02
   1 F= -.10315001E+04 E0= -.10315001E+04  d E =-.260496E-11
```

VASP's list of core levels for the supercell without the hole has it at -193.5955 eV. So the hole adds (-1031.500) − (-944.819) + (-193.595) + 0.544 = -279.732 eV to the level's depth.

A hole in Cl9's 2p shell, on a 2×2×2 mesh. The settings with the hole are below, and then the last cycles without it and with it.

```
ENCUT = 450
LREAL = Auto
NBANDS = 258
ISMEAR = 0
SIGMA = 0.03
METAGGA = R2SCAN
ICORELEVEL = 2
CLNT = 3
CLN = 2
CLL = 1
CLZ = 1
NELECT = 492.0

       N       E                     dE             d eps       ncg     rms          rms(c)
DAV:   9    -0.944822410022E+03    0.84016E-04   -0.97369E-04  5464   0.901E-02    0.311E-02
DAV:  10    -0.944822420066E+03   -0.10044E-04   -0.23468E-04  2992   0.365E-02
   1 F= -.94482242E+03 E0= -.94482242E+03  d E =-.107307E-19
the core state eigenenergies are
  19-  1s  -2775.8791  2s   -253.9482  2p   -192.8344

       N       E                     dE             d eps       ncg     rms          rms(c)
DAV:  13    -0.103210208419E+04   -0.23517E-03   -0.47712E-03  5640   0.136E-01    0.810E-02
DAV:  14    -0.103210209334E+04   -0.91585E-05   -0.23599E-04  3296   0.425E-02
   1 F= -.10321021E+04 E0= -.10321021E+04  d E =-.698613E-20
```

VASP's list of core levels for the supercell without the hole has it at -192.8344 eV. So the hole adds (-1032.102) − (-944.822) + (-192.834) + 0.544 = -279.570 eV to the level's depth.

A hole in Cl11's 2p shell, on a 2×2×2 mesh. The settings with the hole are below, and then the last cycles without it and with it.

```
ENCUT = 450
LREAL = Auto
NBANDS = 258
ISMEAR = 0
SIGMA = 0.03
METAGGA = R2SCAN
ICORELEVEL = 2
CLNT = 3
CLN = 2
CLL = 1
CLZ = 1
NELECT = 492.0

       N       E                     dE             d eps       ncg     rms          rms(c)
DAV:   9    -0.944821274599E+03    0.84674E-04   -0.94508E-04  5376   0.874E-02    0.315E-02
DAV:  10    -0.944821282234E+03   -0.76350E-05   -0.21913E-04  2904   0.356E-02
   1 F= -.94482128E+03 E0= -.94482128E+03  d E =-.991348E-20
the core state eigenenergies are
  19-  1s  -2776.4766  2s   -254.5031  2p   -193.3931

       N       E                     dE             d eps       ncg     rms          rms(c)
DAV:  17    -0.103185095883E+04    0.54661E-04   -0.21347E-03  4576   0.970E-02    0.708E-02
DAV:  18    -0.103185099652E+04   -0.37686E-04   -0.46963E-04  3704   0.502E-02
   1 F= -.10318510E+04 E0= -.10318510E+04  d E =-.175907E-14
```

VASP's list of core levels for the supercell without the hole has it at -193.3931 eV. So the hole adds (-1031.851) − (-944.821) + (-193.393) + 0.544 = -279.879 eV to the level's depth.

A hole in Cl13's 2p shell, on a 2×2×2 mesh. The settings with the hole are below, and then the last cycles without it and with it.

```
ENCUT = 450
LREAL = Auto
NBANDS = 258
ISMEAR = 0
SIGMA = 0.03
METAGGA = R2SCAN
ICORELEVEL = 2
CLNT = 3
CLN = 2
CLL = 1
CLZ = 1
NELECT = 492.0

       N       E                     dE             d eps       ncg     rms          rms(c)
DAV:   8    -0.944818213226E+03    0.13616E-03   -0.34561E-04  3248   0.923E-02    0.662E-02
DAV:   9    -0.944818134332E+03    0.78894E-04   -0.77486E-04  4712   0.803E-02
   1 F= -.94481813E+03 E0= -.94481813E+03  d E =-.388093E-20
the core state eigenenergies are
  19-  1s  -2777.0631  2s   -255.0498  2p   -193.9432

       N       E                     dE             d eps       ncg     rms          rms(c)
DAV:  18    -0.103146189438E+04    0.89598E-03   -0.15810E-03  5784   0.174E-01    0.178E-01
DAV:  19    -0.103146194990E+04   -0.55524E-04   -0.43765E-04  3864   0.514E-02
   1 F= -.10314619E+04 E0= -.10314619E+04  d E =-.802698E-22
```

VASP's list of core levels for the supercell without the hole has it at -193.9432 eV. So the hole adds (-1031.462) − (-944.818) + (-193.943) + 0.544 = -280.043 eV to the level's depth.

A hole in Cl16's 2p shell, on a 2×2×2 mesh. The settings with the hole are below, and then the last cycles without it and with it.

```
ENCUT = 450
LREAL = Auto
NBANDS = 258
ISMEAR = 0
SIGMA = 0.03
METAGGA = R2SCAN
ICORELEVEL = 2
CLNT = 3
CLN = 2
CLL = 1
CLZ = 1
NELECT = 492.0

       N       E                     dE             d eps       ncg     rms          rms(c)
DAV:   9    -0.944820280736E+03    0.89311E-04   -0.10290E-03  5552   0.912E-02    0.319E-02
DAV:  10    -0.944820295462E+03   -0.14726E-04   -0.26750E-04  3128   0.342E-02
   1 F= -.94482030E+03 E0= -.94482030E+03  d E =-.142768E-19
the core state eigenenergies are
  19-  1s  -2777.2587  2s   -255.3040  2p   -194.1924

       N       E                     dE             d eps       ncg     rms          rms(c)
DAV:  15    -0.103110393511E+04   -0.51318E-04   -0.28609E-03  5760   0.143E-01    0.624E-02
DAV:  16    -0.103110393357E+04    0.15346E-05   -0.28579E-04  3240   0.442E-02
   1 F= -.10311039E+04 E0= -.10311039E+04  d E =-.169728E-16
```

VASP's list of core levels for the supercell without the hole has it at -194.1924 eV. So the hole adds (-1031.104) − (-944.820) + (-194.192) + 0.544 = -279.932 eV to the level's depth.

A hole in Cl17's 2p shell, on a 2×2×2 mesh. The settings with the hole are below, and then the last cycles without it and with it.

```
ENCUT = 450
LREAL = Auto
NBANDS = 258
ISMEAR = 0
SIGMA = 0.03
METAGGA = R2SCAN
ICORELEVEL = 2
CLNT = 3
CLN = 2
CLL = 1
CLZ = 1
NELECT = 492.0

       N       E                     dE             d eps       ncg     rms          rms(c)
DAV:   9    -0.944823331922E+03    0.84230E-04   -0.94876E-04  5400   0.877E-02    0.314E-02
DAV:  10    -0.944823339742E+03   -0.78199E-05   -0.21924E-04  2912   0.356E-02
   1 F= -.94482334E+03 E0= -.94482334E+03  d E =-.124390E-19
the core state eigenenergies are
  19-  1s  -2776.0280  2s   -254.0586  2p   -192.9481

       N       E                     dE             d eps       ncg     rms          rms(c)
DAV:  16    -0.103198541668E+04   -0.29048E-04   -0.89722E-04  4888   0.825E-02    0.868E-02
DAV:  17    -0.103198534358E+04    0.73097E-04   -0.19982E-04  2648   0.422E-02
   1 F= -.10319853E+04 E0= -.10319853E+04  d E =-.717417E-14
```

VASP's list of core levels for the supercell without the hole has it at -192.9481 eV. So the hole adds (-1031.985) − (-944.823) + (-192.948) + 0.544 = -279.566 eV to the level's depth.

A hole in Cl20's 2p shell, on a 2×2×2 mesh. The settings with the hole are below, and then the last cycles without it and with it.

```
ENCUT = 450
LREAL = Auto
NBANDS = 258
ISMEAR = 0
SIGMA = 0.03
METAGGA = R2SCAN
ICORELEVEL = 2
CLNT = 3
CLN = 2
CLL = 1
CLZ = 1
NELECT = 492.0

       N       E                     dE             d eps       ncg     rms          rms(c)
DAV:   9    -0.944823076759E+03    0.84495E-04   -0.10405E-03  5496   0.921E-02    0.318E-02
DAV:  10    -0.944823087739E+03   -0.10980E-04   -0.25318E-04  3056   0.362E-02
   1 F= -.94482309E+03 E0= -.94482309E+03  d E =-.147235E-19
the core state eigenenergies are
  19-  1s  -2776.3819  2s   -254.4210  2p   -193.3098

       N       E                     dE             d eps       ncg     rms          rms(c)
DAV:  18    -0.103156119894E+04    0.11429E-03   -0.37200E-04  3872   0.655E-02    0.297E-02
DAV:  19    -0.103156121152E+04   -0.12578E-04   -0.32362E-04  3560   0.407E-02
   1 F= -.10315612E+04 E0= -.10315612E+04  d E =-.379941E-17
```

VASP's list of core levels for the supercell without the hole has it at -193.3098 eV. So the hole adds (-1031.561) − (-944.823) + (-193.310) + 0.544 = -279.504 eV to the level's depth.

A hole in Cu1's 2p shell, on a 2×2×2 mesh. The settings with the hole are below, and then the last cycles without it and with it.

```
ENCUT = 450
LREAL = Auto
NBANDS = 258
ISMEAR = 0
SIGMA = 0.03
METAGGA = R2SCAN
ICORELEVEL = 2
CLNT = 4
CLN = 2
CLL = 1
CLZ = 1
NELECT = 492.0

       N       E                     dE             d eps       ncg     rms          rms(c)
DAV:   7    -0.944841318047E+03    0.10672E-03   -0.11820E-03  4956   0.157E-01    0.533E-02
DAV:   8    -0.944841243320E+03    0.74727E-04   -0.24577E-04  2696   0.996E-02
   1 F= -.94484124E+03 E0= -.94484124E+03  d E =-.575752E-21
the core state eigenenergies are
  59-  1s  -8906.6059  2s  -1076.9484  2p   -932.6006  3s   -117.2887  3p    -73.9408

       N       E                     dE             d eps       ncg     rms          rms(c)
DAV:  15    -0.121334458156E+04    0.53661E-04   -0.92896E-04  4704   0.672E-02    0.160E-01
DAV:  16    -0.121334455319E+04    0.28370E-04   -0.63222E-05  2560   0.390E-02
   1 F= -.12133446E+04 E0= -.12133446E+04  d E =-.275292E-13
```

VASP's list of core levels for the supercell without the hole has it at -932.6006 eV. So the hole adds (-1213.345) − (-944.841) + (-932.601) + 0.544 = -1200.560 eV to the level's depth.

A hole in Ga1's 2p shell, on a 2×2×2 mesh. The settings with the hole are below, and then the last cycles without it and with it.

```
ENCUT = 450
LREAL = Auto
NBANDS = 263
ISMEAR = 0
SIGMA = 0.03
NELECT = 502.0
METAGGA = R2SCAN
ICORELEVEL = 2
CLNT = 5
CLN = 2
CLL = 1
CLZ = 1

       N       E                     dE             d eps       ncg     rms          rms(c)
DAV:   9    -0.944805379437E+03    0.66797E-04   -0.92764E-04  5256   0.840E-02    0.357E-02
DAV:  10    -0.944805382440E+03   -0.30030E-05   -0.16775E-04  2776   0.319E-02
   1 F= -.94480538E+03 E0= -.94480538E+03  d E =-.209787E-13
the core state eigenenergies are
  61-  1s -10289.7572  2s  -1278.2489  2p  -1116.0505  3s   -151.3562  3p   -101.3045

       N       E                     dE             d eps       ncg     rms          rms(c)
DAV:  16    -0.130097405488E+04    0.45705E-05   -0.82135E-04  5296   0.776E-02    0.606E-02
DAV:  17    -0.130097402574E+04    0.29140E-04   -0.86081E-05  2712   0.433E-02
   1 F= -.13009740E+04 E0= -.13009740E+04  d E =-.103536E-23
```

VASP's list of core levels for the supercell without the hole has it at -1116.0505 eV. So the hole adds (-1300.974) − (-944.805) + (-1116.051) + 0.544 = -1471.675 eV to the level's depth.

A hole in Ag1's 3d shell, on a 2×2×2 mesh. The settings with the hole are below, and then the last cycles without it and with it.

```
ENCUT = 450
LREAL = Auto
NBANDS = 262
ISMEAR = 0
SIGMA = 0.03
NELECT = 500.0
METAGGA = R2SCAN
ICORELEVEL = 2
CLNT = 6
CLN = 3
CLL = 2
CLZ = 1

       N       E                     dE             d eps       ncg     rms          rms(c)
DAV:   7    -0.942701300344E+03    0.21902E-03   -0.91758E-04  5360   0.205E-01    0.460E-02
DAV:   8    -0.942701225951E+03    0.74393E-04   -0.24041E-04  3208   0.947E-02
   1 F= -.94270123E+03 E0= -.94270123E+03  d E =-.556900E-37
the core state eigenenergies are
  63-  1s -25429.8862  2s  -3763.3658  2p  -3381.0300  3s   -696.1521  3p   -569.3202
       3d   -369.2561

       N       E                     dE             d eps       ncg     rms          rms(c)
DAV:  16    -0.136731966961E+04    0.36362E-04   -0.10715E-03  5272   0.117E-01    0.102E-01
DAV:  17    -0.136731961180E+04    0.57805E-04   -0.98944E-05  2712   0.327E-02
   1 F= -.13673196E+04 E0= -.13673196E+04  d E =-.575356E-54
```

VASP's list of core levels for the supercell without the hole has it at -369.2561 eV. So the hole adds (-1367.320) − (-942.701) + (-369.256) + 0.544 = -793.331 eV to the level's depth.

A hole in Cs2's 3d shell, on a 2×2×2 mesh. The settings with the hole are below, and then the last cycles without it and with it.

```
ENCUT = 450
LREAL = Auto
NBANDS = 258
ISMEAR = 0
SIGMA = 0.03
METAGGA = R2SCAN
ICORELEVEL = 2
CLNT = 7
CLN = 3
CLL = 2
CLZ = 1
NELECT = 492.0

       N       E                     dE             d eps       ncg     rms          rms(c)
DAV:   9    -0.946508802076E+03    0.80444E-04   -0.63045E-04  4336   0.874E-02    0.352E-02
DAV:  10    -0.946508785751E+03    0.16325E-04   -0.19035E-04  2912   0.533E-02
   1 F= -.94650879E+03 E0= -.94650879E+03  d E =-.695672E-19
the core state eigenenergies are
  65-  1s -35916.9615  2s  -5657.0472  2p  -5080.6834  3s  -1182.9246  3p   -996.2755
       3d   -722.6416  4s   -223.2969  4p   -163.0259  4d    -74.7299

       N       E                     dE             d eps       ncg     rms          rms(c)
DAV:  23    -0.958271929616E+03    0.76317E-04   -0.11217E-02  5392   0.186E-01    0.125E+00
DAV:  24    -0.958271928667E+03    0.94861E-06   -0.45483E-04  3896   0.521E-02
   1 F= -.95827193E+03 E0= -.95827193E+03  d E =-.169070E-15
```

VASP's list of core levels for the supercell without the hole has it at -722.6416 eV. So the hole adds (-958.272) − (-946.509) + (-722.642) + 0.544 = -733.861 eV to the level's depth.

A hole in Cs3's 3d shell, on a 2×2×2 mesh. The settings with the hole are below, and then the last cycles without it and with it.

```
ENCUT = 450
LREAL = Auto
NBANDS = 258
ISMEAR = 0
SIGMA = 0.03
METAGGA = R2SCAN
ICORELEVEL = 2
CLNT = 7
CLN = 3
CLL = 2
CLZ = 1
NELECT = 492.0

       N       E                     dE             d eps       ncg     rms          rms(c)
DAV:   9    -0.946508641992E+03    0.83816E-04   -0.86474E-04  4864   0.909E-02    0.337E-02
DAV:  10    -0.946508636067E+03    0.59248E-05   -0.16938E-04  2664   0.481E-02
   1 F= -.94650864E+03 E0= -.94650864E+03  d E =-.315246E-25
the core state eigenenergies are
  65-  1s -35916.9790  2s  -5657.0644  2p  -5080.7006  3s  -1182.9413  3p   -996.2922
       3d   -722.6584  4s   -223.3127  4p   -163.0417  4d    -74.7455

       N       E                     dE             d eps       ncg     rms          rms(c)
DAV:  29    -0.958277677018E+03    0.11811E-03   -0.47388E-04  3800   0.616E-02    0.250E-01
DAV:  30    -0.958277665466E+03    0.11552E-04   -0.20906E-04  3192   0.446E-02
   1 F= -.95827767E+03 E0= -.95827767E+03  d E =-.541180E-15
```

VASP's list of core levels for the supercell without the hole has it at -722.6584 eV. So the hole adds (-958.278) − (-946.509) + (-722.658) + 0.544 = -733.884 eV to the level's depth.

A hole in Cs4's 3d shell, on a 2×2×2 mesh. The settings with the hole are below, and then the last cycles without it and with it.

```
ENCUT = 450
LREAL = Auto
NBANDS = 258
ISMEAR = 0
SIGMA = 0.03
METAGGA = R2SCAN
ICORELEVEL = 2
CLNT = 7
CLN = 3
CLL = 2
CLZ = 1
NELECT = 492.0

       N       E                     dE             d eps       ncg     rms          rms(c)
DAV:   9    -0.946509395947E+03    0.88682E-04   -0.61978E-04  4568   0.651E-02    0.368E-02
DAV:  10    -0.946509369965E+03    0.25982E-04   -0.96978E-05  2416   0.335E-02
   1 F= -.94650937E+03 E0= -.94650937E+03  d E =-.593951E-19
the core state eigenenergies are
  65-  1s -35916.9527  2s  -5657.0387  2p  -5080.6748  3s  -1182.9169  3p   -996.2678
       3d   -722.6339  4s   -223.2908  4p   -163.0200  4d    -74.7243

       N       E                     dE             d eps       ncg     rms          rms(c)
DAV:  22    -0.958304636189E+03   -0.62883E-04   -0.14051E-03  4712   0.744E-02    0.796E-01
DAV:  23    -0.958304597695E+03    0.38495E-04   -0.22117E-04  2824   0.974E-02
   1 F= -.95830460E+03 E0= -.95830460E+03  d E =-.721406E-11
```

VASP's list of core levels for the supercell without the hole has it at -722.6339 eV. So the hole adds (-958.305) − (-946.509) + (-722.634) + 0.544 = -733.885 eV to the level's depth.

A hole in Cs5's 3d shell, on a 2×2×2 mesh. The settings with the hole are below, and then the last cycles without it and with it.

```
ENCUT = 450
LREAL = Auto
NBANDS = 258
ISMEAR = 0
SIGMA = 0.03
METAGGA = R2SCAN
ICORELEVEL = 2
CLNT = 7
CLN = 3
CLL = 2
CLZ = 1
NELECT = 492.0

       N       E                     dE             d eps       ncg     rms          rms(c)
DAV:   9    -0.946508034453E+03    0.90068E-04   -0.90260E-04  5184   0.907E-02    0.319E-02
DAV:  10    -0.946508040268E+03   -0.58147E-05   -0.22422E-04  2952   0.406E-02
   1 F= -.94650804E+03 E0= -.94650804E+03  d E =-.856938E-19
the core state eigenenergies are
  65-  1s -35917.0611  2s  -5657.1459  2p  -5080.7822  3s  -1183.0214  3p   -996.3723
       3d   -722.7386  4s   -223.3905  4p   -163.1193  4d    -74.8225

       N       E                     dE             d eps       ncg     rms          rms(c)
DAV:  22    -0.958156910288E+03   -0.75896E-04   -0.85389E-04  4376   0.677E-02    0.145E+00
DAV:  23    -0.958156832599E+03    0.77689E-04   -0.49705E-05  2568   0.407E-02
   1 F= -.95815683E+03 E0= -.95815683E+03  d E =-.109472E-29
```

VASP's list of core levels for the supercell without the hole has it at -722.7386 eV. So the hole adds (-958.157) − (-946.508) + (-722.739) + 0.544 = -733.844 eV to the level's depth.

A hole in Cs6's 3d shell, on a 2×2×2 mesh. The settings with the hole are below, and then the last cycles without it and with it.

```
ENCUT = 450
LREAL = Auto
NBANDS = 258
ISMEAR = 0
SIGMA = 0.03
METAGGA = R2SCAN
ICORELEVEL = 2
CLNT = 7
CLN = 3
CLL = 2
CLZ = 1
NELECT = 492.0

       N       E                     dE             d eps       ncg     rms          rms(c)
DAV:   8    -0.946509159455E+03    0.14166E-03   -0.40574E-04  3528   0.914E-02    0.740E-02
DAV:   9    -0.946509084182E+03    0.75273E-04   -0.65576E-04  4512   0.857E-02
   1 F= -.94650908E+03 E0= -.94650908E+03  d E =-.269485E-22
the core state eigenenergies are
  65-  1s -35916.8285  2s  -5656.9134  2p  -5080.5497  3s  -1182.7898  3p   -996.1408
       3d   -722.5070  4s   -223.1606  4p   -162.8895  4d    -74.5930

       N       E                     dE             d eps       ncg     rms          rms(c)
DAV:  29    -0.958434763943E+03    0.26169E-03   -0.13751E-03  5344   0.164E-01    0.114E+00
DAV:  30    -0.958434694397E+03    0.69546E-04   -0.33468E-04  3408   0.524E-02
   1 F= -.95843469E+03 E0= -.95843469E+03  d E =-.336287E-30
```

VASP's list of core levels for the supercell without the hole has it at -722.5070 eV. So the hole adds (-958.435) − (-946.509) + (-722.507) + 0.544 = -733.889 eV to the level's depth.

A hole in Cs7's 3d shell, on a 2×2×2 mesh. The settings with the hole are below, and then the last cycles without it and with it.

```
ENCUT = 450
LREAL = Auto
NBANDS = 258
ISMEAR = 0
SIGMA = 0.03
METAGGA = R2SCAN
ICORELEVEL = 2
CLNT = 7
CLN = 3
CLL = 2
CLZ = 1
NELECT = 492.0

       N       E                     dE             d eps       ncg     rms          rms(c)
DAV:   9    -0.946508757044E+03    0.84667E-04   -0.72384E-04  4480   0.906E-02    0.385E-02
DAV:  10    -0.946508737400E+03    0.19644E-04   -0.16793E-04  2848   0.519E-02
   1 F= -.94650874E+03 E0= -.94650874E+03  d E =-.720281E-19
the core state eigenenergies are
  65-  1s -35917.0136  2s  -5657.0988  2p  -5080.7351  3s  -1182.9753  3p   -996.3262
       3d   -722.6925  4s   -223.3461  4p   -163.0750  4d    -74.7787

       N       E                     dE             d eps       ncg     rms          rms(c)
DAV:  23    -0.958230014982E+03    0.86221E-04   -0.11096E-03  5096   0.105E-01    0.124E-01
DAV:  24    -0.958229941457E+03    0.73525E-04   -0.20656E-04  2912   0.773E-02
   1 F= -.95822994E+03 E0= -.95822994E+03  d E =-.109865E-21
```

VASP's list of core levels for the supercell without the hole has it at -722.6925 eV. So the hole adds (-958.230) − (-946.509) + (-722.692) + 0.544 = -733.870 eV to the level's depth.

A hole in Cs8's 3d shell, on a 2×2×2 mesh. The settings with the hole are below, and then the last cycles without it and with it.

```
ENCUT = 450
LREAL = Auto
NBANDS = 258
ISMEAR = 0
SIGMA = 0.03
METAGGA = R2SCAN
ICORELEVEL = 2
CLNT = 7
CLN = 3
CLL = 2
CLZ = 1
NELECT = 492.0

       N       E                     dE             d eps       ncg     rms          rms(c)
DAV:   9    -0.946506858480E+03    0.63637E-04   -0.97222E-04  5352   0.920E-02    0.321E-02
DAV:  10    -0.946506868942E+03   -0.10462E-04   -0.23325E-04  2960   0.395E-02
   1 F= -.94650687E+03 E0= -.94650687E+03  d E =-.345816E-20
the core state eigenenergies are
  65-  1s -35917.1833  2s  -5657.2668  2p  -5080.9033  3s  -1183.1396  3p   -996.4906
       3d   -722.8572  4s   -223.5041  4p   -163.2323  4d    -74.9344

       N       E                     dE             d eps       ncg     rms          rms(c)
DAV:  30    -0.958034320090E+03   -0.80336E-04   -0.43980E-04  3408   0.608E-02    0.491E-01
DAV:  31    -0.958034305867E+03    0.14223E-04   -0.31909E-04  3104   0.108E-01
   1 F= -.95803431E+03 E0= -.95803431E+03  d E =-.116830E-30
```

VASP's list of core levels for the supercell without the hole has it at -722.8572 eV. So the hole adds (-958.034) − (-946.507) + (-722.857) + 0.544 = -733.841 eV to the level's depth.

| Site | Depth (eV) | Hole taken from | What it adds (eV) | Sum (eV) |
| --- | --- | --- | --- | --- |
| Li1 | 48.533 | Li1 | -39.793 | 8.740 |
| Na1 | 1047.044 | Na1 | -1227.949 | -180.904 |
| Na2 | 1046.822 | Na2 | -1227.908 | -181.087 |
| Na3 | 1047.283 | Na3 | -1227.942 | -180.659 |
| Na4 | 1046.834 | Na1 | -1227.949 | -181.115 |
| Na5 | 1047.088 | Na5 | -1227.835 | -180.747 |
| Na6 | 1047.201 | Na1 | -1227.949 | -180.748 |
| Na7 | 1046.992 | Na7 | -1227.903 | -180.911 |
| Na8 | 1046.820 | Na8 | -1227.823 | -181.004 |
| Cl1 | 194.141 | Cl17 | -279.566 | -85.425 |
| Cl2 | 194.388 | Cl11 | -279.879 | -85.491 |
| Cl3 | 194.355 | Cl20 | -279.504 | -85.149 |
| Cl4 | 194.680 | Cl4 | -279.785 | -85.104 |
| Cl5 | 194.131 | Cl17 | -279.566 | -85.436 |
| Cl6 | 194.186 | Cl20 | -279.504 | -85.318 |
| Cl7 | 195.072 | Cl16 | -279.932 | -84.860 |
| Cl8 | 194.624 | Cl8 | -279.732 | -85.108 |
| Cl9 | 193.875 | Cl9 | -279.570 | -85.695 |
| Cl10 | 195.112 | Cl16 | -279.932 | -84.820 |
| Cl11 | 194.423 | Cl11 | -279.879 | -85.456 |
| Cl12 | 194.092 | Cl17 | -279.566 | -85.474 |
| Cl13 | 194.974 | Cl13 | -280.043 | -85.069 |
| Cl14 | 194.123 | Cl17 | -279.566 | -85.443 |
| Cl15 | 194.333 | Cl20 | -279.504 | -85.171 |
| Cl16 | 195.226 | Cl16 | -279.932 | -84.707 |
| Cl17 | 193.980 | Cl17 | -279.566 | -85.586 |
| Cl18 | 194.077 | Cl17 | -279.566 | -85.489 |
| Cl19 | 194.172 | Cl17 | -279.566 | -85.394 |
| Cl20 | 194.338 | Cl20 | -279.504 | -85.166 |
| Cu1 | 933.633 | Cu1 | -1200.560 | -266.927 |
| Ga1 | 1117.105 | Ga1 | -1471.675 | -354.571 |
| Ag1 | 370.360 | Ag1 | -793.331 | -422.971 |
| Cs1 | 723.674 | Cs7 | -733.870 | -10.196 |
| Cs2 | 723.703 | Cs2 | -733.861 | -10.158 |
| Cs3 | 723.719 | Cs3 | -733.884 | -10.165 |
| Cs4 | 723.696 | Cs4 | -733.885 | -10.189 |
| Cs5 | 723.802 | Cs5 | -733.844 | -10.042 |
| Cs6 | 723.570 | Cs6 | -733.889 | -10.319 |
| Cs7 | 723.753 | Cs7 | -733.870 | -10.117 |
| Cs8 | 723.917 | Cs8 | -733.841 | -9.923 |

### NaCl, a competing phase

Within 0.02 Å its space group is Fm-3m, and its cell of 2 atoms has these vectors in Å, which fix x, y and z: a₁ = (0.0000, 2.7758, 2.7758); a₂ = (2.7758, 0.0000, 2.7758); a₃ = (2.7758, 2.7758, 0.0000). Each atom's number in VASP's tables for this cell (a supercell has its own), its site and its fractional coordinates are:

```
  1 Na1   0.50000 0.50000 0.50000
  2 Cl1   0.00000 0.00000 0.00000
```

| Site | Atoms in the cell | Neighbours (within 1.2 times either atom's nearest, as they are or scaled by covalent radii, with no atom but hydrogen between; a cation among anions lists only those) |
| --- | --- | --- |
| Na1 | 1 | 6 Cl at 2.78 Å |
| Cl1 | 1 | 6 Na at 2.78 Å |

The ground state in r²SCAN, on a 7×7×7 mesh, where the highest filled level is at -1.0535 and the lowest empty one at 5.0819 eV. Its core levels, by atom, are:

```
       N       E                     dE             d eps       ncg     rms          rms(c)
DAV:   8    -0.137903105760E+02    0.37947E-06   -0.77044E-09   512   0.764E-04
   1 F= -.13790311E+02 E0= -.13790311E+02  d E =-.149194E-22

the core state eigenenergies are
   1-  1s  -1045.6525  2s    -54.8199
   2-  1s  -2776.3074  2s   -254.3676  2p   -193.2544
```

The ground state in LAK, on a 7×7×7 mesh, where the highest filled level is at -1.1450 and the lowest empty one at 5.1224 eV. Its core levels, by atom, are:

```
       N       E                     dE             d eps       ncg     rms          rms(c)
DAV:   9    -0.445222396571E+01    0.22705E-06   -0.20911E-09   384   0.273E-04
   1 F= -.44522240E+01 E0= -.44522240E+01  d E =-.215218E-33

the core state eigenenergies are
   1-  1s  -1047.3194  2s    -56.4704
   2-  1s  -2781.2465  2s   -257.1308  2p   -195.8700
```

A level's depth is the highest filled level less its own energy:

| Site | Shell | Depth in r²SCAN (eV) | Depth in LAK (eV) |
| --- | --- | --- | --- |
| Na1 | 1s | 1044.599 | 1046.174 |
| Cl1 | 2p | 192.201 | 194.725 |

Its holes are made in a supercell of 26 atoms, in which a hole's images lie at least 8.8 Å away. The electron leaves the cell, whose charge a uniform background cancels.

The charge's images are screened by the electrons' permittivity, which r²SCAN gives, for independent particles and at zero frequency, as:

```
  frequency dependent      REAL DIELECTRIC FUNCTION (independent particle, no local field effects) density-density
     E(ev)        X           Y           Z          XY          YZ          ZX
  --------------------------------------------------------------------------------------------------------------
    0.000000    2.571845    2.571845    2.571845    0.000000   -0.000000    0.000000
```

With it, Ewald's sum for a point charge in this supercell gives 0.982 eV, which the images have taken off the hole's energy and is added back.

A hole in Na1's 1s shell, on a 3×3×3 mesh. The settings with the hole are below, and then the last cycles without it and with it.

```
ENCUT = 450
LREAL = Auto
NBANDS = 63
ISMEAR = 0
SIGMA = 0.03
NELECT = 110.0
METAGGA = R2SCAN
ICORELEVEL = 2
CLNT = 1
CLN = 1
CLL = 0
CLZ = 1

       N       E                     dE             d eps       ncg     rms          rms(c)
DAV:   5    -0.179694644732E+03    0.17049E-03   -0.85884E-05   712   0.375E-02    0.171E-02
DAV:   6    -0.179694621705E+03    0.23027E-04   -0.88686E-06   528   0.159E-02
   1 F= -.17969462E+03 E0= -.17969462E+03  d E =-.384270E-20
the core state eigenenergies are
   1-  1s  -1045.2791  2s    -54.4418

       N       E                     dE             d eps       ncg     rms          rms(c)
DAV:  19    -0.363232181130E+03    0.30531E-04   -0.38626E-06   592   0.647E-03    0.473E-03
DAV:  20    -0.363232182495E+03   -0.13654E-05   -0.11121E-06   528   0.380E-03
   1 F= -.36323218E+03 E0= -.36323218E+03  d E =-.102319E-32
```

VASP's list of core levels for the supercell without the hole has it at -1045.2791 eV. So the hole adds (-363.232) − (-179.695) + (-1045.279) + 0.982 = -1227.835 eV to the level's depth.

A hole in Cl1's 2p shell, on a 3×3×3 mesh. The settings with the hole are below, and then the last cycles without it and with it.

```
ENCUT = 450
LREAL = Auto
NBANDS = 60
ISMEAR = 0
SIGMA = 0.03
METAGGA = R2SCAN
ICORELEVEL = 2
CLNT = 2
CLN = 2
CLL = 1
CLZ = 1
NELECT = 104.0

       N       E                     dE             d eps       ncg     rms          rms(c)
DAV:   5    -0.179734263572E+03    0.89402E-04   -0.10231E-04   708   0.379E-02    0.284E-02
DAV:   6    -0.179734265707E+03   -0.21351E-05   -0.55909E-06   544   0.113E-02
   1 F= -.17973427E+03 E0= -.17973427E+03  d E =-.671430E-16
the core state eigenenergies are
  14-  1s  -2775.9370  2s   -253.9932  2p   -192.8804

       N       E                     dE             d eps       ncg     rms          rms(c)
DAV:  11    -0.267201967652E+03   -0.17943E-03   -0.27263E-04   856   0.687E-02    0.265E-02
DAV:  12    -0.267201978097E+03   -0.10445E-04   -0.53814E-05   576   0.301E-02
   1 F= -.26720198E+03 E0= -.26720198E+03  d E =-.384688E-18
```

VASP's list of core levels for the supercell without the hole has it at -192.8804 eV. So the hole adds (-267.202) − (-179.734) + (-192.880) + 0.982 = -279.366 eV to the level's depth.

| Site | Depth (eV) | Hole taken from | What it adds (eV) | Sum (eV) |
| --- | --- | --- | --- | --- |
| Na1 | 1044.599 | Na1 | -1227.835 | -183.236 |
| Cl1 | 192.201 | Cl1 | -279.366 | -87.165 |

### CsCl, a competing phase

Within 0.02 Å its space group is Pm-3m, and its cell of 2 atoms has these vectors in Å, which fix x, y and z: a₁ = (4.0873, 0.0000, 0.0000); a₂ = (0.0000, 4.0873, 0.0000); a₃ = (0.0000, 0.0000, 4.0873). Each atom's number in VASP's tables for this cell (a supercell has its own), its site and its fractional coordinates are:

```
  1 Cl1   0.50000 0.50000 0.50000
  2 Cs1   0.00000 0.00000 0.00000
```

| Site | Atoms in the cell | Neighbours (within 1.2 times either atom's nearest, as they are or scaled by covalent radii, with no atom but hydrogen between; a cation among anions lists only those) |
| --- | --- | --- |
| Cl1 | 1 | 8 Cs at 3.54 Å; 6 Cl at 4.09 Å |
| Cs1 | 1 | 8 Cl at 3.54 Å |

The ground state in r²SCAN, on a 6×6×6 mesh, where the highest filled level is at 0.2625 and the lowest empty one at 6.1438 eV. Its core levels, by atom, are:

```
       N       E                     dE             d eps       ncg     rms          rms(c)
DAV:   6    -0.372091016076E+02   -0.84426E-07   -0.30729E-07  1104   0.416E-03
   1 F= -.37209102E+02 E0= -.37209102E+02  d E =-.258780E-14

the core state eigenenergies are
   1-  1s  -2774.8700  2s   -252.8966  2p   -191.7866
   2-  1s -35916.0602  2s  -5656.1448  2p  -5079.7811  3s  -1182.0206  3p   -995.3715
       3d   -721.7378  4s   -222.3904  4p   -162.1192  4d    -73.8225
```

The ground state in LAK, on a 6×6×6 mesh, where the highest filled level is at 0.2405 and the lowest empty one at 6.1506 eV. Its core levels, by atom, are:

```
       N       E                     dE             d eps       ncg     rms          rms(c)
DAV:   8     0.310805034909E+02   -0.20555E-07   -0.92027E-09   688   0.860E-04
   1 F= 0.31080503E+02 E0= 0.31080503E+02  d E =-.591006E-17

the core state eigenenergies are
   1-  1s  -2779.7170  2s   -255.5770  2p   -194.3180
   2-  1s -35941.7744  2s  -5670.7930  2p  -5095.6461  3s  -1187.9135  3p  -1001.4791
       3d   -728.6826  4s   -225.4741  4p   -165.0865  4d    -76.3102
```

A level's depth is the highest filled level less its own energy:

| Site | Shell | Depth in r²SCAN (eV) | Depth in LAK (eV) |
| --- | --- | --- | --- |
| Cl1 | 2p | 192.049 | 194.559 |
| Cs1 | 3d | 722.000 | 728.923 |

Its holes are made in a supercell of 32 atoms, in which a hole's images lie at least 11.6 Å away. The electron leaves the cell, whose charge a uniform background cancels.

The charge's images are screened by the electrons' permittivity, which r²SCAN gives, for independent particles and at zero frequency, as:

```
  frequency dependent      REAL DIELECTRIC FUNCTION (independent particle, no local field effects) density-density
     E(ev)        X           Y           Z          XY          YZ          ZX
  --------------------------------------------------------------------------------------------------------------
    0.000000    2.963509    2.963509    2.963509   -0.000000   -0.000000    0.000000
```

With it, Ewald's sum for a point charge in this supercell gives 0.681 eV, which the images have taken off the hole's energy and is added back.

A hole in Cl1's 2p shell, on a 2×2×2 mesh. The settings with the hole are below, and then the last cycles without it and with it.

```
ENCUT = 450
LREAL = Auto
NBANDS = 136
ISMEAR = 0
SIGMA = 0.03
METAGGA = R2SCAN
ICORELEVEL = 2
CLNT = 1
CLN = 2
CLL = 1
CLZ = 1
NELECT = 256.0

       N       E                     dE             d eps       ncg     rms          rms(c)
DAV:   6    -0.568259683553E+03   -0.75273E-04   -0.55004E-05   480   0.227E-02    0.122E-02
DAV:   7    -0.568259672203E+03    0.11350E-04   -0.41156E-06   480   0.655E-03
   1 F= -.56825967E+03 E0= -.56825967E+03  d E =-.310629E-14
the core state eigenenergies are
   1-  1s  -2775.6827  2s   -253.7110  2p   -192.6008

       N       E                     dE             d eps       ncg     rms          rms(c)
DAV:  11    -0.656110959241E+03   -0.42989E-03   -0.33019E-03   976   0.109E-01    0.900E-02
DAV:  12    -0.656110957113E+03    0.21277E-05   -0.14183E-04   680   0.314E-02
   1 F= -.65611096E+03 E0= -.65611096E+03  d E =-.267580E-12
```

VASP's list of core levels for the supercell without the hole has it at -192.6008 eV. So the hole adds (-656.111) − (-568.260) + (-192.601) + 0.681 = -279.771 eV to the level's depth.

A hole in Cs1's 3d shell, on a 2×2×2 mesh. The settings with the hole are below, and then the last cycles without it and with it.

```
ENCUT = 450
LREAL = Auto
NBANDS = 136
ISMEAR = 0
SIGMA = 0.03
METAGGA = R2SCAN
ICORELEVEL = 2
CLNT = 2
CLN = 3
CLL = 2
CLZ = 1
NELECT = 256.0

       N       E                     dE             d eps       ncg     rms          rms(c)
DAV:   5    -0.569946268680E+03    0.52067E-04   -0.75876E-04  1080   0.834E-02    0.726E-02
DAV:   6    -0.569946296278E+03   -0.27598E-04   -0.30737E-04   720   0.403E-02
   1 F= -.56994630E+03 E0= -.56994630E+03  d E =-.179176E-14
the core state eigenenergies are
  17-  1s -35916.8259  2s  -5656.9094  2p  -5080.5459  3s  -1182.7836  3p   -996.1345
       3d   -722.5010  4s   -223.1508  4p   -162.8793  4d    -74.5820

       N       E                     dE             d eps       ncg     rms          rms(c)
DAV:  28    -0.582090508080E+03    0.43821E-04   -0.18310E-04   752   0.404E-02    0.890E-02
DAV:  29    -0.582090513334E+03   -0.52543E-05   -0.92609E-05   560   0.178E-02
   1 F= -.58209051E+03 E0= -.58209051E+03  d E =-.186999E-21
```

VASP's list of core levels for the supercell without the hole has it at -722.5010 eV. So the hole adds (-582.091) − (-569.946) + (-722.501) + 0.681 = -733.964 eV to the level's depth.

| Site | Depth (eV) | Hole taken from | What it adds (eV) | Sum (eV) |
| --- | --- | --- | --- | --- |
| Cl1 | 192.049 | Cl1 | -279.771 | -87.722 |
| Cs1 | 722.000 | Cs1 | -733.964 | -11.964 |

### Cs2LiCl3, a competing phase

Within 0.02 Å its space group is C2/c, and its cell of 24 atoms has these vectors in Å, which fix x, y and z: a₁ = (-7.0260, 0.0000, -0.0058); a₂ = (-3.5130, 6.8996, -0.0029); a₃ = (0.8756, 0.0000, -16.1509). Each atom's number in VASP's tables for this cell (a supercell has its own), its site and its fractional coordinates are:

(This output is printed above, under “NMR shieldings of Cs8Na8LiGaCuAgCl20, polymorph F2”.)

(This table is printed above, under “NMR shieldings of Cs8Na8LiGaCuAgCl20, polymorph F2”.)

The ground state in r²SCAN, on a 4×4×2 mesh, where the highest filled level is at -1.0605 and the lowest empty one at 4.7580 eV. Its core levels, by atom, are:

```
       N       E                     dE             d eps       ncg     rms          rms(c)
DAV:   9    -0.348012523434E+03    0.29680E-05   -0.46866E-06  1944   0.805E-03
   1 F= -.34801252E+03 E0= -.34801252E+03  d E =-.241180E-21

the core state eigenenergies are
   1-  1s    -47.6386
   2-  1s    -47.6387
   3-  1s    -47.6387
   4-  1s    -47.6386
   5-  1s  -2776.3436  2s   -254.3960  2p   -193.2836
   6-  1s  -2776.3436  2s   -254.3960  2p   -193.2836
   7-  1s  -2776.2096  2s   -254.2498  2p   -193.1385
   8-  1s  -2776.2096  2s   -254.2498  2p   -193.1385
   9-  1s  -2776.2096  2s   -254.2498  2p   -193.1385
  10-  1s  -2776.2096  2s   -254.2498  2p   -193.1385
  11-  1s  -2776.1668  2s   -254.2078  2p   -193.0965
  12-  1s  -2776.1668  2s   -254.2078  2p   -193.0965
  13-  1s  -2776.1668  2s   -254.2078  2p   -193.0965
  14-  1s  -2776.1668  2s   -254.2078  2p   -193.0965
  15-  1s  -2776.3128  2s   -254.3656  2p   -193.2532
  16-  1s  -2776.3128  2s   -254.3656  2p   -193.2532
  17-  1s -35917.1902  2s  -5657.2747  2p  -5080.9110  3s  -1183.1492  3p   -996.5002
       3d   -722.8666  4s   -223.5165  4p   -163.2451  4d    -74.9478
  18-  1s -35917.1902  2s  -5657.2747  2p  -5080.9110  3s  -1183.1492  3p   -996.5002
       3d   -722.8666  4s   -223.5165  4p   -163.2451  4d    -74.9478
  19-  1s -35917.1902  2s  -5657.2747  2p  -5080.9110  3s  -1183.1492  3p   -996.5002
       3d   -722.8666  4s   -223.5165  4p   -163.2451  4d    -74.9478
  20-  1s -35917.1902  2s  -5657.2747  2p  -5080.9110  3s  -1183.1492  3p   -996.5002
       3d   -722.8666  4s   -223.5165  4p   -163.2451  4d    -74.9478
  21-  1s -35917.0108  2s  -5657.0968  2p  -5080.7330  3s  -1182.9740  3p   -996.3249
       3d   -722.6911  4s   -223.3458  4p   -163.0748  4d    -74.7787
  22-  1s -35917.0108  2s  -5657.0968  2p  -5080.7330  3s  -1182.9740  3p   -996.3249
       3d   -722.6911  4s   -223.3458  4p   -163.0748  4d    -74.7787
  23-  1s -35917.0108  2s  -5657.0968  2p  -5080.7330  3s  -1182.9740  3p   -996.3249
       3d   -722.6911  4s   -223.3458  4p   -163.0748  4d    -74.7787
  24-  1s -35917.0108  2s  -5657.0968  2p  -5080.7330  3s  -1182.9740  3p   -996.3249
       3d   -722.6911  4s   -223.3458  4p   -163.0748  4d    -74.7787
```

The ground state in LAK, on a 4×4×2 mesh, where the highest filled level is at -1.1305 and the lowest empty one at 4.5970 eV. Its core levels, by atom, are:

```
       N       E                     dE             d eps       ncg     rms          rms(c)
DAV:   9     0.224883495384E+03   -0.20486E-05   -0.66594E-06  2208   0.142E-02
   1 F= 0.22488350E+03 E0= 0.22488350E+03  d E =-.198143E-11

the core state eigenenergies are
   1-  1s    -47.4716
   2-  1s    -47.4716
   3-  1s    -47.4716
   4-  1s    -47.4716
   5-  1s  -2781.2526  2s   -257.1338  2p   -195.8732
   6-  1s  -2781.2526  2s   -257.1338  2p   -195.8732
   7-  1s  -2781.1344  2s   -257.0030  2p   -195.7434
   8-  1s  -2781.1344  2s   -257.0030  2p   -195.7434
   9-  1s  -2781.1344  2s   -257.0030  2p   -195.7434
  10-  1s  -2781.1344  2s   -257.0030  2p   -195.7434
  11-  1s  -2781.0859  2s   -256.9557  2p   -195.6960
  12-  1s  -2781.0859  2s   -256.9557  2p   -195.6960
  13-  1s  -2781.0859  2s   -256.9557  2p   -195.6960
  14-  1s  -2781.0859  2s   -256.9557  2p   -195.6960
  15-  1s  -2781.2238  2s   -257.1053  2p   -195.8447
  16-  1s  -2781.2238  2s   -257.1053  2p   -195.8447
  17-  1s -35942.9317  2s  -5671.9494  2p  -5096.8027  3s  -1189.0678  3p  -1002.6334
       3d   -729.8372  4s   -226.6245  4p   -166.2366  4d    -77.4595
  18-  1s -35942.9317  2s  -5671.9494  2p  -5096.8027  3s  -1189.0678  3p  -1002.6334
       3d   -729.8372  4s   -226.6245  4p   -166.2366  4d    -77.4595
  19-  1s -35942.9317  2s  -5671.9494  2p  -5096.8027  3s  -1189.0678  3p  -1002.6334
       3d   -729.8372  4s   -226.6245  4p   -166.2366  4d    -77.4595
  20-  1s -35942.9317  2s  -5671.9494  2p  -5096.8027  3s  -1189.0678  3p  -1002.6334
       3d   -729.8372  4s   -226.6245  4p   -166.2366  4d    -77.4595
  21-  1s -35942.7451  2s  -5671.7647  2p  -5096.6177  3s  -1188.8860  3p  -1002.4516
       3d   -729.6551  4s   -226.4480  4p   -166.0605  4d    -77.2847
  22-  1s -35942.7451  2s  -5671.7647  2p  -5096.6177  3s  -1188.8860  3p  -1002.4516
       3d   -729.6551  4s   -226.4480  4p   -166.0605  4d    -77.2847
  23-  1s -35942.7451  2s  -5671.7647  2p  -5096.6177  3s  -1188.8860  3p  -1002.4516
       3d   -729.6551  4s   -226.4480  4p   -166.0605  4d    -77.2847
  24-  1s -35942.7451  2s  -5671.7647  2p  -5096.6177  3s  -1188.8860  3p  -1002.4516
       3d   -729.6551  4s   -226.4480  4p   -166.0605  4d    -77.2847
```

A level's depth is the highest filled level less its own energy:

| Site | Shell | Depth in r²SCAN (eV) | Depth in LAK (eV) |
| --- | --- | --- | --- |
| Li1 | 1s | 46.578 | 46.341 |
| Cl1 | 2p | 192.223 | 194.743 |
| Cl2 | 2p | 192.078 | 194.613 |
| Cl3 | 2p | 192.036 | 194.565 |
| Cl4 | 2p | 192.193 | 194.714 |
| Cs1 | 3d | 721.806 | 728.707 |
| Cs2 | 3d | 721.631 | 728.525 |

Its holes are made in a supercell of 72 atoms, in which a hole's images lie at least 12.6 Å away. The electron leaves the cell, whose charge a uniform background cancels.

The charge's images are screened by the electrons' permittivity, which r²SCAN gives, for independent particles and at zero frequency, as:

```
  frequency dependent      REAL DIELECTRIC FUNCTION (independent particle, no local field effects) density-density
     E(ev)        X           Y           Z          XY          YZ          ZX
  --------------------------------------------------------------------------------------------------------------
    0.000000    2.659940    2.666021    2.691070   -0.000000   -0.000000   -0.001321
```

With it, Ewald's sum for a point charge in this supercell gives 0.563 eV, which the images have taken off the hole's energy and is added back.

A hole in Li1's 1s shell, on a 2×2×1 mesh. The settings with the hole are below, and then the last cycles without it and with it.

```
ENCUT = 450
LREAL = Auto
NBANDS = 251
ISMEAR = 0
SIGMA = 0.03
METAGGA = R2SCAN
ICORELEVEL = 2
CLNT = 1
CLN = 1
CLL = 0
CLZ = 1
NELECT = 480.0

       N       E                     dE             d eps       ncg     rms          rms(c)
DAV:   6    -0.100349941465E+04   -0.15755E-03   -0.23997E-04  1230   0.357E-02    0.217E-02
DAV:   7    -0.100349942803E+04   -0.13383E-04   -0.29578E-05  1200   0.125E-02
   1 F= -.10034994E+04 E0= -.10034994E+04  d E =-.982565E-23
the core state eigenenergies are
   1-  1s    -47.9816

       N       E                     dE             d eps       ncg     rms          rms(c)
DAV:  22    -0.995831388140E+03    0.74377E-03   -0.15155E-03  1500   0.282E-02    0.315E-02
DAV:  23    -0.995831408982E+03   -0.20842E-04   -0.67602E-04  1380   0.211E-02
   1 F= -.99583141E+03 E0= -.99583141E+03  d E =-.131515E-24
```

VASP's list of core levels for the supercell without the hole has it at -47.9816 eV. So the hole adds (-995.831) − (-1003.499) + (-47.982) + 0.563 = -39.751 eV to the level's depth.

A hole in Cl1's 2p shell, on a 2×2×1 mesh. The settings with the hole are below, and then the last cycles without it and with it.

```
ENCUT = 450
LREAL = Auto
NBANDS = 251
ISMEAR = 0
SIGMA = 0.03
METAGGA = R2SCAN
ICORELEVEL = 2
CLNT = 2
CLN = 2
CLL = 1
CLZ = 1
NELECT = 480.0

       N       E                     dE             d eps       ncg     rms          rms(c)
DAV:   6    -0.100350942500E+04   -0.14943E-03   -0.20264E-04   864   0.344E-02    0.189E-02
DAV:   7    -0.100350944055E+04   -0.15555E-04   -0.26933E-05   864   0.118E-02
   1 F= -.10035094E+04 E0= -.10035094E+04  d E =-.292265E-14
the core state eigenenergies are
  13-  1s  -2776.6706  2s   -254.7240  2p   -193.6116

       N       E                     dE             d eps       ncg     rms          rms(c)
DAV:  15    -0.108996838505E+04    0.14860E-03   -0.14773E-03  1528   0.856E-02    0.504E-02
DAV:  16    -0.108996832918E+04    0.55871E-04   -0.50804E-04  1488   0.628E-02
   1 F= -.10899683E+04 E0= -.10899683E+04  d E =-.240915E-12
```

VASP's list of core levels for the supercell without the hole has it at -193.6116 eV. So the hole adds (-1089.968) − (-1003.509) + (-193.612) + 0.563 = -279.508 eV to the level's depth.

A hole in Cl3's 2p shell, on a 2×2×1 mesh. The settings with the hole are below, and then the last cycles without it and with it.

```
ENCUT = 450
LREAL = Auto
NBANDS = 251
ISMEAR = 0
SIGMA = 0.03
METAGGA = R2SCAN
ICORELEVEL = 2
CLNT = 2
CLN = 2
CLL = 1
CLZ = 1
NELECT = 480.0

       N       E                     dE             d eps       ncg     rms          rms(c)
DAV:   6    -0.100350890045E+04   -0.14730E-03   -0.19799E-04  1152   0.341E-02    0.184E-02
DAV:   7    -0.100350891692E+04   -0.16471E-04   -0.26739E-05  1152   0.117E-02
   1 F= -.10035089E+04 E0= -.10035089E+04  d E =-.275285E-14
the core state eigenenergies are
  13-  1s  -2776.4954  2s   -254.5371  2p   -193.4257

       N       E                     dE             d eps       ncg     rms          rms(c)
DAV:  15    -0.109019635598E+04    0.11159E-03   -0.13939E-03  2056   0.841E-02    0.526E-02
DAV:  16    -0.109019629495E+04    0.61032E-04   -0.37130E-04  1664   0.633E-02
   1 F= -.10901963E+04 E0= -.10901963E+04  d E =-.412769E-18
```

VASP's list of core levels for the supercell without the hole has it at -193.4257 eV. So the hole adds (-1090.196) − (-1003.509) + (-193.426) + 0.563 = -279.550 eV to the level's depth.

A hole in Cs1's 3d shell, on a 2×2×1 mesh. The settings with the hole are below, and then the last cycles without it and with it.

```
ENCUT = 450
LREAL = Auto
NBANDS = 251
ISMEAR = 0
SIGMA = 0.03
METAGGA = R2SCAN
ICORELEVEL = 2
CLNT = 3
CLN = 3
CLL = 2
CLZ = 1
NELECT = 480.0

       N       E                     dE             d eps       ncg     rms          rms(c)
DAV:   6    -0.100519372563E+04   -0.20498E-04   -0.86415E-04  1856   0.570E-02    0.511E-02
DAV:   7    -0.100519374568E+04   -0.20051E-04   -0.78002E-05  1152   0.288E-02
   1 F= -.10051937E+04 E0= -.10051937E+04  d E =-.345843E-14
the core state eigenenergies are
  49-  1s -35917.4894  2s  -5657.5736  2p  -5081.2100  3s  -1183.4477  3p   -996.7986
       3d   -723.1651  4s   -223.8142  4p   -163.5427  4d    -75.2453

       N       E                     dE             d eps       ncg     rms          rms(c)
DAV:  28    -0.101635147810E+04    0.33771E-03   -0.10919E-03  2176   0.759E-02    0.992E-01
DAV:  29    -0.101635144840E+04    0.29691E-04   -0.42169E-04  1848   0.371E-02
   1 F= -.10163514E+04 E0= -.10163514E+04  d E =-.398568E-20
```

VASP's list of core levels for the supercell without the hole has it at -723.1651 eV. So the hole adds (-1016.351) − (-1005.194) + (-723.165) + 0.563 = -733.760 eV to the level's depth.

A hole in Cs2's 3d shell, on a 2×2×1 mesh. The settings with the hole are below, and then the last cycles without it and with it.

```
ENCUT = 450
LREAL = Auto
NBANDS = 251
ISMEAR = 0
SIGMA = 0.03
METAGGA = R2SCAN
ICORELEVEL = 2
CLNT = 3
CLN = 3
CLL = 2
CLZ = 1
NELECT = 480.0

       N       E                     dE             d eps       ncg     rms          rms(c)
DAV:   6    -0.100519472522E+04   -0.15358E-04   -0.96461E-04  1792   0.592E-02    0.531E-02
DAV:   7    -0.100519474512E+04   -0.19899E-04   -0.80732E-05  1152   0.300E-02
   1 F= -.10051947E+04 E0= -.10051947E+04  d E =-.207303E-14
the core state eigenenergies are
  49-  1s -35917.3105  2s  -5657.3962  2p  -5081.0324  3s  -1183.2728  3p   -996.6238
       3d   -722.9900  4s   -223.6439  4p   -163.3728  4d    -75.0765

       N       E                     dE             d eps       ncg     rms          rms(c)
DAV:  29    -0.101654652868E+04    0.25016E-03   -0.74488E-04  1952   0.553E-02    0.121E+00
DAV:  30    -0.101654646572E+04    0.62967E-04   -0.92393E-05  1248   0.220E-02
   1 F= -.10165465E+04 E0= -.10165465E+04  d E =-.464437E-25
```

VASP's list of core levels for the supercell without the hole has it at -722.9900 eV. So the hole adds (-1016.546) − (-1005.195) + (-722.990) + 0.563 = -733.779 eV to the level's depth.

| Site | Depth (eV) | Hole taken from | What it adds (eV) | Sum (eV) |
| --- | --- | --- | --- | --- |
| Li1 | 46.578 | Li1 | -39.751 | 6.827 |
| Cl1 | 192.223 | Cl1 | -279.508 | -87.285 |
| Cl2 | 192.078 | Cl3 | -279.550 | -87.472 |
| Cl3 | 192.036 | Cl3 | -279.550 | -87.514 |
| Cl4 | 192.193 | Cl1 | -279.508 | -87.315 |
| Cs1 | 721.806 | Cs1 | -733.760 | -11.954 |
| Cs2 | 721.631 | Cs2 | -733.779 | -12.148 |

### CsGaCl4, a competing phase

Within 0.02 Å its space group is Pnma, and its cell of 24 atoms has these vectors in Å, which fix x, y and z: a₁ = (7.0106, 0.0000, 0.0000); a₂ = (0.0000, 9.2989, 0.0000); a₃ = (0.0000, 0.0000, 11.6111). Each atom's number in VASP's tables for this cell (a supercell has its own), its site and its fractional coordinates are:

(This output is printed above, under “NMR shieldings of Cs8Na8LiGaCuAgCl20, polymorph F2”.)

(This table is printed above, under “NMR shieldings of Cs8Na8LiGaCuAgCl20, polymorph F2”.)

The ground state in r²SCAN, on a 4×3×2 mesh, where the highest filled level is at -1.3590 and the lowest empty one at 3.8945 eV. Its core levels, by atom, are:

```
       N       E                     dE             d eps       ncg     rms          rms(c)
DAV:   8    -0.291810558542E+03   -0.17447E-05   -0.42081E-05  3680   0.207E-02
   1 F= -.29181056E+03 E0= -.29181056E+03  d E =-.561033E-12

the core state eigenenergies are
   1-  1s  -2777.1448  2s   -255.1866  2p   -194.0753
   2-  1s  -2777.1448  2s   -255.1866  2p   -194.0753
   3-  1s  -2777.1448  2s   -255.1866  2p   -194.0753
   4-  1s  -2777.1448  2s   -255.1866  2p   -194.0753
   5-  1s  -2777.1466  2s   -255.1777  2p   -194.0673
   6-  1s  -2777.1466  2s   -255.1777  2p   -194.0673
   7-  1s  -2777.1466  2s   -255.1777  2p   -194.0673
   8-  1s  -2777.1466  2s   -255.1777  2p   -194.0673
   9-  1s  -2777.1428  2s   -255.1846  2p   -194.0733
  10-  1s  -2777.1428  2s   -255.1846  2p   -194.0733
  11-  1s  -2777.1428  2s   -255.1846  2p   -194.0733
  12-  1s  -2777.1428  2s   -255.1846  2p   -194.0733
  13-  1s  -2777.1500  2s   -255.1752  2p   -194.0654
  14-  1s  -2777.1500  2s   -255.1752  2p   -194.0654
  15-  1s  -2777.1500  2s   -255.1752  2p   -194.0654
  16-  1s  -2777.1500  2s   -255.1752  2p   -194.0654
  17-  1s -10290.2695  2s  -1278.7368  2p  -1116.5329  3s   -152.0734  3p   -102.0245
  18-  1s -10290.2695  2s  -1278.7368  2p  -1116.5329  3s   -152.0734  3p   -102.0245
  19-  1s -10290.2695  2s  -1278.7368  2p  -1116.5329  3s   -152.0734  3p   -102.0245
  20-  1s -10290.2695  2s  -1278.7368  2p  -1116.5329  3s   -152.0734  3p   -102.0245
  21-  1s -35917.0292  2s  -5657.1124  2p  -5080.7490  3s  -1182.9830  3p   -996.3339
       3d   -722.7009  4s   -223.3430  4p   -163.0708  4d    -74.7719
  22-  1s -35917.0292  2s  -5657.1124  2p  -5080.7490  3s  -1182.9830  3p   -996.3339
       3d   -722.7009  4s   -223.3430  4p   -163.0708  4d    -74.7719
  23-  1s -35917.0292  2s  -5657.1124  2p  -5080.7490  3s  -1182.9830  3p   -996.3339
       3d   -722.7009  4s   -223.3430  4p   -163.0708  4d    -74.7719
  24-  1s -35917.0292  2s  -5657.1124  2p  -5080.7490  3s  -1182.9830  3p   -996.3339
       3d   -722.7009  4s   -223.3430  4p   -163.0708  4d    -74.7719
```

The ground state in LAK, on a 4×3×2 mesh, where the highest filled level is at -1.4302 and the lowest empty one at 4.0484 eV. Its core levels, by atom, are:

```
       N       E                     dE             d eps       ncg     rms          rms(c)
DAV:  11     0.159965846785E+03   -0.15742E-05   -0.19679E-06  2044   0.980E-03
   1 F= 0.15996585E+03 E0= 0.15996585E+03  d E =-.228854E-16

the core state eigenenergies are
   1-  1s  -2782.0340  2s   -257.9132  2p   -196.6525
   2-  1s  -2782.0340  2s   -257.9132  2p   -196.6525
   3-  1s  -2782.0340  2s   -257.9132  2p   -196.6525
   4-  1s  -2782.0340  2s   -257.9132  2p   -196.6525
   5-  1s  -2782.0487  2s   -257.9175  2p   -196.6576
   6-  1s  -2782.0487  2s   -257.9175  2p   -196.6576
   7-  1s  -2782.0487  2s   -257.9175  2p   -196.6576
   8-  1s  -2782.0487  2s   -257.9175  2p   -196.6576
   9-  1s  -2782.0320  2s   -257.9112  2p   -196.6505
  10-  1s  -2782.0320  2s   -257.9112  2p   -196.6505
  11-  1s  -2782.0320  2s   -257.9112  2p   -196.6505
  12-  1s  -2782.0320  2s   -257.9112  2p   -196.6505
  13-  1s  -2782.0759  2s   -257.9393  2p   -196.6798
  14-  1s  -2782.0759  2s   -257.9393  2p   -196.6798
  15-  1s  -2782.0759  2s   -257.9393  2p   -196.6798
  16-  1s  -2782.0759  2s   -257.9393  2p   -196.6798
  17-  1s -10302.4878  2s  -1284.6142  2p  -1123.1442  3s   -154.9243  3p   -104.5237
  18-  1s -10302.4878  2s  -1284.6142  2p  -1123.1442  3s   -154.9243  3p   -104.5237
  19-  1s -10302.4878  2s  -1284.6142  2p  -1123.1442  3s   -154.9243  3p   -104.5237
  20-  1s -10302.4878  2s  -1284.6142  2p  -1123.1442  3s   -154.9243  3p   -104.5237
  21-  1s -35942.7631  2s  -5671.7784  2p  -5096.6321  3s  -1188.8913  3p  -1002.4570
       3d   -729.6614  4s   -226.4385  4p   -166.0496  4d    -77.2704
  22-  1s -35942.7631  2s  -5671.7784  2p  -5096.6321  3s  -1188.8913  3p  -1002.4570
       3d   -729.6614  4s   -226.4385  4p   -166.0496  4d    -77.2704
  23-  1s -35942.7631  2s  -5671.7784  2p  -5096.6321  3s  -1188.8913  3p  -1002.4570
       3d   -729.6614  4s   -226.4385  4p   -166.0496  4d    -77.2704
  24-  1s -35942.7631  2s  -5671.7784  2p  -5096.6321  3s  -1188.8913  3p  -1002.4570
       3d   -729.6614  4s   -226.4385  4p   -166.0496  4d    -77.2704
```

A level's depth is the highest filled level less its own energy:

| Site | Shell | Depth in r²SCAN (eV) | Depth in LAK (eV) |
| --- | --- | --- | --- |
| Cl1 | 2p | 192.715 | 195.221 |
| Cl2 | 2p | 192.708 | 195.227 |
| Cl3 | 2p | 192.706 | 195.250 |
| Ga1 | 2p | 1115.174 | 1121.714 |
| Cs1 | 3d | 721.342 | 728.231 |

Its holes are made in a supercell of 48 atoms, in which a hole's images lie at least 11.6 Å away. The electron leaves the cell, whose charge a uniform background cancels.

The charge's images are screened by the electrons' permittivity, which r²SCAN gives, for independent particles and at zero frequency, as:

```
  frequency dependent      REAL DIELECTRIC FUNCTION (independent particle, no local field effects) density-density
     E(ev)        X           Y           Z
  ------------------------------------------------
    0.000000    2.811491    2.816782    2.862784
```

Only the diagonal is shown and used.

With it, Ewald's sum for a point charge in this supercell gives 0.636 eV, which the images have taken off the hole's energy and is added back.

A hole in Cl2's 2p shell, on a 2×2×2 mesh. The settings with the hole are below, and then the last cycles without it and with it.

```
ENCUT = 450
LREAL = Auto
NBANDS = 168
ISMEAR = 0
SIGMA = 0.03
METAGGA = R2SCAN
ICORELEVEL = 2
CLNT = 1
CLN = 2
CLL = 1
CLZ = 1
NELECT = 320.0

       N       E                     dE             d eps       ncg     rms          rms(c)
DAV:   4    -0.570318148903E+03   -0.46355E-03   -0.39088E-03  3120   0.139E-01    0.139E-01
DAV:   5    -0.570318183944E+03   -0.35041E-04   -0.27729E-04  2544   0.475E-02
   1 F= -.57031818E+03 E0= -.57031818E+03  d E =-.234042E-21
the core state eigenenergies are
   1-  1s  -2777.5704  2s   -255.6089  2p   -194.4979

       N       E                     dE             d eps       ncg     rms          rms(c)
DAV:  13    -0.656151678324E+03   -0.34895E-04   -0.62714E-04  2688   0.697E-02    0.503E-02
DAV:  14    -0.656151689588E+03   -0.11264E-04   -0.29255E-04  2488   0.417E-02
   1 F= -.65615169E+03 E0= -.65615169E+03  d E =-.480812E-12
```

VASP's list of core levels for the supercell without the hole has it at -194.4979 eV. So the hole adds (-656.152) − (-570.318) + (-194.498) + 0.636 = -279.695 eV to the level's depth.

A hole in Cl3's 2p shell, on a 2×2×2 mesh. The settings with the hole are below, and then the last cycles without it and with it.

```
ENCUT = 450
LREAL = Auto
NBANDS = 168
ISMEAR = 0
SIGMA = 0.03
METAGGA = R2SCAN
ICORELEVEL = 2
CLNT = 1
CLN = 2
CLL = 1
CLZ = 1
NELECT = 320.0

       N       E                     dE             d eps       ncg     rms          rms(c)
DAV:   4    -0.570317979753E+03   -0.46491E-03   -0.39259E-03  3112   0.139E-01    0.138E-01
DAV:   5    -0.570318013962E+03   -0.34209E-04   -0.27310E-04  2544   0.472E-02
   1 F= -.57031801E+03 E0= -.57031801E+03  d E =-.262639E-21
the core state eigenenergies are
   1-  1s  -2777.5732  2s   -255.6055  2p   -194.4951

       N       E                     dE             d eps       ncg     rms          rms(c)
DAV:  13    -0.656126877327E+03   -0.17750E-03   -0.33165E-04  2392   0.417E-02    0.541E-02
DAV:  14    -0.656126920591E+03   -0.43264E-04   -0.23236E-04  2456   0.479E-02
   1 F= -.65612692E+03 E0= -.65612692E+03  d E =-.668971E-23
```

VASP's list of core levels for the supercell without the hole has it at -194.4951 eV. So the hole adds (-656.127) − (-570.318) + (-194.495) + 0.636 = -279.668 eV to the level's depth.

A hole in Ga1's 2p shell, on a 2×2×2 mesh. The settings with the hole are below, and then the last cycles without it and with it.

```
ENCUT = 450
LREAL = Auto
NBANDS = 173
ISMEAR = 0
SIGMA = 0.03
NELECT = 330.0
METAGGA = R2SCAN
ICORELEVEL = 2
CLNT = 2
CLN = 2
CLL = 1
CLZ = 1

       N       E                     dE             d eps       ncg     rms          rms(c)
DAV:   6    -0.570323853459E+03   -0.63801E-04   -0.18753E-04  2424   0.415E-02    0.277E-02
DAV:   7    -0.570323874918E+03   -0.21459E-04   -0.16942E-05  1616   0.243E-02
   1 F= -.57032387E+03 E0= -.57032387E+03  d E =-.113140E-10
the core state eigenenergies are
  33-  1s -10290.6704  2s  -1279.1375  2p  -1116.9336  3s   -152.4719  3p   -102.4228

       N       E                     dE             d eps       ncg     rms          rms(c)
DAV:  12    -0.925480835123E+03    0.69229E-04   -0.79146E-04  3472   0.863E-02    0.696E-02
DAV:  13    -0.925480876856E+03   -0.41733E-04   -0.29174E-04  2624   0.572E-02
   1 F= -.92548088E+03 E0= -.92548088E+03  d E =-.462995E-21
```

VASP's list of core levels for the supercell without the hole has it at -1116.9336 eV. So the hole adds (-925.481) − (-570.324) + (-1116.934) + 0.636 = -1471.454 eV to the level's depth.

A hole in Cs1's 3d shell, on a 2×2×2 mesh. The settings with the hole are below, and then the last cycles without it and with it.

```
ENCUT = 450
LREAL = Auto
NBANDS = 168
ISMEAR = 0
SIGMA = 0.03
METAGGA = R2SCAN
ICORELEVEL = 2
CLNT = 3
CLN = 3
CLL = 2
CLZ = 1
NELECT = 320.0

       N       E                     dE             d eps       ncg     rms          rms(c)
DAV:   5    -0.572007207392E+03    0.68221E-04   -0.55486E-04  2816   0.675E-02    0.112E-01
DAV:   6    -0.572007235015E+03   -0.27623E-04   -0.41445E-04  2560   0.528E-02
   1 F= -.57200724E+03 E0= -.57200724E+03  d E =-.190807E-21
the core state eigenenergies are
  41-  1s -35917.4332  2s  -5657.5153  2p  -5081.1520  3s  -1183.3841  3p   -996.7351
       3d   -723.1022  4s   -223.7414  4p   -163.4689  4d    -75.1693

       N       E                     dE             d eps       ncg     rms          rms(c)
DAV:  22    -0.583267362635E+03    0.86615E-04   -0.13509E-04  1696   0.355E-02    0.476E-01
DAV:  23    -0.583267318140E+03    0.44495E-04   -0.11596E-04  1800   0.340E-02
   1 F= -.58326732E+03 E0= -.58326732E+03  d E =-.895945E-30
```

VASP's list of core levels for the supercell without the hole has it at -723.1022 eV. So the hole adds (-583.267) − (-572.007) + (-723.102) + 0.636 = -733.726 eV to the level's depth.

| Site | Depth (eV) | Hole taken from | What it adds (eV) | Sum (eV) |
| --- | --- | --- | --- | --- |
| Cl1 | 192.715 | Cl2 | -279.695 | -86.980 |
| Cl2 | 192.708 | Cl2 | -279.695 | -86.987 |
| Cl3 | 192.706 | Cl3 | -279.668 | -86.961 |
| Ga1 | 1115.174 | Ga1 | -1471.454 | -356.280 |
| Cs1 | 721.342 | Cs1 | -733.726 | -12.384 |

### Cu, a competing phase

Within 0.02 Å its space group is Fm-3m, and its cell of 1 atom has these vectors in Å, which fix x, y and z: a₁ = (0.0000, 1.7804, 1.7804); a₂ = (1.7804, 0.0000, 1.7804); a₃ = (1.7804, 1.7804, 0.0000). Each atom's number in VASP's tables for this cell (a supercell has its own), its site and its fractional coordinates are:

```
  1 Cu1   0.00000 0.00000 0.00000
```

| Site | Atoms in the cell | Neighbours (within 1.2 times either atom's nearest, as they are or scaled by covalent radii, with no atom but hydrogen between; a cation among anions lists only those) |
| --- | --- | --- |
| Cu1 | 1 | 12 Cu at 2.52 Å |

The ground state in r²SCAN, on a 16×16×16 mesh, where the Fermi level is at 5.5968 eV. Its core levels, by atom, are:

```
       N       E                     dE             d eps       ncg     rms          rms(c)
DAV:   9    -0.108625077165E+02   -0.21655E-07   -0.11671E-08  2360   0.127E-03
   1 F= -.10862508E+02 E0= -.10861755E+02  d E =-.150612E-02

the core state eigenenergies are
   1-  1s  -8904.7186  2s  -1075.1673  2p   -930.8208  3s   -114.9570  3p    -71.5556
```

The ground state in LAK, on a 16×16×16 mesh, where the Fermi level is at 6.0669 eV. Its core levels, by atom, are:

```
       N       E                     dE             d eps       ncg     rms          rms(c)
DAV:  12     0.114096755905E+02   -0.12436E-06   -0.13374E-09  2192   0.582E-04
   1 F= 0.11409676E+02 E0= 0.11410452E+02  d E =-.155293E-02

the core state eigenenergies are
   1-  1s  -8915.4842  2s  -1079.9106  2p   -936.2799  3s   -117.1429  3p    -73.3713
```

A level's depth is the Fermi level less its own energy:

| Site | Shell | Depth in r²SCAN (eV) | Depth in LAK (eV) |
| --- | --- | --- | --- |
| Cu1 | 2p | 936.418 | 942.347 |

Its holes are made in a supercell of 27 atoms, in which a hole's images lie at least 7.6 Å away. It has no gap, so the electron stays in the cell, at the Fermi level.

A hole in Cu1's 2p shell, on a 5×5×5 mesh. The settings with the hole are below, and then the last cycles without it and with it.

```
ENCUT = 450
LREAL = Auto
NBANDS = 161
ISMEAR = 0
SIGMA = 0.1
METAGGA = R2SCAN
ICORELEVEL = 2
CLNT = 1
CLN = 2
CLL = 1
CLZ = 1
NELECT = 298.0

       N       E                     dE             d eps       ncg     rms          rms(c)
DAV:  11    -0.292222720376E+03    0.23418E-05   -0.28841E-04  6286   0.191E-01    0.461E-02
DAV:  12    -0.292222712070E+03    0.83057E-05   -0.53605E-05  3448   0.538E-02
   1 F= -.29222271E+03 E0= -.29220093E+03  d E =-.435569E-01
the core state eigenenergies are
   1-  1s  -8902.4910  2s  -1072.9390  2p   -928.5927  3s   -112.7232  3p    -69.3216

       N       E                     dE             d eps       ncg     rms          rms(c)
DAV:  16    -0.558544279796E+03    0.29978E-04   -0.88286E-06  3226   0.216E-02    0.413E-02
DAV:  17    -0.558544306570E+03   -0.26773E-04   -0.30541E-06  3219   0.135E-02
   1 F= -.55854431E+03 E0= -.55851766E+03  d E =-.532960E-01
```

VASP's list of core levels for the supercell without the hole has it at -928.5927 eV, and that run has its Fermi level at 7.9532 eV. So the hole adds (-558.518) − (-292.201) + (-928.593) − (7.953) = -1202.863 eV to the level's depth.

| Site | Depth (eV) | Hole taken from | What it adds (eV) | Sum (eV) |
| --- | --- | --- | --- | --- |
| Cu1 | 936.418 | Cu1 | -1202.863 | -266.445 |

### Ag, a competing phase

Within 0.02 Å its space group is Fm-3m, and its cell of 1 atom has these vectors in Å, which fix x, y and z: a₁ = (0.0000, 2.0382, 2.0382); a₂ = (2.0382, 0.0000, 2.0382); a₃ = (2.0382, 2.0382, 0.0000). Each atom's number in VASP's tables for this cell (a supercell has its own), its site and its fractional coordinates are:

```
  1 Ag1   0.50000 0.50000 0.50000
```

| Site | Atoms in the cell | Neighbours (within 1.2 times either atom's nearest, as they are or scaled by covalent radii, with no atom but hydrogen between; a cation among anions lists only those) |
| --- | --- | --- |
| Ag1 | 1 | 12 Ag at 2.88 Å |

The ground state in r²SCAN, on a 14×14×14 mesh, where the Fermi level is at 7.2591 eV. Its core levels, by atom, are:

```
       N       E                     dE             d eps       ncg     rms          rms(c)
DAV:   9    -0.192454027454E+02    0.10417E-07   -0.12926E-08  2050   0.247E-03
   1 F= -.19245403E+02 E0= -.19244593E+02  d E =-.161924E-02

the core state eigenenergies are
   1-  1s -25425.2666  2s  -3758.7712  2p  -3376.4386  3s   -691.4762  3p   -564.6449
       3d   -364.5905
```

The ground state in LAK, on a 14×14×14 mesh, where the Fermi level is at 7.8200 eV. Its core levels, by atom, are:

```
       N       E                     dE             d eps       ncg     rms          rms(c)
DAV:   9     0.293468194097E+02    0.10500E-07   -0.53004E-08  2050   0.450E-03
   1 F= 0.29346819E+02 E0= 0.29347677E+02  d E =-.171577E-02

the core state eigenenergies are
   1-  1s -25446.1868  2s  -3770.0643  2p  -3388.7871  3s   -695.7918  3p   -568.9740
       3d   -369.1701
```

A level's depth is the Fermi level less its own energy:

| Site | Shell | Depth in r²SCAN (eV) | Depth in LAK (eV) |
| --- | --- | --- | --- |
| Ag1 | 3d | 371.850 | 376.990 |

Its holes are made in a supercell of 27 atoms, in which a hole's images lie at least 8.6 Å away. It has no gap, so the electron stays in the cell, at the Fermi level.

A hole in Ag1's 3d shell, on a 5×5×5 mesh. The settings with the hole are below, and then the last cycles without it and with it.

```
ENCUT = 450
LREAL = Auto
NBANDS = 165
ISMEAR = 0
SIGMA = 0.1
NELECT = 306.0
METAGGA = R2SCAN
ICORELEVEL = 2
CLNT = 1
CLN = 3
CLL = 2
CLZ = 1

       N       E                     dE             d eps       ncg     rms          rms(c)
DAV:   5    -0.574399924427E+03   -0.13233E-03   -0.10876E-03  7638   0.151E-01    0.162E-02
DAV:   6    -0.574399933184E+03   -0.87566E-05   -0.26106E-05  3689   0.309E-02
   1 F= -.57439993E+03 E0= -.57437677E+03  d E =-.463259E-01
the core state eigenenergies are
   1-  1s -25423.9433  2s  -3757.4801  2p  -3375.1428  3s   -690.2412  3p   -563.4098
       3d   -363.3511

       N       E                     dE             d eps       ncg     rms          rms(c)
DAV:  10    -0.997259953323E+03   -0.60398E-04   -0.10584E-04  4216   0.475E-02    0.255E-02
DAV:  11    -0.997259958418E+03   -0.50955E-05   -0.34777E-05  3906   0.451E-02
   1 F= -.99725996E+03 E0= -.99722874E+03  d E =-.624422E-01
```

VASP's list of core levels for the supercell without the hole has it at -363.3511 eV, and that run has its Fermi level at 8.5966 eV. So the hole adds (-997.229) − (-574.377) + (-363.351) − (8.597) = -794.800 eV to the level's depth.

| Site | Depth (eV) | Hole taken from | What it adds (eV) | Sum (eV) |
| --- | --- | --- | --- | --- |
| Ag1 | 371.850 | Ag1 | -794.800 | -422.950 |

### Shifts

The mean of Na's sums in NaCl, weighted by atoms, is -183.236 eV. So Na1's line lies at -180.904 − (-183.236) = +2.33 eV from it. The column without the hole is the same difference of the depths alone, and the error bar is how much that changes in LAK.

| Element | Reference | Mean of its sums (eV) |
| --- | --- | --- |
| Li | Cs2LiCl3 | 6.827 |
| Na | NaCl | -183.236 |
| Cl | NaCl | -87.165 |
| Cu | Cu | -266.445 |
| Ga | CsGaCl4 | -356.280 |
| Ag | Ag | -422.950 |
| Cs | CsCl | -11.964 |

| Line | Phase | Site | Atoms | Reference | Shift (eV) | That shell's level, without the hole (eV) | Own hole |
| --- | --- | --- | --- | --- | --- | --- | --- |
| Li 1s | F2-1 | Li1 | 1 | Cs2LiCl3 | +1.91 ± 0.21 | +1.95 | yes |
| Na 1s | F2-1 | Na1 | 1 | NaCl | +2.33 ± 0.17 | +2.45 | yes |
| Na 1s | F2-1 | Na2 | 1 | NaCl | +2.15 ± 0.19 | +2.22 | yes |
| Na 1s | F2-1 | Na3 | 1 | NaCl | +2.58 ± 0.19 | +2.68 | yes |
| Na 1s | F2-1 | Na4 | 1 | NaCl | +2.12 ± 0.19 | +2.23 | no |
| Na 1s | F2-1 | Na5 | 1 | NaCl | +2.49 ± 0.16 | +2.49 | yes |
| Na 1s | F2-1 | Na6 | 1 | NaCl | +2.49 ± 0.20 | +2.60 | no |
| Na 1s | F2-1 | Na7 | 1 | NaCl | +2.32 ± 0.17 | +2.39 | yes |
| Na 1s | F2-1 | Na8 | 1 | NaCl | +2.23 ± 0.17 | +2.22 | yes |
| Cl 2p | F2-1 | Cl1 | 1 | NaCl | +1.74 ± 0.20 | +1.94 | no |
| Cl 2p | F2-1 | Cl2 | 1 | NaCl | +1.67 ± 0.14 | +2.19 | no |
| Cl 2p | F2-1 | Cl3 | 1 | NaCl | +2.02 ± 0.22 | +2.15 | no |
| Cl 2p | F2-1 | Cl4 | 1 | NaCl | +2.06 ± 0.16 | +2.48 | yes |
| Cl 2p | F2-1 | Cl5 | 1 | NaCl | +1.73 ± 0.19 | +1.93 | no |
| Cl 2p | F2-1 | Cl6 | 1 | NaCl | +1.85 ± 0.20 | +1.99 | no |
| Cl 2p | F2-1 | Cl7 | 1 | NaCl | +2.30 ± 0.18 | +2.87 | no |
| Cl 2p | F2-1 | Cl8 | 1 | NaCl | +2.06 ± 0.18 | +2.42 | yes |
| Cl 2p | F2-1 | Cl9 | 1 | NaCl | +1.47 ± 0.19 | +1.67 | yes |
| Cl 2p | F2-1 | Cl10 | 1 | NaCl | +2.35 ± 0.19 | +2.91 | no |
| Cl 2p | F2-1 | Cl11 | 1 | NaCl | +1.71 ± 0.15 | +2.22 | yes |
| Cl 2p | F2-1 | Cl12 | 1 | NaCl | +1.69 ± 0.21 | +1.89 | no |
| Cl 2p | F2-1 | Cl13 | 1 | NaCl | +2.10 ± 0.12 | +2.77 | yes |
| Cl 2p | F2-1 | Cl14 | 1 | NaCl | +1.72 ± 0.19 | +1.92 | no |
| Cl 2p | F2-1 | Cl15 | 1 | NaCl | +1.99 ± 0.21 | +2.13 | no |
| Cl 2p | F2-1 | Cl16 | 1 | NaCl | +2.46 ± 0.18 | +3.02 | yes |
| Cl 2p | F2-1 | Cl17 | 1 | NaCl | +1.58 ± 0.20 | +1.78 | yes |
| Cl 2p | F2-1 | Cl18 | 1 | NaCl | +1.68 ± 0.22 | +1.88 | no |
| Cl 2p | F2-1 | Cl19 | 1 | NaCl | +1.77 ± 0.21 | +1.97 | no |
| Cl 2p | F2-1 | Cl20 | 1 | NaCl | +2.00 ± 0.21 | +2.14 | yes |
| Cl 2p | CsCl | Cl1 | 1 | NaCl | -0.56 ± 0.01 | -0.15 | yes |
| Cl 2p | Cs2LiCl3 | Cl1 | 2 | NaCl | -0.12 ± <0.01 | +0.02 | yes |
| Cl 2p | Cs2LiCl3 | Cl2 | 4 | NaCl | -0.31 ± 0.01 | -0.12 | no |
| Cl 2p | Cs2LiCl3 | Cl3 | 4 | NaCl | -0.35 ± 0.01 | -0.16 | yes |
| Cl 2p | Cs2LiCl3 | Cl4 | 2 | NaCl | -0.15 ± <0.01 | -0.01 | no |
| Cl 2p | CsGaCl4 | Cl1 | 8 | NaCl | +0.19 ± 0.02 | +0.51 | no |
| Cl 2p | CsGaCl4 | Cl2 | 4 | NaCl | +0.18 ± <0.01 | +0.51 | yes |
| Cl 2p | CsGaCl4 | Cl3 | 4 | NaCl | +0.20 ± 0.02 | +0.51 | yes |
| Cu 2p | F2-1 | Cu1 | 1 | Cu | -0.48 ± 0.01 | -2.78 | yes |
| Ga 2p | F2-1 | Ga1 | 1 | CsGaCl4 | +1.71 ± 0.26 | +1.93 | yes |
| Ag 3d | F2-1 | Ag1 | 1 | Ag | -0.02 ± 0.08 | -1.49 | yes |
| Cs 3d | F2-1 | Cs1 | 1 | CsCl | +1.77 ± 0.17 | +1.67 | no |
| Cs 3d | F2-1 | Cs2 | 1 | CsCl | +1.81 ± 0.17 | +1.70 | yes |
| Cs 3d | F2-1 | Cs3 | 1 | CsCl | +1.80 ± 0.17 | +1.72 | yes |
| Cs 3d | F2-1 | Cs4 | 1 | CsCl | +1.77 ± 0.18 | +1.70 | yes |
| Cs 3d | F2-1 | Cs5 | 1 | CsCl | +1.92 ± 0.18 | +1.80 | yes |
| Cs 3d | F2-1 | Cs6 | 1 | CsCl | +1.64 ± 0.18 | +1.57 | yes |
| Cs 3d | F2-1 | Cs7 | 1 | CsCl | +1.85 ± 0.17 | +1.75 | yes |
| Cs 3d | F2-1 | Cs8 | 1 | CsCl | +2.04 ± 0.18 | +1.92 | yes |
| Cs 3d | Cs2LiCl3 | Cs1 | 4 | CsCl | +0.01 ± 0.02 | -0.19 | yes |
| Cs 3d | Cs2LiCl3 | Cs2 | 4 | CsCl | -0.18 ± 0.03 | -0.37 | yes |
| Cs 3d | CsGaCl4 | Cs1 | 4 | CsCl | -0.42 ± 0.03 | -0.66 | yes |

The spacing of two elements' lines needs no valence top, and no correction for images while both holes stay compact, so its change from a competing phase is the surer mark. Its error bar is how much the same change, taken from the depths alone, differs in LAK.

| Lines | Phase | Competing phase | Difference of the mean sums (eV) | The same in the competing phase (eV) | Change (eV) |
| --- | --- | --- | --- | --- | --- |
| Cl 2p − Li 1s | F2-1 | Cs2LiCl3 | -94.008 | -94.256 | +0.25 ± 0.03 |
| Cs 3d − Li 1s | F2-1 | Cs2LiCl3 | -18.879 | -18.878 | +0.00 ± 0.01 |
| Cl 2p − Na 1s | F2-1 | NaCl | 95.629 | 96.070 | -0.44 ± 0.01 |
| Ga 2p − Cl 2p | F2-1 | CsGaCl4 | -269.302 | -269.303 | +0.00 ± 0.06 |
| Cs 3d − Cl 2p | F2-1 | CsCl | 75.129 | 75.758 | -0.63 ± 0.03 |
| Cs 3d − Cl 2p | F2-1 | Cs2LiCl3 | 75.129 | 75.378 | -0.25 ± 0.02 |
| Cs 3d − Cl 2p | F2-1 | CsGaCl4 | 75.129 | 74.593 | +0.54 ± 0.01 |
| Cs 3d − Ga 2p | F2-1 | CsGaCl4 | 344.432 | 343.896 | +0.54 ± 0.05 |

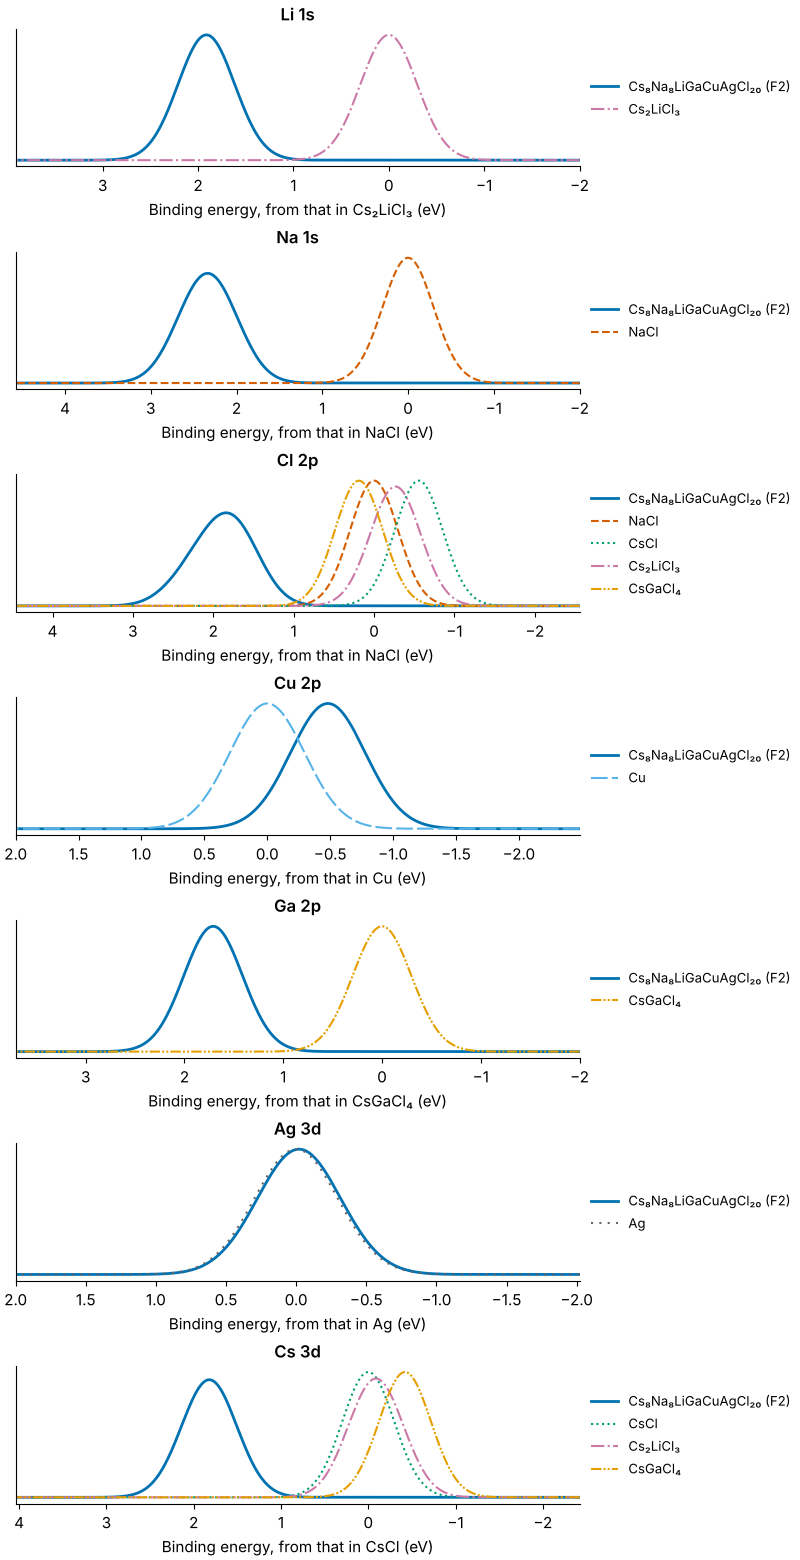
The core-level photoemission lines of Cs8Na8LiGaCuAgCl20 (F2) and of its competing phases, with a core hole, in r²SCAN. Each crystal's energies are counted from its own valence top, or Fermi level if it has no gap, so unless both are metals, an offset between two crystals' lines includes the difference between those zeros. Each panel's zero is the mean line of the phase that its axis names. Lines are drawn 0.7 eV wide, without spin–orbit partners or satellites.

### Wall times

Each is the whole time from the start to the converged result. Like runs can differ several times over from one machine to another.

```
VASP, r²SCAN, core levels, Cs8Na8LiGaCuAgCl20 (F2-1), 40 atoms, 500 eV, 3×3×2 k-points: 11.7 min on 16 virtual CPU cores (AMD EPYC)
VASP, LAK, core levels, Cs8Na8LiGaCuAgCl20 (F2-1), 40 atoms, 500 eV, 3×3×2 k-points: 18.1 min on 16 virtual CPU cores (AMD EPYC)
VASP, r²SCAN, permittivity, Cs8Na8LiGaCuAgCl20 (F2-1), 40 atoms, 450 eV, 3×2×2 k-points: 28.7 min on 16 virtual CPU cores (AMD EPYC)
VASP, r²SCAN, ground state, a hole in Li1's 1s and its K edge, Cs8Na8LiGaCuAgCl20 (F2-1), 80 atoms, 450 eV, 2×2×2 k-points, then 1560 bands on 2×2×2: 89.2 min on 60 virtual CPU cores (Intel(R) Xeon(R) Processor)
VASP, r²SCAN, ground state, a hole in Na1's 1s and its K edge, Cs8Na8LiGaCuAgCl20 (F2-1), 80 atoms, 450 eV, 2×2×2 k-points, then 1560 bands on 2×2×2: 35.7 min on 60 virtual CPU cores (Intel(R) Xeon(R) Processor)
VASP, r²SCAN, ground state, a hole in Na2's 1s and its K edge, Cs8Na8LiGaCuAgCl20 (F2-1), 80 atoms, 450 eV, 2×2×2 k-points, then 1560 bands on 2×2×2: 24.9 min on 60 virtual CPU cores (Intel(R) Xeon(R) Processor)
VASP, r²SCAN, ground state, a hole in Na3's 1s and its K edge, Cs8Na8LiGaCuAgCl20 (F2-1), 80 atoms, 450 eV, 2×2×2 k-points, then 1560 bands on 2×2×2: 45.5 min on 60 virtual CPU cores (AMD EPYC)
VASP, r²SCAN, ground state, a hole in Na5's 1s and its K edge, Cs8Na8LiGaCuAgCl20 (F2-1), 80 atoms, 450 eV, 2×2×2 k-points, then 1560 bands on 2×2×2: 28.1 min on 60 virtual CPU cores (Intel(R) Xeon(R) Processor)
VASP, r²SCAN, ground state, a hole in Na7's 1s and its K edge, Cs8Na8LiGaCuAgCl20 (F2-1), 80 atoms, 450 eV, 2×2×2 k-points, then 1560 bands on 2×2×2: 51.2 min on 60 virtual CPU cores (Intel(R) Xeon(R) Processor)
VASP, r²SCAN, ground state, a hole in Na8's 1s and its K edge, Cs8Na8LiGaCuAgCl20 (F2-1), 80 atoms, 450 eV, 2×2×2 k-points, then 1560 bands on 2×2×2: 41.8 min on 60 virtual CPU cores (Intel(R) Xeon(R) Processor)
VASP, r²SCAN, ground state and a hole in Cl4's 2p, Cs8Na8LiGaCuAgCl20 (F2-1), 80 atoms, 450 eV, 2×2×2 k-points: 34.6 min on 16 virtual CPU cores (AMD EPYC)
VASP, r²SCAN, ground state and a hole in Cl8's 2p, Cs8Na8LiGaCuAgCl20 (F2-1), 80 atoms, 450 eV, 2×2×2 k-points: 33.6 min on 16 virtual CPU cores (Intel(R) Xeon(R) Processor)
VASP, r²SCAN, ground state and a hole in Cl9's 2p, Cs8Na8LiGaCuAgCl20 (F2-1), 80 atoms, 450 eV, 2×2×2 k-points: 29.7 min on 16 virtual CPU cores (AMD EPYC)
VASP, r²SCAN, ground state and a hole in Cl11's 2p, Cs8Na8LiGaCuAgCl20 (F2-1), 80 atoms, 450 eV, 2×2×2 k-points: 35.6 min on 16 virtual CPU cores (AMD EPYC)
VASP, r²SCAN, ground state and a hole in Cl13's 2p, Cs8Na8LiGaCuAgCl20 (F2-1), 80 atoms, 450 eV, 2×2×2 k-points: 47.2 min on 16 virtual CPU cores (AMD EPYC)
VASP, r²SCAN, ground state and a hole in Cl16's 2p, Cs8Na8LiGaCuAgCl20 (F2-1), 80 atoms, 450 eV, 2×2×2 k-points: 21.3 min on 16 virtual CPU cores (Intel(R) Xeon(R) Processor)
VASP, r²SCAN, ground state and a hole in Cl17's 2p, Cs8Na8LiGaCuAgCl20 (F2-1), 80 atoms, 450 eV, 2×2×2 k-points: 43.5 min on 16 virtual CPU cores (Intel(R) Xeon(R) Processor @ 2.80GHz)
VASP, r²SCAN, ground state and a hole in Cl20's 2p, Cs8Na8LiGaCuAgCl20 (F2-1), 80 atoms, 450 eV, 2×2×2 k-points: 28.1 min on 16 virtual CPU cores (AMD EPYC)
VASP, r²SCAN, ground state and a hole in Cu1's 2p, Cs8Na8LiGaCuAgCl20 (F2-1), 80 atoms, 450 eV, 2×2×2 k-points: 42.5 min on 16 virtual CPU cores (AMD EPYC)
VASP, r²SCAN, ground state and a hole in Ga1's 2p, Cs8Na8LiGaCuAgCl20 (F2-1), 80 atoms, 450 eV, 2×2×2 k-points: 37.8 min on 16 virtual CPU cores (AMD EPYC)
VASP, r²SCAN, ground state and a hole in Ag1's 3d, Cs8Na8LiGaCuAgCl20 (F2-1), 80 atoms, 450 eV, 2×2×2 k-points: 51.5 min on 16 virtual CPU cores (Intel(R) Xeon(R) Processor)
VASP, r²SCAN, ground state and a hole in Cs2's 3d, Cs8Na8LiGaCuAgCl20 (F2-1), 80 atoms, 450 eV, 2×2×2 k-points: 42.8 min on 16 virtual CPU cores (AMD EPYC)
VASP, r²SCAN, ground state and a hole in Cs3's 3d, Cs8Na8LiGaCuAgCl20 (F2-1), 80 atoms, 450 eV, 2×2×2 k-points: 46.8 min on 16 virtual CPU cores (AMD EPYC)
VASP, r²SCAN, ground state and a hole in Cs4's 3d, Cs8Na8LiGaCuAgCl20 (F2-1), 80 atoms, 450 eV, 2×2×2 k-points: 38.3 min on 16 virtual CPU cores (AMD EPYC)
VASP, r²SCAN, ground state and a hole in Cs5's 3d, Cs8Na8LiGaCuAgCl20 (F2-1), 80 atoms, 450 eV, 2×2×2 k-points: 42.0 min on 16 virtual CPU cores (Intel(R) Xeon(R) Processor)
VASP, r²SCAN, ground state and a hole in Cs6's 3d, Cs8Na8LiGaCuAgCl20 (F2-1), 80 atoms, 450 eV, 2×2×2 k-points: 36.3 min on 16 virtual CPU cores (AMD EPYC)
VASP, r²SCAN, ground state and a hole in Cs7's 3d, Cs8Na8LiGaCuAgCl20 (F2-1), 80 atoms, 450 eV, 2×2×2 k-points: 31.9 min on 16 virtual CPU cores (Intel(R) Xeon(R) Processor)
VASP, r²SCAN, ground state and a hole in Cs8's 3d, Cs8Na8LiGaCuAgCl20 (F2-1), 80 atoms, 450 eV, 2×2×2 k-points: 48.0 min on 16 virtual CPU cores (AMD EPYC)
VASP, r²SCAN, core levels, NaCl, 2 atoms, 500 eV, 7×7×7 k-points: 0.35 min on 16 virtual CPU cores (AMD EPYC)
VASP, LAK, core levels, NaCl, 2 atoms, 500 eV, 7×7×7 k-points: 0.40 min on 16 virtual CPU cores (Intel(R) Xeon(R) Processor)
VASP, r²SCAN, permittivity, NaCl, 2 atoms, 450 eV, 7×7×7 k-points: 0.22 min on 16 virtual CPU cores (Intel(R) Xeon(R) Processor)
VASP, r²SCAN, ground state, a hole in Na1's 1s and its K edge, NaCl, 26 atoms, 450 eV, 3×3×3 k-points, then 384 bands on 4×4×4: 5.2 min on 16 virtual CPU cores (Intel(R) Xeon(R) Processor)
VASP, r²SCAN, ground state and a hole in Cl1's 2p, NaCl, 26 atoms, 450 eV, 3×3×3 k-points: 1.9 min on 16 virtual CPU cores (AMD EPYC)
VASP, r²SCAN, core levels, CsCl, 2 atoms, 500 eV, 6×6×6 k-points: 0.23 min on 16 virtual CPU cores (AMD EPYC)
VASP, LAK, core levels, CsCl, 2 atoms, 500 eV, 6×6×6 k-points: 0.25 min on 16 virtual CPU cores (AMD EPYC)
VASP, r²SCAN, permittivity, CsCl, 2 atoms, 450 eV, 5×5×5 k-points: 0.20 min on 16 virtual CPU cores (Intel(R) Xeon(R) Processor)
VASP, r²SCAN, ground state and a hole in Cl1's 2p, CsCl, 32 atoms, 450 eV, 2×2×2 k-points: 2.2 min on 16 virtual CPU cores (AMD EPYC)
VASP, r²SCAN, ground state and a hole in Cs1's 3d, CsCl, 32 atoms, 450 eV, 2×2×2 k-points: 12.5 min on 16 virtual CPU cores (Intel(R) Xeon(R) Processor @ 2.80GHz)
VASP, r²SCAN, core levels, Cs2LiCl3, 24 atoms, 500 eV, 4×4×2 k-points: 5.1 min on 16 virtual CPU cores (AMD EPYC)
VASP, LAK, core levels, Cs2LiCl3, 24 atoms, 500 eV, 4×4×2 k-points: 18.1 min on 16 virtual CPU cores (Intel(R) Xeon(R) Processor)
VASP, r²SCAN, permittivity, Cs2LiCl3, 24 atoms, 450 eV, 4×3×2 k-points: 11.9 min on 16 virtual CPU cores (Intel(R) Xeon(R) Processor)
VASP, r²SCAN, ground state, a hole in Li1's 1s and its K edge, Cs2LiCl3, 72 atoms, 450 eV, 2×2×1 k-points, then 1560 bands on 3×3×2: 38.1 min on 60 virtual CPU cores (Intel(R) Xeon(R) Processor)
VASP, r²SCAN, ground state and a hole in Cl1's 2p, Cs2LiCl3, 72 atoms, 450 eV, 2×2×1 k-points: 11.2 min on 16 virtual CPU cores (AMD EPYC)
VASP, r²SCAN, ground state and a hole in Cl3's 2p, Cs2LiCl3, 72 atoms, 450 eV, 2×2×1 k-points: 19.0 min on 16 virtual CPU cores (AMD EPYC)
VASP, r²SCAN, ground state and a hole in Cs1's 3d, Cs2LiCl3, 72 atoms, 450 eV, 2×2×1 k-points: 24.7 min on 16 virtual CPU cores (AMD EPYC)
VASP, r²SCAN, ground state and a hole in Cs2's 3d, Cs2LiCl3, 72 atoms, 450 eV, 2×2×1 k-points: 28.9 min on 16 virtual CPU cores (AMD EPYC)
VASP, r²SCAN, core levels, CsGaCl4, 24 atoms, 500 eV, 4×3×2 k-points: 4.5 min on 16 virtual CPU cores (Intel(R) Xeon(R) Processor)
VASP, LAK, core levels, CsGaCl4, 24 atoms, 500 eV, 4×3×2 k-points: 5.5 min on 16 virtual CPU cores (AMD EPYC)
VASP, r²SCAN, permittivity, CsGaCl4, 24 atoms, 450 eV, 3×3×2 k-points: 5.3 min on 16 virtual CPU cores (AMD EPYC)
VASP, r²SCAN, ground state and a hole in Cl2's 2p, CsGaCl4, 48 atoms, 450 eV, 2×2×2 k-points: 6.2 min on 16 virtual CPU cores (AMD EPYC)
VASP, r²SCAN, ground state and a hole in Cl3's 2p, CsGaCl4, 48 atoms, 450 eV, 2×2×2 k-points: 7.6 min on 16 virtual CPU cores (Intel(R) Xeon(R) Processor)
VASP, r²SCAN, ground state and a hole in Ga1's 2p, CsGaCl4, 48 atoms, 450 eV, 2×2×2 k-points: 10.3 min on 16 virtual CPU cores (Intel(R) Xeon(R) Processor)
VASP, r²SCAN, ground state and a hole in Cs1's 3d, CsGaCl4, 48 atoms, 450 eV, 2×2×2 k-points: 13.1 min on 16 virtual CPU cores (AMD EPYC)
VASP, r²SCAN, core levels, Cu, 1 atoms, 500 eV, 16×16×16 k-points: 0.35 min on 16 virtual CPU cores (Intel(R) Xeon(R) Processor)
VASP, LAK, core levels, Cu, 1 atoms, 500 eV, 16×16×16 k-points: 0.25 min on 16 virtual CPU cores (AMD EPYC)
VASP, r²SCAN, ground state and a hole in Cu1's 2p, Cu, 27 atoms, 450 eV, 5×5×5 k-points: 6.2 min on 16 virtual CPU cores (AMD EPYC)
VASP, r²SCAN, core levels, Ag, 1 atoms, 500 eV, 14×14×14 k-points: 0.27 min on 16 virtual CPU cores (AMD EPYC)
VASP, LAK, core levels, Ag, 1 atoms, 500 eV, 14×14×14 k-points: 0.28 min on 16 virtual CPU cores (AMD EPYC)
VASP, r²SCAN, ground state and a hole in Ag1's 3d, Ag, 27 atoms, 450 eV, 5×5×5 k-points: 6.8 min on 16 virtual CPU cores (AMD EPYC)
```

## Valence photoemission of Cs8Na8LiGaCuAgCl20, polymorph F2

An X-ray ejects a valence electron from close to a nucleus, where its orbital is much as in the free atom. So the spectrum is the density of filled states, with each element's s, p, d and f parts weighted by that atomic shell's cross-section: I(E) = Σ (σ/s) × D(E), with s the share that is explained below. The weights fall at different rates as the photons harden, so two photon energies tell the orbitals apart.

The states are from r²SCAN, at a cutoff of 500 eV, on the structure that r²SCAN+rVV10 relaxed, and are repeated in LAK, a meta-GGA of another design, for an error bar. Their energies are Kohn–Sham levels, which put localised bands at too small a binding energy. Spin–orbit splitting, satellites, lifetimes and the angle of emission are left out. Spectra are broadened to 0.6 eV at half height.

A cross-section is for a whole electron, while D(E) counts only the part of each state that lies inside the atoms' spheres. So each cross-section is divided by the share of the free atom's orbital that lies inside the same sphere. That is rough where the share is small, as for a cation's empty outer shells.

Nothing bound by more than 34 eV is shown.

Ordering of polymorph F2: F2-1, P1, 40 atoms, standing for orderings with 95% of the polymorph's weight at 300 K. Taken as metals: Cu, Ag.

For reference, NaCl, CsCl, Cs2LiCl3, CsGaCl4, Cu and Ag are relaxed in the same way and put through the same calculation. They made up the lowest mixture of competing phases at 0 K in the learned potential of the structure search. DFT may favour another mixture, so a sample that split could hold other phases, with other spectra.

The cross-sections are calculated for free atoms in their ground configurations, in the Hartree–Fock–Slater model, without relativity. For each electron of a shell l they are σ = (4π²αω/3)[l R(l − 1)² + (l + 1) R(l + 1)²]/(2l + 1), with R the radial dipole integral to the continuum. Each orbital is given the cross-section of the element's outermost shell of that kind. Where the filled s or p shell beneath is in the valence too, states within 6 eV of that deep band's peak are given the deep shell's cross-section instead. A d or f part with no such shell in the valence is mostly the neighbours' tails, and gets no weight.

| Shell | Level in the free atom (eV) | Barns per electron at 1.5 keV | Barns per electron at 6 keV | Radius set for the sphere (Å) | Share inside it |
| --- | --- | --- | --- | --- | --- |
| Li 2s | -5.5 | 10.7 | 0.123 | 1.28 | 0.203 |
| Li 2p | -3.5 | 0.0302 | 0.0000921 | 1.28 | 0.132 |
| Na 3s | -5.1 | 85.5 | 2.13 | 1.45 | 0.228 |
| Na 3p | -3.0 | 5.25 | 0.0344 | 1.45 | 0.0663 |
| Na 2p | -36.3 | 423 | 2.74 | 1.45 | 0.999 |
| Cl 3s | -24.7 | 1230 | 44.4 | 1.1 | 0.851 |
| Cl 3p | -12.3 | 378 | 3.89 | 1.1 | 0.719 |
| Cu 4s | -6.9 | 288 | 15.4 | 1.32 | 0.382 |
| Cu 4p | -3.4 | 62.2 | 1.28 | 1.32 | 0.0978 |
| Cu 3d | -10.2 | 784 | 3.57 | 1.32 | 0.975 |
| Ga 4s | -11.4 | 585 | 32.7 | 1.22 | 0.576 |
| Ga 4p | -4.9 | 236 | 5.33 | 1.22 | 0.267 |
| Ga 3d | -27.8 | 1440 | 7.24 | 1.22 | 0.994 |
| Ag 5s | -6.4 | 271 | 18.3 | 1.45 | 0.375 |
| Ag 5p | -3.3 | 85 | 3.48 | 1.45 | 0.101 |
| Ag 4d | -12.7 | 2100 | 24.3 | 1.45 | 0.969 |
| Cs 6s | -3.6 | 82.7 | 5.76 | 1.45 | 0.0378 |
| Cs 5s | -28.9 | 1290 | 89.7 | 1.45 | 0.938 |
| Cs 6p | -2.4 | 39.5 | 1.93 | 1.45 | 0.0165 |
| Cs 5p | -17.1 | 1140 | 55.5 | 1.45 | 0.856 |
| Cs 5d | -2.4 | 231 | 3.8 | 1.45 | 0.261 |

### Cs8Na8LiGaCuAgCl20, polymorph F2, ordering F2-1

In r²SCAN, on a 3×3×3 mesh, the highest filled level is at 1.6631 eV. The settings and the last cycles are below, and then, as a sample of VASP's projections, those of the highest filled band at the first k-point. The atoms are 1 Li, 8 Na, 20 Cl, 1 Cu, 1 Ga, 1 Ag, 8 Cs, in that order.

```
ENCUT = 500
ISMEAR = 0
SIGMA = 0.03
METAGGA = R2SCAN
LORBIT = 1
RWIGS = 1.28 1.45 1.1 1.32 1.22 1.45 1.45

       N       E                     dE             d eps       ncg     rms          rms(c)
DAV:  12    -0.485475473260E+03   -0.53540E-04   -0.24539E-05  4592   0.516E-02    0.749E-02
DAV:  13    -0.485475458308E+03    0.14951E-04   -0.79696E-06  4560   0.151E-02
   1 F= -.48547546E+03 E0= -.48547546E+03  d E =-.130121E-21

band   157 # energy    1.66192335 # occ.  2.00000000
ion      s     py     pz     px    dxy    dyz    dz2    dxz  x2-y2  fy3x2   fxyz   fyz2    fz3   fxz2   fzx2    fx3    tot
    1  0.000  0.000  0.000  0.000  0.000  0.000  0.000  0.000  0.000  0.000  0.000  0.000  0.000  0.000  0.000  0.000  0.000
    2  0.001  0.001  0.000  0.000  0.000  0.000  0.000  0.000  0.000  0.000  0.000  0.000  0.000  0.000  0.000  0.000  0.003
    3  0.000  0.000  0.000  0.000  0.000  0.000  0.000  0.000  0.000  0.000  0.000  0.000  0.000  0.000  0.000  0.000  0.000
    4  0.000  0.000  0.000  0.000  0.000  0.000  0.000  0.000  0.000  0.000  0.000  0.000  0.000  0.000  0.000  0.000  0.000
    5  0.000  0.000  0.000  0.000  0.000  0.000  0.000  0.000  0.000  0.000  0.000  0.000  0.000  0.000  0.000  0.000  0.000
    6  0.000  0.000  0.000  0.000  0.000  0.000  0.000  0.000  0.000  0.000  0.000  0.000  0.000  0.000  0.000  0.000  0.000
    7  0.000  0.000  0.000  0.000  0.000  0.000  0.000  0.000  0.000  0.000  0.000  0.000  0.000  0.000  0.000  0.000  0.000
    8  0.000  0.000  0.000  0.000  0.000  0.000  0.000  0.000  0.000  0.000  0.000  0.000  0.000  0.000  0.000  0.000  0.001
    9  0.000  0.000  0.000  0.000  0.000  0.000  0.000  0.000  0.000  0.000  0.000  0.000  0.000  0.000  0.000  0.000  0.000
   10  0.000  0.000  0.000  0.000  0.000  0.000  0.000  0.000  0.000  0.000  0.000  0.000  0.000  0.000  0.000  0.000  0.001
   11  0.000  0.000  0.001  0.000  0.000  0.000  0.000  0.000  0.000  0.000  0.000  0.000  0.000  0.000  0.000  0.000  0.002
   12  0.000  0.000  0.000  0.000  0.000  0.000  0.000  0.000  0.000  0.000  0.000  0.000  0.000  0.000  0.000  0.000  0.001
   13  0.002  0.016  0.024  0.001  0.000  0.001  0.000  0.000  0.000  0.000  0.000  0.000  0.000  0.000  0.000  0.000  0.044
   14  0.000  0.000  0.000  0.001  0.000  0.000  0.000  0.000  0.000  0.000  0.000  0.000  0.000  0.000  0.000  0.000  0.001
   15  0.000  0.000  0.000  0.000  0.000  0.000  0.000  0.000  0.000  0.000  0.000  0.000  0.000  0.000  0.000  0.000  0.000
   16  0.000  0.000  0.000  0.000  0.000  0.000  0.000  0.000  0.000  0.000  0.000  0.000  0.000  0.000  0.000  0.000  0.000
   17  0.000  0.021  0.015  0.000  0.000  0.000  0.001  0.000  0.001  0.000  0.000  0.000  0.000  0.000  0.000  0.000  0.039
   18  0.000  0.000  0.000  0.000  0.000  0.000  0.000  0.000  0.000  0.000  0.000  0.000  0.000  0.000  0.000  0.000  0.001
   19  0.000  0.000  0.000  0.000  0.000  0.000  0.000  0.000  0.000  0.000  0.000  0.000  0.000  0.000  0.000  0.000  0.000
   20  0.000  0.001  0.000  0.000  0.000  0.000  0.000  0.000  0.000  0.000  0.000  0.000  0.000  0.000  0.000  0.000  0.001
   21  0.000  0.000  0.000  0.000  0.000  0.000  0.000  0.000  0.000  0.000  0.000  0.000  0.000  0.000  0.000  0.000  0.000
   22  0.000  0.006  0.029  0.000  0.000  0.000  0.002  0.000  0.000  0.000  0.000  0.000  0.000  0.000  0.000  0.000  0.037
   23  0.000  0.000  0.000  0.000  0.000  0.000  0.000  0.000  0.000  0.000  0.000  0.000  0.000  0.000  0.000  0.000  0.001
   24  0.000  0.000  0.000  0.000  0.000  0.000  0.000  0.000  0.000  0.000  0.000  0.000  0.000  0.000  0.000  0.000  0.000
   25  0.000  0.000  0.000  0.000  0.000  0.000  0.000  0.000  0.000  0.000  0.000  0.000  0.000  0.000  0.000  0.000  0.000
   26  0.000  0.000  0.000  0.000  0.000  0.000  0.000  0.000  0.000  0.000  0.000  0.000  0.000  0.000  0.000  0.000  0.000
   27  0.000  0.000  0.000  0.000  0.000  0.000  0.000  0.000  0.000  0.000  0.000  0.000  0.000  0.000  0.000  0.000  0.000
   28  0.000  0.000  0.000  0.000  0.000  0.000  0.000  0.000  0.000  0.000  0.000  0.000  0.000  0.000  0.000  0.000  0.000
   29  0.000  0.000  0.000  0.000  0.000  0.000  0.000  0.000  0.000  0.000  0.000  0.000  0.000  0.000  0.000  0.000  0.000
   30  0.004  0.003  0.005  0.000  0.029  0.590  0.000  0.090  0.019  0.000  0.000  0.000  0.000  0.000  0.000  0.000  0.741
   31  0.000  0.000  0.000  0.000  0.000  0.000  0.000  0.000  0.000  0.000  0.000  0.000  0.000  0.000  0.000  0.000  0.000
   32  0.001  0.000  0.000  0.000  0.001  0.002  0.000  0.003  0.000  0.000  0.000  0.000  0.000  0.000  0.000  0.000  0.008
   33  0.000  0.000  0.000  0.000  0.000  0.000  0.000  0.000  0.000  0.000  0.000  0.000  0.000  0.000  0.000  0.000  0.000
   34  0.000  0.000  0.000  0.000  0.000  0.000  0.000  0.000  0.000  0.000  0.000  0.000  0.000  0.000  0.000  0.000  0.000
   35  0.000  0.000  0.000  0.000  0.000  0.000  0.000  0.000  0.000  0.000  0.000  0.000  0.000  0.000  0.000  0.000  0.000
   36  0.000  0.000  0.000  0.000  0.000  0.000  0.000  0.000  0.000  0.000  0.000  0.000  0.000  0.000  0.000  0.000  0.000
   37  0.000  0.000  0.000  0.000  0.000  0.000  0.000  0.000  0.000  0.000  0.000  0.000  0.000  0.000  0.000  0.000  0.000
   38  0.000  0.000  0.000  0.000  0.000  0.000  0.000  0.000  0.000  0.000  0.000  0.000  0.000  0.000  0.000  0.000  0.001
   39  0.000  0.000  0.000  0.000  0.000  0.000  0.000  0.000  0.000  0.000  0.000  0.000  0.000  0.000  0.000  0.000  0.000
   40  0.000  0.000  0.000  0.000  0.000  0.000  0.000  0.000  0.000  0.000  0.000  0.000  0.000  0.000  0.000  0.000  0.001
tot    0.010  0.050  0.076  0.004  0.031  0.594  0.003  0.094  0.020  0.000  0.000  0.000  0.000  0.000  0.000  0.000  0.884
```

In LAK, on a 3×3×3 mesh, the highest filled level is at 1.8013 eV. The settings and the last cycles are below, and then, as a sample of VASP's projections, those of the highest filled band at the first k-point. The atoms are 1 Li, 8 Na, 20 Cl, 1 Cu, 1 Ga, 1 Ag, 8 Cs, in that order.

```
ENCUT = 500
ISMEAR = 0
SIGMA = 0.03
METAGGA = LAK
LORBIT = 1
RWIGS = 1.28 1.45 1.1 1.32 1.22 1.45 1.45

       N       E                     dE             d eps       ncg     rms          rms(c)
DAV:  11     0.257648666846E+03    0.14404E-03   -0.67482E-05  4928   0.378E-02    0.797E-03
DAV:  12     0.257648672226E+03    0.53796E-05   -0.45334E-05  3752   0.251E-02
   1 F= 0.25764867E+03 E0= 0.25764867E+03  d E =-.137308E-48

band   157 # energy    1.80024079 # occ.  2.00000000
ion      s     py     pz     px    dxy    dyz    dz2    dxz  x2-y2  fy3x2   fxyz   fyz2    fz3   fxz2   fzx2    fx3    tot
    1  0.000  0.000  0.000  0.000  0.000  0.000  0.000  0.000  0.000  0.000  0.000  0.000  0.000  0.000  0.000  0.000  0.000
    2  0.001  0.001  0.000  0.000  0.000  0.000  0.000  0.000  0.000  0.000  0.000  0.000  0.000  0.000  0.000  0.000  0.003
    3  0.000  0.000  0.000  0.000  0.000  0.000  0.000  0.000  0.000  0.000  0.000  0.000  0.000  0.000  0.000  0.000  0.000
    4  0.000  0.000  0.000  0.000  0.000  0.000  0.000  0.000  0.000  0.000  0.000  0.000  0.000  0.000  0.000  0.000  0.000
    5  0.000  0.000  0.000  0.000  0.000  0.000  0.000  0.000  0.000  0.000  0.000  0.000  0.000  0.000  0.000  0.000  0.000
    6  0.000  0.000  0.000  0.000  0.000  0.000  0.000  0.000  0.000  0.000  0.000  0.000  0.000  0.000  0.000  0.000  0.000
    7  0.000  0.000  0.000  0.000  0.000  0.000  0.000  0.000  0.000  0.000  0.000  0.000  0.000  0.000  0.000  0.000  0.000
    8  0.000  0.000  0.000  0.000  0.000  0.000  0.000  0.000  0.000  0.000  0.000  0.000  0.000  0.000  0.000  0.000  0.001
    9  0.000  0.000  0.000  0.000  0.000  0.000  0.000  0.000  0.000  0.000  0.000  0.000  0.000  0.000  0.000  0.000  0.000
   10  0.000  0.000  0.000  0.000  0.000  0.000  0.000  0.000  0.000  0.000  0.000  0.000  0.000  0.000  0.000  0.000  0.000
   11  0.000  0.000  0.001  0.000  0.000  0.000  0.000  0.000  0.000  0.000  0.000  0.000  0.000  0.000  0.000  0.000  0.001
   12  0.000  0.000  0.000  0.000  0.000  0.000  0.000  0.000  0.000  0.000  0.000  0.000  0.000  0.000  0.000  0.000  0.001
   13  0.002  0.015  0.021  0.001  0.000  0.001  0.000  0.000  0.000  0.000  0.000  0.000  0.000  0.000  0.000  0.000  0.040
   14  0.000  0.000  0.000  0.001  0.000  0.000  0.000  0.000  0.000  0.000  0.000  0.000  0.000  0.000  0.000  0.000  0.001
   15  0.000  0.000  0.000  0.000  0.000  0.000  0.000  0.000  0.000  0.000  0.000  0.000  0.000  0.000  0.000  0.000  0.000
   16  0.000  0.000  0.000  0.000  0.000  0.000  0.000  0.000  0.000  0.000  0.000  0.000  0.000  0.000  0.000  0.000  0.000
   17  0.000  0.019  0.013  0.000  0.000  0.000  0.001  0.000  0.001  0.000  0.000  0.000  0.000  0.000  0.000  0.000  0.035
   18  0.000  0.000  0.000  0.000  0.000  0.000  0.000  0.000  0.000  0.000  0.000  0.000  0.000  0.000  0.000  0.000  0.001
   19  0.000  0.000  0.000  0.000  0.000  0.000  0.000  0.000  0.000  0.000  0.000  0.000  0.000  0.000  0.000  0.000  0.000
   20  0.000  0.000  0.000  0.000  0.000  0.000  0.000  0.000  0.000  0.000  0.000  0.000  0.000  0.000  0.000  0.000  0.001
   21  0.000  0.000  0.000  0.000  0.000  0.000  0.000  0.000  0.000  0.000  0.000  0.000  0.000  0.000  0.000  0.000  0.000
   22  0.000  0.005  0.026  0.000  0.000  0.000  0.002  0.000  0.000  0.000  0.000  0.000  0.000  0.000  0.000  0.000  0.034
   23  0.000  0.000  0.000  0.000  0.000  0.000  0.000  0.000  0.000  0.000  0.000  0.000  0.000  0.000  0.000  0.000  0.001
   24  0.000  0.000  0.000  0.000  0.000  0.000  0.000  0.000  0.000  0.000  0.000  0.000  0.000  0.000  0.000  0.000  0.000
   25  0.000  0.000  0.000  0.000  0.000  0.000  0.000  0.000  0.000  0.000  0.000  0.000  0.000  0.000  0.000  0.000  0.000
   26  0.000  0.000  0.000  0.000  0.000  0.000  0.000  0.000  0.000  0.000  0.000  0.000  0.000  0.000  0.000  0.000  0.000
   27  0.000  0.000  0.000  0.000  0.000  0.000  0.000  0.000  0.000  0.000  0.000  0.000  0.000  0.000  0.000  0.000  0.000
   28  0.000  0.000  0.000  0.000  0.000  0.000  0.000  0.000  0.000  0.000  0.000  0.000  0.000  0.000  0.000  0.000  0.000
   29  0.000  0.000  0.000  0.000  0.000  0.000  0.000  0.000  0.000  0.000  0.000  0.000  0.000  0.000  0.000  0.000  0.000
   30  0.004  0.003  0.005  0.000  0.031  0.605  0.000  0.092  0.018  0.000  0.000  0.000  0.000  0.000  0.000  0.000  0.760
   31  0.000  0.000  0.000  0.000  0.000  0.000  0.000  0.000  0.000  0.000  0.000  0.000  0.000  0.000  0.000  0.000  0.000
   32  0.001  0.000  0.000  0.000  0.001  0.001  0.000  0.003  0.000  0.000  0.000  0.000  0.000  0.000  0.000  0.000  0.008
   33  0.000  0.000  0.000  0.000  0.000  0.000  0.000  0.000  0.000  0.000  0.000  0.000  0.000  0.000  0.000  0.000  0.000
   34  0.000  0.000  0.000  0.000  0.000  0.000  0.000  0.000  0.000  0.000  0.000  0.000  0.000  0.000  0.000  0.000  0.000
   35  0.000  0.000  0.000  0.000  0.000  0.000  0.000  0.000  0.000  0.000  0.000  0.000  0.000  0.000  0.000  0.000  0.000
   36  0.000  0.000  0.000  0.000  0.000  0.000  0.000  0.000  0.000  0.000  0.000  0.000  0.000  0.000  0.000  0.000  0.000
   37  0.000  0.000  0.000  0.000  0.000  0.000  0.000  0.000  0.000  0.000  0.000  0.000  0.000  0.000  0.000  0.000  0.000
   38  0.000  0.000  0.000  0.000  0.000  0.000  0.000  0.000  0.000  0.000  0.000  0.000  0.000  0.000  0.000  0.000  0.001
   39  0.000  0.000  0.000  0.000  0.000  0.000  0.000  0.000  0.000  0.000  0.000  0.000  0.000  0.000  0.000  0.000  0.000
   40  0.000  0.000  0.000  0.000  0.000  0.000  0.000  0.000  0.000  0.000  0.000  0.000  0.000  0.000  0.000  0.000  0.001
tot    0.010  0.045  0.068  0.004  0.033  0.609  0.003  0.095  0.019  0.000  0.000  0.000  0.000  0.000  0.000  0.000  0.888
```

The filled states of r²SCAN, per eV and atom, summed from VASP's projections with a Gaussian of standard deviation 0.15 eV, and the two spectra in barns per eV and atom, are below. Rows with next to no filled states are left out.

| Binding energy (eV) | Li s | Li p | Na s | Na p | Na d | Cl s | Cl p | Cu s | Cu p | Cu d | Ga s | Ga p | Ga d | Ag s | Ag p | Ag d | Cs s | Cs p | At 1.5 keV | At 6 keV |
| --- | --- | --- | --- | --- | --- | --- | --- | --- | --- | --- | --- | --- | --- | --- | --- | --- | --- | --- | --- | --- |
| -0.4 | 0.000 | 0.000 | 0.000 | 0.000 | 0.000 | 0.000 | 0.000 | 0.000 | 0.000 | 0.003 | 0.000 | 0.000 | 0.000 | 0.000 | 0.000 | 0.000 | 0.000 | 0.000 | 21.9 | 0.128 |
| -0.2 | 0.000 | 0.000 | 0.000 | 0.000 | 0.000 | 0.000 | 0.008 | 0.000 | 0.001 | 0.049 | 0.000 | 0.000 | 0.000 | 0.000 | 0.000 | 0.000 | 0.000 | 0.000 | 64.6 | 0.381 |
| 0.0 | 0.000 | 0.000 | 0.000 | 0.000 | 0.000 | 0.000 | 0.025 | 0.001 | 0.002 | 0.168 | 0.000 | 0.000 | 0.000 | 0.000 | 0.000 | 0.001 | 0.000 | 0.000 | 116 | 0.714 |
| 0.2 | 0.000 | 0.000 | 0.000 | 0.000 | 0.000 | 0.000 | 0.022 | 0.000 | 0.002 | 0.148 | 0.001 | 0.000 | 0.000 | 0.000 | 0.000 | 0.002 | 0.000 | 0.000 | 154 | 1.05 |
| 0.4 | 0.000 | 0.000 | 0.000 | 0.000 | 0.000 | 0.000 | 0.024 | 0.001 | 0.000 | 0.164 | 0.004 | 0.001 | 0.000 | 0.001 | 0.001 | 0.010 | 0.000 | 0.000 | 191 | 1.5 |
| 0.6 | 0.000 | 0.000 | 0.000 | 0.000 | 0.000 | 0.000 | 0.034 | 0.002 | 0.000 | 0.278 | 0.006 | 0.002 | 0.000 | 0.002 | 0.002 | 0.014 | 0.000 | 0.000 | 213 | 1.88 |
| 0.8 | 0.000 | 0.000 | 0.000 | 0.000 | 0.000 | 0.001 | 0.029 | 0.002 | 0.000 | 0.153 | 0.011 | 0.003 | 0.000 | 0.003 | 0.004 | 0.014 | 0.000 | 0.000 | 173 | 1.78 |
| 1.0 | 0.000 | 0.000 | 0.000 | 0.000 | 0.000 | 0.000 | 0.015 | 0.000 | 0.000 | 0.040 | 0.008 | 0.002 | 0.000 | 0.002 | 0.003 | 0.009 | 0.000 | 0.000 | 96.8 | 1.18 |
| 1.2 | 0.000 | 0.000 | 0.000 | 0.000 | 0.000 | 0.000 | 0.002 | 0.000 | 0.000 | 0.004 | 0.001 | 0.000 | 0.000 | 0.000 | 0.000 | 0.001 | 0.000 | 0.000 | 46.5 | 0.64 |
| 1.4 | 0.000 | 0.000 | 0.000 | 0.000 | 0.000 | 0.000 | 0.007 | 0.000 | 0.000 | 0.000 | 0.000 | 0.000 | 0.000 | 0.000 | 0.000 | 0.007 | 0.000 | 0.000 | 52.8 | 0.695 |
| 1.6 | 0.000 | 0.000 | 0.000 | 0.000 | 0.000 | 0.000 | 0.044 | 0.000 | 0.000 | 0.001 | 0.000 | 0.000 | 0.000 | 0.000 | 0.002 | 0.038 | 0.000 | 0.001 | 106 | 1.38 |
| 1.8 | 0.000 | 0.000 | 0.000 | 0.000 | 0.000 | 0.000 | 0.102 | 0.000 | 0.000 | 0.001 | 0.000 | 0.000 | 0.000 | 0.000 | 0.002 | 0.042 | 0.000 | 0.003 | 197 | 2.58 |
| 2.0 | 0.000 | 0.001 | 0.000 | 0.002 | 0.002 | 0.000 | 0.377 | 0.000 | 0.000 | 0.002 | 0.000 | 0.000 | 0.000 | 0.000 | 0.001 | 0.030 | 0.000 | 0.010 | 348 | 4.51 |
| 2.2 | 0.000 | 0.002 | 0.001 | 0.005 | 0.006 | 0.000 | 0.872 | 0.000 | 0.000 | 0.005 | 0.000 | 0.000 | 0.000 | 0.000 | 0.001 | 0.041 | 0.001 | 0.022 | 542 | 6.88 |
| 2.4 | 0.000 | 0.003 | 0.001 | 0.009 | 0.009 | 0.000 | 1.139 | 0.000 | 0.000 | 0.008 | 0.000 | 0.000 | 0.000 | 0.000 | 0.001 | 0.058 | 0.001 | 0.027 | 680 | 8.57 |
| 2.6 | 0.000 | 0.004 | 0.003 | 0.012 | 0.008 | 0.000 | 1.038 | 0.000 | 0.000 | 0.009 | 0.000 | 0.000 | 0.000 | 0.000 | 0.001 | 0.063 | 0.001 | 0.025 | 705 | 8.92 |
| 2.8 | 0.001 | 0.005 | 0.005 | 0.015 | 0.006 | 0.001 | 0.892 | 0.000 | 0.001 | 0.009 | 0.000 | 0.001 | 0.001 | 0.001 | 0.001 | 0.060 | 0.001 | 0.023 | 664 | 8.5 |
| 3.0 | 0.001 | 0.005 | 0.009 | 0.015 | 0.005 | 0.001 | 0.841 | 0.000 | 0.001 | 0.012 | 0.000 | 0.001 | 0.001 | 0.001 | 0.001 | 0.054 | 0.001 | 0.024 | 616 | 7.97 |
| 3.2 | 0.003 | 0.004 | 0.012 | 0.012 | 0.004 | 0.001 | 0.759 | 0.000 | 0.002 | 0.017 | 0.000 | 0.001 | 0.001 | 0.002 | 0.001 | 0.058 | 0.002 | 0.021 | 568 | 7.37 |
| 3.4 | 0.004 | 0.003 | 0.013 | 0.008 | 0.002 | 0.001 | 0.574 | 0.000 | 0.002 | 0.016 | 0.000 | 0.001 | 0.001 | 0.002 | 0.001 | 0.068 | 0.002 | 0.015 | 513 | 6.62 |
| 3.6 | 0.003 | 0.001 | 0.009 | 0.005 | 0.001 | 0.001 | 0.378 | 0.000 | 0.004 | 0.014 | 0.000 | 0.002 | 0.001 | 0.003 | 0.001 | 0.097 | 0.001 | 0.010 | 471 | 5.99 |
| 3.8 | 0.001 | 0.000 | 0.009 | 0.003 | 0.001 | 0.001 | 0.321 | 0.000 | 0.007 | 0.022 | 0.000 | 0.002 | 0.001 | 0.003 | 0.001 | 0.111 | 0.001 | 0.007 | 450 | 5.66 |
| 4.0 | 0.000 | 0.000 | 0.006 | 0.002 | 0.001 | 0.001 | 0.270 | 0.000 | 0.007 | 0.020 | 0.000 | 0.004 | 0.001 | 0.003 | 0.001 | 0.113 | 0.000 | 0.006 | 436 | 5.51 |
| 4.2 | 0.000 | 0.000 | 0.003 | 0.002 | 0.001 | 0.002 | 0.258 | 0.001 | 0.003 | 0.008 | 0.001 | 0.011 | 0.001 | 0.005 | 0.002 | 0.133 | 0.000 | 0.007 | 392 | 5.07 |
| 4.4 | 0.000 | 0.000 | 0.002 | 0.001 | 0.000 | 0.001 | 0.181 | 0.002 | 0.002 | 0.005 | 0.001 | 0.010 | 0.001 | 0.004 | 0.001 | 0.082 | 0.000 | 0.006 | 280 | 3.74 |
| 4.6 | 0.000 | 0.000 | 0.001 | 0.000 | 0.000 | 0.000 | 0.049 | 0.002 | 0.001 | 0.002 | 0.000 | 0.002 | 0.000 | 0.001 | 0.000 | 0.019 | 0.000 | 0.001 | 148 | 2.11 |
| 4.8 | 0.000 | 0.000 | 0.000 | 0.000 | 0.000 | 0.001 | 0.038 | 0.009 | 0.000 | 0.003 | 0.000 | 0.000 | 0.000 | 0.001 | 0.000 | 0.006 | 0.000 | 0.001 | 73.3 | 1.22 |
| 5.0 | 0.000 | 0.000 | 0.000 | 0.000 | 0.000 | 0.001 | 0.051 | 0.013 | 0.000 | 0.004 | 0.000 | 0.000 | 0.000 | 0.001 | 0.000 | 0.008 | 0.000 | 0.001 | 45.4 | 0.87 |
| 5.2 | 0.000 | 0.000 | 0.000 | 0.000 | 0.000 | 0.000 | 0.013 | 0.003 | 0.000 | 0.001 | 0.000 | 0.000 | 0.000 | 0.000 | 0.000 | 0.002 | 0.000 | 0.000 | 24.3 | 0.487 |
| 5.4 | 0.000 | 0.000 | 0.000 | 0.000 | 0.000 | 0.000 | 0.001 | 0.000 | 0.000 | 0.000 | 0.000 | 0.000 | 0.000 | 0.000 | 0.000 | 0.000 | 0.000 | 0.000 | 7.91 | 0.159 |
| 6.2 | 0.000 | 0.000 | 0.000 | 0.000 | 0.000 | 0.000 | 0.001 | 0.000 | 0.000 | 0.000 | 0.001 | 0.000 | 0.000 | 0.000 | 0.000 | 0.000 | 0.000 | 0.000 | 14.1 | 0.534 |
| 6.4 | 0.000 | 0.000 | 0.000 | 0.000 | 0.000 | 0.002 | 0.016 | 0.000 | 0.000 | 0.000 | 0.015 | 0.000 | 0.000 | 0.001 | 0.000 | 0.002 | 0.000 | 0.003 | 33.5 | 1.27 |
| 6.6 | 0.000 | 0.000 | 0.000 | 0.000 | 0.000 | 0.004 | 0.033 | 0.000 | 0.000 | 0.000 | 0.031 | 0.000 | 0.000 | 0.001 | 0.001 | 0.004 | 0.000 | 0.006 | 42.8 | 1.62 |
| 6.8 | 0.000 | 0.000 | 0.000 | 0.000 | 0.000 | 0.001 | 0.011 | 0.000 | 0.000 | 0.000 | 0.011 | 0.000 | 0.000 | 0.000 | 0.000 | 0.001 | 0.000 | 0.002 | 29.8 | 1.13 |
| 7.0 | 0.000 | 0.000 | 0.000 | 0.000 | 0.000 | 0.000 | 0.001 | 0.000 | 0.000 | 0.000 | 0.001 | 0.000 | 0.000 | 0.000 | 0.000 | 0.000 | 0.000 | 0.000 | 15.3 | 0.622 |
| 7.4 | 0.000 | 0.000 | 0.000 | 0.000 | 0.000 | 0.000 | 0.000 | 0.000 | 0.000 | 0.000 | 0.000 | 0.000 | 0.000 | 0.000 | 0.000 | 0.000 | 0.000 | 0.021 | 205 | 9.96 |
| 7.6 | 0.000 | 0.000 | 0.000 | 0.000 | 0.000 | 0.001 | 0.003 | 0.000 | 0.000 | 0.000 | 0.000 | 0.000 | 0.000 | 0.000 | 0.000 | 0.000 | 0.000 | 0.288 | 656 | 31.8 |
| 7.8 | 0.000 | 0.000 | 0.000 | 0.000 | 0.000 | 0.006 | 0.014 | 0.000 | 0.000 | 0.000 | 0.000 | 0.000 | 0.000 | 0.000 | 0.000 | 0.000 | 0.000 | 1.110 | 1290 | 62.7 |
| 8.0 | 0.000 | 0.000 | 0.000 | 0.000 | 0.000 | 0.009 | 0.024 | 0.000 | 0.000 | 0.000 | 0.001 | 0.000 | 0.000 | 0.000 | 0.000 | 0.000 | 0.000 | 1.641 | 1600 | 77.7 |
| 8.2 | 0.000 | 0.000 | 0.000 | 0.000 | 0.000 | 0.005 | 0.018 | 0.000 | 0.000 | 0.000 | 0.001 | 0.000 | 0.000 | 0.000 | 0.000 | 0.000 | 0.000 | 1.047 | 1260 | 61.1 |
| 8.4 | 0.000 | 0.000 | 0.000 | 0.000 | 0.000 | 0.001 | 0.005 | 0.000 | 0.000 | 0.000 | 0.000 | 0.000 | 0.000 | 0.000 | 0.000 | 0.000 | 0.000 | 0.270 | 628 | 30.4 |
| 8.6 | 0.000 | 0.000 | 0.000 | 0.000 | 0.000 | 0.000 | 0.000 | 0.000 | 0.000 | 0.000 | 0.000 | 0.000 | 0.000 | 0.000 | 0.000 | 0.000 | 0.000 | 0.022 | 195 | 9.45 |
| 14.2 | 0.000 | 0.000 | 0.000 | 0.000 | 0.000 | 0.003 | 0.000 | 0.000 | 0.000 | 0.000 | 0.000 | 0.000 | 0.005 | 0.000 | 0.000 | 0.000 | 0.000 | 0.000 | 139 | 2.84 |
| 14.4 | 0.000 | 0.000 | 0.000 | 0.000 | 0.000 | 0.071 | 0.000 | 0.000 | 0.000 | 0.000 | 0.000 | 0.000 | 0.087 | 0.000 | 0.000 | 0.000 | 0.000 | 0.000 | 491 | 10.6 |
| 14.6 | 0.000 | 0.001 | 0.000 | 0.001 | 0.001 | 0.415 | 0.000 | 0.000 | 0.000 | 0.000 | 0.000 | 0.000 | 0.381 | 0.000 | 0.000 | 0.000 | 0.000 | 0.001 | 1050 | 24.5 |
| 14.8 | 0.000 | 0.001 | 0.001 | 0.003 | 0.001 | 0.804 | 0.000 | 0.000 | 0.000 | 0.000 | 0.000 | 0.000 | 0.504 | 0.000 | 0.000 | 0.000 | 0.001 | 0.002 | 1430 | 36.7 |
| 15.0 | 0.001 | 0.001 | 0.002 | 0.003 | 0.001 | 0.844 | 0.000 | 0.000 | 0.000 | 0.000 | 0.000 | 0.000 | 0.162 | 0.000 | 0.000 | 0.001 | 0.001 | 0.002 | 1300 | 37.6 |
| 15.2 | 0.000 | 0.000 | 0.001 | 0.002 | 0.001 | 0.513 | 0.000 | 0.000 | 0.001 | 0.001 | 0.000 | 0.000 | 0.010 | 0.000 | 0.000 | 0.000 | 0.001 | 0.001 | 880 | 28.4 |
| 15.4 | 0.000 | 0.000 | 0.001 | 0.001 | 0.000 | 0.267 | 0.000 | 0.001 | 0.002 | 0.001 | 0.000 | 0.000 | 0.000 | 0.000 | 0.000 | 0.000 | 0.000 | 0.000 | 519 | 17.9 |
| 15.6 | 0.000 | 0.000 | 0.000 | 0.000 | 0.000 | 0.181 | 0.000 | 0.002 | 0.001 | 0.001 | 0.000 | 0.000 | 0.002 | 0.000 | 0.000 | 0.000 | 0.000 | 0.000 | 349 | 12.2 |
| 15.8 | 0.000 | 0.000 | 0.000 | 0.000 | 0.000 | 0.191 | 0.000 | 0.001 | 0.001 | 0.001 | 0.000 | 0.000 | 0.017 | 0.000 | 0.000 | 0.000 | 0.000 | 0.000 | 312 | 10.5 |
| 16.0 | 0.000 | 0.000 | 0.000 | 0.000 | 0.000 | 0.213 | 0.001 | 0.000 | 0.000 | 0.000 | 0.001 | 0.001 | 0.033 | 0.000 | 0.000 | 0.000 | 0.000 | 0.000 | 292 | 9.6 |
| 16.2 | 0.000 | 0.000 | 0.000 | 0.000 | 0.000 | 0.146 | 0.000 | 0.000 | 0.000 | 0.000 | 0.002 | 0.001 | 0.015 | 0.000 | 0.000 | 0.000 | 0.000 | 0.000 | 214 | 7.02 |
| 16.4 | 0.000 | 0.000 | 0.000 | 0.000 | 0.000 | 0.041 | 0.000 | 0.000 | 0.000 | 0.000 | 0.001 | 0.000 | 0.002 | 0.000 | 0.000 | 0.000 | 0.000 | 0.000 | 106 | 3.53 |
| 16.6 | 0.000 | 0.000 | 0.000 | 0.000 | 0.000 | 0.003 | 0.000 | 0.000 | 0.000 | 0.000 | 0.000 | 0.000 | 0.000 | 0.000 | 0.000 | 0.000 | 0.000 | 0.000 | 33.1 | 1.12 |
| 20.8 | 0.000 | 0.000 | 0.000 | 0.000 | 0.000 | 0.000 | 0.000 | 0.000 | 0.000 | 0.000 | 0.000 | 0.000 | 0.000 | 0.000 | 0.000 | 0.000 | 0.001 | 0.000 | 39.4 | 2.74 |
| 21.0 | 0.000 | 0.000 | 0.000 | 0.000 | 0.000 | 0.000 | 0.000 | 0.000 | 0.000 | 0.000 | 0.000 | 0.000 | 0.000 | 0.000 | 0.000 | 0.000 | 0.028 | 0.000 | 180 | 12.5 |
| 21.2 | 0.000 | 0.000 | 0.000 | 0.000 | 0.000 | 0.000 | 0.000 | 0.000 | 0.000 | 0.000 | 0.000 | 0.000 | 0.000 | 0.000 | 0.000 | 0.000 | 0.288 | 0.000 | 473 | 32.8 |
| 21.4 | 0.000 | 0.000 | 0.000 | 0.000 | 0.000 | 0.000 | 0.000 | 0.000 | 0.000 | 0.000 | 0.000 | 0.000 | 0.000 | 0.000 | 0.000 | 0.000 | 0.792 | 0.000 | 713 | 49.5 |
| 21.6 | 0.000 | 0.000 | 0.000 | 0.000 | 0.000 | 0.000 | 0.000 | 0.000 | 0.000 | 0.000 | 0.000 | 0.000 | 0.000 | 0.000 | 0.000 | 0.000 | 0.553 | 0.000 | 616 | 42.8 |
| 21.8 | 0.000 | 0.000 | 0.000 | 0.000 | 0.000 | 0.000 | 0.000 | 0.000 | 0.000 | 0.000 | 0.000 | 0.000 | 0.000 | 0.000 | 0.000 | 0.000 | 0.099 | 0.000 | 305 | 21.1 |
| 22.0 | 0.000 | 0.000 | 0.000 | 0.000 | 0.000 | 0.000 | 0.000 | 0.000 | 0.000 | 0.000 | 0.000 | 0.000 | 0.000 | 0.000 | 0.000 | 0.000 | 0.004 | 0.000 | 86.3 | 5.99 |
| 23.2 | 0.000 | 0.000 | 0.000 | 0.013 | 0.000 | 0.000 | 0.000 | 0.000 | 0.000 | 0.000 | 0.000 | 0.000 | 0.000 | 0.000 | 0.000 | 0.000 | 0.000 | 0.000 | 69.8 | 0.453 |
| 23.4 | 0.000 | 0.000 | 0.000 | 0.293 | 0.000 | 0.000 | 0.000 | 0.000 | 0.000 | 0.000 | 0.000 | 0.000 | 0.000 | 0.000 | 0.000 | 0.000 | 0.000 | 0.000 | 236 | 1.53 |
| 23.6 | 0.000 | 0.000 | 0.000 | 1.318 | 0.000 | 0.000 | 0.000 | 0.000 | 0.000 | 0.000 | 0.000 | 0.000 | 0.000 | 0.000 | 0.000 | 0.000 | 0.000 | 0.000 | 484 | 3.14 |
| 23.8 | 0.000 | 0.000 | 0.000 | 1.917 | 0.000 | 0.000 | 0.000 | 0.000 | 0.000 | 0.000 | 0.000 | 0.000 | 0.000 | 0.000 | 0.000 | 0.000 | 0.000 | 0.000 | 638 | 4.14 |
| 24.0 | 0.000 | 0.000 | 0.000 | 1.588 | 0.000 | 0.000 | 0.000 | 0.000 | 0.000 | 0.000 | 0.000 | 0.000 | 0.000 | 0.000 | 0.000 | 0.000 | 0.000 | 0.000 | 566 | 3.67 |
| 24.2 | 0.000 | 0.000 | 0.000 | 0.704 | 0.000 | 0.000 | 0.000 | 0.000 | 0.000 | 0.000 | 0.000 | 0.000 | 0.000 | 0.000 | 0.000 | 0.000 | 0.000 | 0.000 | 339 | 2.2 |
| 24.4 | 0.000 | 0.000 | 0.000 | 0.095 | 0.000 | 0.000 | 0.000 | 0.000 | 0.000 | 0.000 | 0.000 | 0.000 | 0.000 | 0.000 | 0.000 | 0.000 | 0.000 | 0.000 | 132 | 0.858 |
| 24.6 | 0.000 | 0.000 | 0.000 | 0.003 | 0.000 | 0.000 | 0.000 | 0.000 | 0.000 | 0.000 | 0.000 | 0.000 | 0.000 | 0.000 | 0.000 | 0.000 | 0.000 | 0.000 | 31.6 | 0.205 |

The peaks at 1.5 keV are below. A peak's place in LAK is the energy that has the same share of the electrons above it.

| Phase | Binding energy (eV) | In LAK (eV) | Height (b/eV per atom) | Made of |
| --- | --- | --- | --- | --- |
| F2-1 | 0.6 ± <0.1 | 0.6 | 213 | Cu d 74%, Ag d 12% |
| F2-1 | 2.5 ± 0.2 | 2.7 | 705 | Cl p 75%, Ag d 18% |
| F2-1 | 8.0 ± 0.1 | 8.1 | 1600 | Cs p 99% |
| F2-1 | 14.8 ± 0.3 | 15.1 | 1430 | Cl s 66%, Ga d 34% |
| F2-1 | 21.4 ± 0.1 | 21.5 | 713 | Cs s 100% |
| F2-1 | 23.8 ± 0.2 | 24.0 | 638 | Na p 100% |

### NaCl, a competing phase

In r²SCAN, on a 9×9×9 mesh, the highest filled level is at -0.5686 eV. The settings and the last cycles are below, and then, as a sample of VASP's projections, those of the highest filled band at the first k-point. The atoms are 1 Na, 1 Cl, in that order.

```
ENCUT = 500
ISMEAR = 0
SIGMA = 0.03
METAGGA = R2SCAN
LORBIT = 1
RWIGS = 1.45 1.1

       N       E                     dE             d eps       ncg     rms          rms(c)
DAV:   6    -0.137932855295E+02    0.88132E-05   -0.93869E-07  1664   0.729E-03    0.314E-03
DAV:   7    -0.137932862662E+02   -0.73671E-06   -0.79806E-09   752   0.696E-04
   1 F= -.13793286E+02 E0= -.13793286E+02  d E =-.117346E-19

band     7 # energy   -0.56864920 # occ.  2.00000000
ion      s     py     pz     px    dxy    dyz    dz2    dxz  x2-y2    tot
    1  0.000  0.005  0.005  0.005  0.000  0.000  0.000  0.000  0.000  0.014
    2  0.000  0.218  0.218  0.218  0.000  0.000  0.000  0.000  0.000  0.653
tot    0.000  0.222  0.222  0.222  0.000  0.000  0.000  0.000  0.000  0.667
```

In LAK, on a 9×9×9 mesh, the highest filled level is at -0.6495 eV. The settings and the last cycles are below, and then, as a sample of VASP's projections, those of the highest filled band at the first k-point. The atoms are 1 Na, 1 Cl, in that order.

```
ENCUT = 500
ISMEAR = 0
SIGMA = 0.03
METAGGA = LAK
LORBIT = 1
RWIGS = 1.45 1.1

       N       E                     dE             d eps       ncg     rms          rms(c)
DAV:   8    -0.444307070294E+01    0.33316E-05   -0.13980E-08   752   0.964E-04    0.479E-04
DAV:   9    -0.444306916155E+01    0.15414E-05   -0.27592E-09   656   0.404E-04
   1 F= -.44430692E+01 E0= -.44430692E+01  d E =-.493324E-19

band     7 # energy   -0.64945656 # occ.  2.00000000
ion      s     py     pz     px    dxy    dyz    dz2    dxz  x2-y2    tot
    1  0.000  0.005  0.005  0.005  0.000  0.000  0.000  0.000  0.000  0.014
    2  0.000  0.218  0.218  0.218  0.000  0.000  0.000  0.000  0.000  0.653
tot    0.000  0.222  0.222  0.222  0.000  0.000  0.000  0.000  0.000  0.667
```

The filled states of r²SCAN, per eV and atom, summed from VASP's projections with a Gaussian of standard deviation 0.15 eV, and the two spectra in barns per eV and atom, are below. Rows with next to no filled states are left out.

| Binding energy (eV) | Na s | Na p | Na d | Cl s | Cl p | At 1.5 keV | At 6 keV |
| --- | --- | --- | --- | --- | --- | --- | --- |
| -0.4 | 0.000 | 0.000 | 0.000 | 0.000 | 0.001 | 18.6 | 0.192 |
| -0.2 | 0.000 | 0.001 | 0.000 | 0.000 | 0.040 | 86.6 | 0.893 |
| 0.0 | 0.000 | 0.005 | 0.006 | 0.000 | 0.326 | 257 | 2.65 |
| 0.2 | 0.001 | 0.015 | 0.024 | 0.000 | 1.032 | 504 | 5.21 |
| 0.4 | 0.004 | 0.032 | 0.038 | 0.001 | 1.589 | 682 | 7.06 |
| 0.6 | 0.008 | 0.042 | 0.027 | 0.001 | 1.431 | 671 | 6.98 |
| 0.8 | 0.010 | 0.035 | 0.014 | 0.002 | 0.934 | 523 | 5.48 |
| 1.0 | 0.011 | 0.027 | 0.007 | 0.002 | 0.588 | 375 | 4 |
| 1.2 | 0.016 | 0.020 | 0.006 | 0.002 | 0.460 | 312 | 3.41 |
| 1.4 | 0.030 | 0.022 | 0.007 | 0.003 | 0.557 | 333 | 3.7 |
| 1.6 | 0.050 | 0.036 | 0.009 | 0.004 | 0.821 | 352 | 3.93 |
| 1.8 | 0.041 | 0.022 | 0.006 | 0.002 | 0.562 | 279 | 3.12 |
| 2.0 | 0.018 | 0.004 | 0.002 | 0.000 | 0.184 | 150 | 1.68 |
| 2.2 | 0.004 | 0.000 | 0.000 | 0.000 | 0.031 | 53.4 | 0.604 |
| 2.4 | 0.000 | 0.000 | 0.000 | 0.000 | 0.002 | 12.6 | 0.143 |
| 12.4 | 0.000 | 0.000 | 0.000 | 0.004 | 0.000 | 168 | 6.06 |
| 12.6 | 0.000 | 0.001 | 0.001 | 0.163 | 0.000 | 629 | 22.6 |
| 12.8 | 0.002 | 0.010 | 0.006 | 1.123 | 0.000 | 1310 | 47.3 |
| 13.0 | 0.006 | 0.016 | 0.007 | 1.623 | 0.000 | 1560 | 56.3 |
| 13.2 | 0.005 | 0.006 | 0.002 | 0.670 | 0.000 | 1080 | 39 |
| 13.4 | 0.002 | 0.001 | 0.000 | 0.122 | 0.000 | 454 | 16.3 |
| 13.6 | 0.000 | 0.000 | 0.000 | 0.009 | 0.000 | 118 | 4.26 |
| 20.8 | 0.000 | 0.001 | 0.000 | 0.000 | 0.000 | 77.5 | 0.504 |
| 21.0 | 0.000 | 0.092 | 0.000 | 0.000 | 0.000 | 419 | 2.72 |
| 21.2 | 0.000 | 2.007 | 0.000 | 0.001 | 0.000 | 1220 | 7.96 |
| 21.4 | 0.000 | 7.472 | 0.000 | 0.002 | 0.001 | 1930 | 12.6 |
| 21.6 | 0.000 | 4.731 | 0.000 | 0.002 | 0.000 | 1650 | 10.7 |
| 21.8 | 0.000 | 0.510 | 0.000 | 0.000 | 0.000 | 761 | 4.95 |
| 22.0 | 0.000 | 0.009 | 0.000 | 0.000 | 0.000 | 190 | 1.23 |

The peaks at 1.5 keV are below. A peak's place in LAK is the energy that has the same share of the electrons above it.

| Phase | Binding energy (eV) | In LAK (eV) | Height (b/eV per atom) | Made of |
| --- | --- | --- | --- | --- |
| NaCl | 0.5 ± <0.1 | 0.5 | 701 | Cl p 99% |
| NaCl | 13.0 ± 0.2 | 13.2 | 1560 | Cl s 100% |
| NaCl | 21.4 ± 0.1 | 21.5 | 1930 | Na p 100% |

### CsCl, a competing phase

In r²SCAN, on a 7×7×7 mesh, the highest filled level is at 0.5676 eV. The settings and the last cycles are below, and then, as a sample of VASP's projections, those of the highest filled band at the first k-point. The atoms are 1 Cl, 1 Cs, in that order.

```
ENCUT = 500
ISMEAR = 0
SIGMA = 0.03
METAGGA = R2SCAN
LORBIT = 1
RWIGS = 1.1 1.45

       N       E                     dE             d eps       ncg     rms          rms(c)
DAV:   5    -0.372119182444E+02   -0.93689E-05   -0.89952E-06   928   0.204E-02    0.139E-02
DAV:   6    -0.372119188214E+02   -0.57694E-06   -0.60980E-07   832   0.529E-03
   1 F= -.37211919E+02 E0= -.37211919E+02  d E =-.678335E-15

band     8 # energy    0.56764450 # occ.  2.00000000
ion      s     py     pz     px    dxy    dyz    dz2    dxz  x2-y2  fy3x2   fxyz   fyz2    fz3   fxz2   fzx2    fx3    tot
    1  0.000  0.114  0.468  0.024  0.000  0.000  0.000  0.000  0.000  0.000  0.000  0.000  0.000  0.000  0.000  0.000  0.607
    2  0.000  0.006  0.027  0.001  0.000  0.000  0.000  0.000  0.000  0.000  0.000  0.000  0.001  0.000  0.000  0.000  0.036
tot    0.000  0.120  0.495  0.026  0.000  0.000  0.000  0.000  0.000  0.000  0.000  0.000  0.001  0.000  0.000  0.000  0.643
```

In LAK, on a 7×7×7 mesh, the highest filled level is at 0.5569 eV. The settings and the last cycles are below, and then, as a sample of VASP's projections, those of the highest filled band at the first k-point. The atoms are 1 Cl, 1 Cs, in that order.

```
ENCUT = 500
ISMEAR = 0
SIGMA = 0.03
METAGGA = LAK
LORBIT = 1
RWIGS = 1.1 1.45

       N       E                     dE             d eps       ncg     rms          rms(c)
DAV:   7     0.310887031710E+02   -0.30538E-05   -0.58997E-07   896   0.757E-03    0.285E-03
DAV:   8     0.310887036788E+02    0.50772E-06   -0.11326E-08   560   0.779E-04
   1 F= 0.31088704E+02 E0= 0.31088704E+02  d E =-.129902E-13

band     8 # energy    0.55687488 # occ.  2.00000000
ion      s     py     pz     px    dxy    dyz    dz2    dxz  x2-y2  fy3x2   fxyz   fyz2    fz3   fxz2   fzx2    fx3    tot
    1  0.000  0.000  0.606  0.000  0.000  0.000  0.000  0.000  0.000  0.000  0.000  0.000  0.000  0.000  0.000  0.000  0.606
    2  0.000  0.000  0.035  0.000  0.000  0.000  0.000  0.000  0.000  0.000  0.000  0.000  0.001  0.000  0.000  0.000  0.036
tot    0.000  0.000  0.641  0.000  0.000  0.000  0.000  0.000  0.000  0.000  0.000  0.000  0.001  0.000  0.000  0.000  0.643
```

The filled states of r²SCAN, per eV and atom, summed from VASP's projections with a Gaussian of standard deviation 0.15 eV, and the two spectra in barns per eV and atom, are below. Rows with next to no filled states are left out.

| Binding energy (eV) | Cl s | Cl p | Cs s | Cs p | Cs d | At 1.5 keV | At 6 keV |
| --- | --- | --- | --- | --- | --- | --- | --- |
| -0.4 | 0.000 | 0.003 | 0.000 | 0.000 | 0.000 | 49.5 | 0.722 |
| -0.2 | 0.000 | 0.093 | 0.000 | 0.003 | 0.000 | 213 | 3.01 |
| 0.0 | 0.000 | 0.827 | 0.000 | 0.029 | 0.004 | 545 | 7.67 |
| 0.2 | 0.000 | 1.947 | 0.001 | 0.075 | 0.011 | 886 | 12.7 |
| 0.4 | 0.001 | 1.808 | 0.003 | 0.092 | 0.013 | 1020 | 15.3 |
| 0.6 | 0.001 | 1.594 | 0.007 | 0.095 | 0.015 | 940 | 14.8 |
| 0.8 | 0.001 | 1.317 | 0.010 | 0.070 | 0.015 | 726 | 11.7 |
| 1.0 | 0.000 | 0.613 | 0.006 | 0.025 | 0.009 | 433 | 6.96 |
| 1.2 | 0.000 | 0.162 | 0.002 | 0.004 | 0.003 | 185 | 2.93 |
| 1.4 | 0.000 | 0.017 | 0.000 | 0.000 | 0.000 | 54.5 | 0.847 |
| 1.6 | 0.000 | 0.000 | 0.000 | 0.000 | 0.000 | 10.6 | 0.162 |
| 5.2 | 0.000 | 0.000 | 0.000 | 0.001 | 0.000 | 73.6 | 3.59 |
| 5.4 | 0.000 | 0.000 | 0.000 | 0.050 | 0.000 | 362 | 17.6 |
| 5.6 | 0.000 | 0.001 | 0.000 | 0.551 | 0.000 | 1070 | 52 |
| 5.8 | 0.003 | 0.006 | 0.000 | 1.812 | 0.000 | 1970 | 95.7 |
| 6.0 | 0.006 | 0.011 | 0.001 | 2.142 | 0.001 | 2490 | 121 |
| 6.2 | 0.010 | 0.014 | 0.001 | 1.750 | 0.001 | 2610 | 127 |
| 6.4 | 0.017 | 0.023 | 0.001 | 2.160 | 0.001 | 2560 | 124 |
| 6.6 | 0.016 | 0.024 | 0.000 | 1.889 | 0.000 | 2090 | 101 |
| 6.8 | 0.005 | 0.011 | 0.000 | 0.730 | 0.000 | 1210 | 58.6 |
| 7.0 | 0.000 | 0.001 | 0.000 | 0.076 | 0.000 | 445 | 21.6 |
| 7.2 | 0.000 | 0.000 | 0.000 | 0.002 | 0.000 | 98.5 | 4.77 |
| 12.2 | 0.007 | 0.000 | 0.000 | 0.000 | 0.000 | 206 | 7.45 |
| 12.4 | 0.215 | 0.000 | 0.000 | 0.001 | 0.000 | 734 | 26.6 |
| 12.6 | 1.310 | 0.000 | 0.002 | 0.005 | 0.001 | 1450 | 52.6 |
| 12.8 | 1.689 | 0.000 | 0.004 | 0.009 | 0.001 | 1600 | 57.8 |
| 13.0 | 0.440 | 0.000 | 0.001 | 0.003 | 0.000 | 969 | 35.1 |
| 13.2 | 0.022 | 0.000 | 0.000 | 0.000 | 0.000 | 325 | 11.8 |
| 19.2 | 0.000 | 0.000 | 0.014 | 0.000 | 0.000 | 286 | 19.8 |
| 19.4 | 0.000 | 0.000 | 0.355 | 0.000 | 0.000 | 944 | 65.5 |
| 19.6 | 0.000 | 0.000 | 1.796 | 0.000 | 0.000 | 1720 | 120 |
| 19.8 | 0.001 | 0.000 | 1.845 | 0.000 | 0.000 | 1740 | 121 |
| 20.0 | 0.000 | 0.000 | 0.390 | 0.000 | 0.000 | 976 | 67.7 |
| 20.2 | 0.000 | 0.000 | 0.017 | 0.000 | 0.000 | 303 | 21 |

The peaks at 1.5 keV are below. A peak's place in LAK is the energy that has the same share of the electrons above it.

| Phase | Binding energy (eV) | In LAK (eV) | Height (b/eV per atom) | Made of |
| --- | --- | --- | --- | --- |
| CsCl | 0.4 ± <0.1 | 0.4 | 1020 | Cl p 87%, Cs p 11% |
| CsCl | 6.3 ± 0.1 | 6.2 | 2610 | Cs p 99% |
| CsCl | 12.7 ± 0.2 | 12.9 | 1640 | Cl s 99% |
| CsCl | 19.7 ± 0.1 | 19.6 | 1870 | Cs s 100% |

### Cs2LiCl3, a competing phase

In r²SCAN, on a 5×4×2 mesh, the highest filled level is at -0.5612 eV. The settings and the last cycles are below, and then, as a sample of VASP's projections, those of the highest filled band at the first k-point. The atoms are 4 Li, 12 Cl, 8 Cs, in that order.

```
ENCUT = 500
ISMEAR = 0
SIGMA = 0.03
METAGGA = R2SCAN
LORBIT = 1
RWIGS = 1.28 1.1 1.45

       N       E                     dE             d eps       ncg     rms          rms(c)
DAV:   6    -0.355300400855E+03   -0.68534E-04   -0.13413E-03  5616   0.891E-02    0.671E-02
DAV:   7    -0.355300390164E+03    0.10691E-04   -0.66663E-05  4584   0.311E-02
   1 F= -.35530039E+03 E0= -.35530039E+03  d E =-.379931E-35

band    84 # energy   -0.57139955 # occ.  2.00000000
ion      s     py     pz     px    dxy    dyz    dz2    dxz  x2-y2  fy3x2   fxyz   fyz2    fz3   fxz2   fzx2    fx3    tot
    1  0.000  0.000  0.000  0.002  0.000  0.000  0.000  0.002  0.000  0.000  0.000  0.000  0.000  0.000  0.000  0.000  0.005
    2  0.000  0.000  0.000  0.002  0.000  0.000  0.000  0.002  0.000  0.000  0.000  0.000  0.000  0.000  0.000  0.000  0.005
    3  0.000  0.000  0.000  0.002  0.000  0.000  0.000  0.002  0.000  0.000  0.000  0.000  0.000  0.000  0.000  0.000  0.005
    4  0.000  0.000  0.000  0.002  0.000  0.000  0.000  0.002  0.000  0.000  0.000  0.000  0.000  0.000  0.000  0.000  0.005
    5  0.000  0.000  0.004  0.129  0.000  0.000  0.000  0.000  0.000  0.000  0.000  0.000  0.000  0.000  0.000  0.000  0.133
    6  0.000  0.000  0.004  0.129  0.000  0.000  0.000  0.000  0.000  0.000  0.000  0.000  0.000  0.000  0.000  0.000  0.133
    7  0.000  0.001  0.005  0.003  0.000  0.000  0.000  0.000  0.000  0.000  0.000  0.000  0.000  0.000  0.000  0.000  0.009
    8  0.000  0.001  0.005  0.003  0.000  0.000  0.000  0.000  0.000  0.000  0.000  0.000  0.000  0.000  0.000  0.000  0.009
    9  0.000  0.001  0.005  0.003  0.000  0.000  0.000  0.000  0.000  0.000  0.000  0.000  0.000  0.000  0.000  0.000  0.009
   10  0.000  0.001  0.005  0.003  0.000  0.000  0.000  0.000  0.000  0.000  0.000  0.000  0.000  0.000  0.000  0.000  0.009
   11  0.000  0.002  0.004  0.006  0.000  0.000  0.000  0.000  0.000  0.000  0.000  0.000  0.000  0.000  0.000  0.000  0.013
   12  0.000  0.002  0.004  0.006  0.000  0.000  0.000  0.000  0.000  0.000  0.000  0.000  0.000  0.000  0.000  0.000  0.013
   13  0.000  0.002  0.004  0.006  0.000  0.000  0.000  0.000  0.000  0.000  0.000  0.000  0.000  0.000  0.000  0.000  0.013
   14  0.000  0.002  0.004  0.006  0.000  0.000  0.000  0.000  0.000  0.000  0.000  0.000  0.000  0.000  0.000  0.000  0.013
   15  0.000  0.000  0.010  0.127  0.000  0.000  0.000  0.000  0.000  0.000  0.000  0.000  0.000  0.000  0.000  0.000  0.137
   16  0.000  0.000  0.010  0.127  0.000  0.000  0.000  0.000  0.000  0.000  0.000  0.000  0.000  0.000  0.000  0.000  0.137
   17  0.000  0.000  0.000  0.000  0.000  0.000  0.000  0.000  0.000  0.000  0.000  0.000  0.000  0.000  0.000  0.000  0.001
   18  0.000  0.000  0.000  0.000  0.000  0.000  0.000  0.000  0.000  0.000  0.000  0.000  0.000  0.000  0.000  0.000  0.001
   19  0.000  0.000  0.000  0.000  0.000  0.000  0.000  0.000  0.000  0.000  0.000  0.000  0.000  0.000  0.000  0.000  0.001
   20  0.000  0.000  0.000  0.000  0.000  0.000  0.000  0.000  0.000  0.000  0.000  0.000  0.000  0.000  0.000  0.000  0.001
   21  0.000  0.001  0.000  0.002  0.000  0.000  0.000  0.000  0.000  0.000  0.000  0.000  0.000  0.000  0.000  0.000  0.004
   22  0.000  0.001  0.000  0.002  0.000  0.000  0.000  0.000  0.000  0.000  0.000  0.000  0.000  0.000  0.000  0.000  0.004
   23  0.000  0.001  0.000  0.002  0.000  0.000  0.000  0.000  0.000  0.000  0.000  0.000  0.000  0.000  0.000  0.000  0.004
   24  0.000  0.001  0.000  0.002  0.000  0.000  0.000  0.000  0.000  0.000  0.000  0.000  0.000  0.000  0.000  0.000  0.004
tot    0.000  0.016  0.068  0.567  0.001  0.001  0.000  0.007  0.001  0.000  0.000  0.000  0.000  0.001  0.001  0.000  0.665
```

In LAK, on a 5×4×2 mesh, the highest filled level is at -0.6233 eV. The settings and the last cycles are below, and then, as a sample of VASP's projections, those of the highest filled band at the first k-point. The atoms are 4 Li, 12 Cl, 8 Cs, in that order.

```
ENCUT = 500
ISMEAR = 0
SIGMA = 0.03
METAGGA = LAK
LORBIT = 1
RWIGS = 1.28 1.1 1.45

       N       E                     dE             d eps       ncg     rms          rms(c)
DAV:   8     0.217700288188E+03   -0.36990E-04   -0.97221E-06  3568   0.176E-02    0.118E-02
DAV:   9     0.217700271526E+03   -0.16662E-04   -0.97019E-06  3384   0.136E-02
   1 F= 0.21770027E+03 E0= 0.21770027E+03  d E =-.171034E-40

band    84 # energy   -0.63430283 # occ.  2.00000000
ion      s     py     pz     px    dxy    dyz    dz2    dxz  x2-y2  fy3x2   fxyz   fyz2    fz3   fxz2   fzx2    fx3    tot
    1  0.000  0.000  0.000  0.002  0.000  0.000  0.000  0.002  0.000  0.000  0.000  0.000  0.000  0.000  0.000  0.000  0.004
    2  0.000  0.000  0.000  0.002  0.000  0.000  0.000  0.002  0.000  0.000  0.000  0.000  0.000  0.000  0.000  0.000  0.004
    3  0.000  0.000  0.000  0.002  0.000  0.000  0.000  0.002  0.000  0.000  0.000  0.000  0.000  0.000  0.000  0.000  0.004
    4  0.000  0.000  0.000  0.002  0.000  0.000  0.000  0.002  0.000  0.000  0.000  0.000  0.000  0.000  0.000  0.000  0.004
    5  0.000  0.000  0.005  0.127  0.000  0.000  0.000  0.000  0.000  0.000  0.000  0.000  0.000  0.000  0.000  0.000  0.132
    6  0.000  0.000  0.005  0.127  0.000  0.000  0.000  0.000  0.000  0.000  0.000  0.000  0.000  0.000  0.000  0.000  0.132
    7  0.000  0.001  0.006  0.002  0.000  0.000  0.000  0.000  0.000  0.000  0.000  0.000  0.000  0.000  0.000  0.000  0.009
    8  0.000  0.001  0.006  0.002  0.000  0.000  0.000  0.000  0.000  0.000  0.000  0.000  0.000  0.000  0.000  0.000  0.008
    9  0.000  0.001  0.006  0.002  0.000  0.000  0.000  0.000  0.000  0.000  0.000  0.000  0.000  0.000  0.000  0.000  0.009
   10  0.000  0.001  0.006  0.002  0.000  0.000  0.000  0.000  0.000  0.000  0.000  0.000  0.000  0.000  0.000  0.000  0.008
   11  0.000  0.002  0.004  0.007  0.000  0.000  0.000  0.000  0.000  0.000  0.000  0.000  0.000  0.000  0.000  0.000  0.014
   12  0.000  0.002  0.004  0.007  0.000  0.000  0.000  0.000  0.000  0.000  0.000  0.000  0.000  0.000  0.000  0.000  0.014
   13  0.000  0.002  0.004  0.007  0.000  0.000  0.000  0.000  0.000  0.000  0.000  0.000  0.000  0.000  0.000  0.000  0.014
   14  0.000  0.002  0.004  0.007  0.000  0.000  0.000  0.000  0.000  0.000  0.000  0.000  0.000  0.000  0.000  0.000  0.014
   15  0.000  0.000  0.011  0.126  0.000  0.000  0.000  0.000  0.000  0.000  0.000  0.000  0.000  0.000  0.000  0.000  0.137
   16  0.000  0.000  0.011  0.126  0.000  0.000  0.000  0.000  0.000  0.000  0.000  0.000  0.000  0.000  0.000  0.000  0.137
   17  0.000  0.000  0.000  0.000  0.000  0.000  0.000  0.000  0.000  0.000  0.000  0.000  0.000  0.000  0.000  0.000  0.001
   18  0.000  0.000  0.000  0.000  0.000  0.000  0.000  0.000  0.000  0.000  0.000  0.000  0.000  0.000  0.000  0.000  0.001
   19  0.000  0.000  0.000  0.000  0.000  0.000  0.000  0.000  0.000  0.000  0.000  0.000  0.000  0.000  0.000  0.000  0.001
   20  0.000  0.000  0.000  0.000  0.000  0.000  0.000  0.000  0.000  0.000  0.000  0.000  0.000  0.000  0.000  0.000  0.001
   21  0.000  0.001  0.000  0.003  0.000  0.000  0.000  0.000  0.000  0.000  0.000  0.000  0.000  0.000  0.000  0.000  0.004
   22  0.000  0.001  0.000  0.003  0.000  0.000  0.000  0.000  0.000  0.000  0.000  0.000  0.000  0.000  0.000  0.000  0.004
   23  0.000  0.001  0.000  0.003  0.000  0.000  0.000  0.000  0.000  0.000  0.000  0.000  0.000  0.000  0.000  0.000  0.004
   24  0.000  0.001  0.000  0.003  0.000  0.000  0.000  0.000  0.000  0.000  0.000  0.000  0.000  0.000  0.000  0.000  0.004
tot    0.000  0.017  0.072  0.561  0.001  0.001  0.000  0.007  0.001  0.000  0.000  0.000  0.000  0.001  0.001  0.000  0.664
```

The filled states of r²SCAN, per eV and atom, summed from VASP's projections with a Gaussian of standard deviation 0.15 eV, and the two spectra in barns per eV and atom, are below. Rows with next to no filled states are left out.

| Binding energy (eV) | Li s | Li p | Li d | Cl s | Cl p | Cs s | Cs p | Cs d | At 1.5 keV | At 6 keV |
| --- | --- | --- | --- | --- | --- | --- | --- | --- | --- | --- |
| -0.4 | 0.000 | 0.000 | 0.000 | 0.000 | 0.002 | 0.000 | 0.000 | 0.000 | 37.4 | 0.538 |
| -0.2 | 0.000 | 0.001 | 0.001 | 0.000 | 0.073 | 0.000 | 0.002 | 0.000 | 163 | 2.29 |
| 0.0 | 0.000 | 0.004 | 0.005 | 0.000 | 0.606 | 0.000 | 0.021 | 0.002 | 436 | 6.05 |
| 0.2 | 0.001 | 0.010 | 0.010 | 0.000 | 1.593 | 0.001 | 0.060 | 0.006 | 745 | 10.3 |
| 0.4 | 0.001 | 0.016 | 0.011 | 0.000 | 1.783 | 0.002 | 0.070 | 0.009 | 866 | 12.1 |
| 0.6 | 0.003 | 0.023 | 0.009 | 0.001 | 1.278 | 0.003 | 0.047 | 0.007 | 766 | 10.8 |
| 0.8 | 0.006 | 0.031 | 0.006 | 0.001 | 0.958 | 0.004 | 0.032 | 0.005 | 608 | 8.64 |
| 1.0 | 0.010 | 0.038 | 0.004 | 0.001 | 0.856 | 0.004 | 0.029 | 0.004 | 477 | 6.8 |
| 1.2 | 0.013 | 0.029 | 0.003 | 0.001 | 0.605 | 0.003 | 0.020 | 0.003 | 344 | 4.89 |
| 1.4 | 0.015 | 0.014 | 0.001 | 0.001 | 0.287 | 0.001 | 0.007 | 0.001 | 218 | 3.01 |
| 1.6 | 0.022 | 0.009 | 0.001 | 0.001 | 0.218 | 0.000 | 0.004 | 0.001 | 132 | 1.74 |
| 1.8 | 0.016 | 0.005 | 0.001 | 0.000 | 0.145 | 0.000 | 0.002 | 0.000 | 77.1 | 0.97 |
| 2.0 | 0.003 | 0.001 | 0.000 | 0.000 | 0.029 | 0.000 | 0.000 | 0.000 | 34.4 | 0.424 |
| 2.2 | 0.000 | 0.000 | 0.000 | 0.000 | 0.001 | 0.000 | 0.000 | 0.000 | 9.71 | 0.119 |
| 5.2 | 0.000 | 0.000 | 0.000 | 0.000 | 0.000 | 0.000 | 0.001 | 0.000 | 113 | 5.47 |
| 5.4 | 0.000 | 0.000 | 0.000 | 0.000 | 0.000 | 0.000 | 0.073 | 0.000 | 533 | 25.9 |
| 5.6 | 0.000 | 0.000 | 0.000 | 0.004 | 0.006 | 0.000 | 0.885 | 0.000 | 1460 | 70.8 |
| 5.8 | 0.000 | 0.000 | 0.000 | 0.011 | 0.021 | 0.000 | 2.418 | 0.000 | 2400 | 116 |
| 6.0 | 0.000 | 0.000 | 0.000 | 0.011 | 0.026 | 0.000 | 2.274 | 0.000 | 2510 | 122 |
| 6.2 | 0.000 | 0.000 | 0.000 | 0.007 | 0.018 | 0.000 | 1.347 | 0.000 | 1770 | 85.6 |
| 6.4 | 0.000 | 0.000 | 0.000 | 0.002 | 0.006 | 0.000 | 0.387 | 0.000 | 848 | 41.1 |
| 6.6 | 0.000 | 0.000 | 0.000 | 0.000 | 0.001 | 0.000 | 0.032 | 0.000 | 267 | 12.9 |
| 6.8 | 0.000 | 0.000 | 0.000 | 0.000 | 0.000 | 0.000 | 0.001 | 0.000 | 51.8 | 2.51 |
| 12.2 | 0.000 | 0.000 | 0.000 | 0.001 | 0.000 | 0.000 | 0.000 | 0.000 | 95.1 | 3.44 |
| 12.4 | 0.000 | 0.000 | 0.000 | 0.063 | 0.000 | 0.000 | 0.000 | 0.000 | 422 | 15.3 |
| 12.6 | 0.001 | 0.004 | 0.002 | 0.694 | 0.000 | 0.001 | 0.002 | 0.000 | 1060 | 38.2 |
| 12.8 | 0.003 | 0.009 | 0.004 | 1.568 | 0.000 | 0.002 | 0.004 | 0.000 | 1520 | 55 |
| 13.0 | 0.005 | 0.006 | 0.002 | 1.032 | 0.000 | 0.001 | 0.003 | 0.000 | 1300 | 47.2 |
| 13.2 | 0.003 | 0.002 | 0.001 | 0.308 | 0.000 | 0.001 | 0.001 | 0.000 | 688 | 24.9 |
| 13.4 | 0.000 | 0.000 | 0.000 | 0.030 | 0.000 | 0.000 | 0.000 | 0.000 | 227 | 8.2 |
| 13.6 | 0.000 | 0.000 | 0.000 | 0.001 | 0.000 | 0.000 | 0.000 | 0.000 | 46.1 | 1.67 |
| 18.8 | 0.000 | 0.000 | 0.000 | 0.000 | 0.000 | 0.001 | 0.000 | 0.000 | 81.1 | 5.63 |
| 19.0 | 0.000 | 0.000 | 0.000 | 0.000 | 0.000 | 0.061 | 0.000 | 0.000 | 352 | 24.4 |
| 19.2 | 0.000 | 0.000 | 0.000 | 0.000 | 0.000 | 0.610 | 0.000 | 0.000 | 864 | 60 |
| 19.4 | 0.000 | 0.000 | 0.000 | 0.001 | 0.000 | 1.357 | 0.000 | 0.000 | 1210 | 83.8 |
| 19.6 | 0.000 | 0.000 | 0.000 | 0.000 | 0.000 | 0.799 | 0.000 | 0.000 | 966 | 67.1 |
| 19.8 | 0.000 | 0.000 | 0.000 | 0.000 | 0.000 | 0.113 | 0.000 | 0.000 | 442 | 30.7 |
| 20.0 | 0.000 | 0.000 | 0.000 | 0.000 | 0.000 | 0.003 | 0.000 | 0.000 | 115 | 7.96 |

The peaks at 1.5 keV are below. A peak's place in LAK is the energy that has the same share of the electrons above it.

| Phase | Binding energy (eV) | In LAK (eV) | Height (b/eV per atom) | Made of |
| --- | --- | --- | --- | --- |
| Cs2LiCl3 | 0.4 ± <0.1 | 0.4 | 866 | Cl p 90% |
| Cs2LiCl3 | 5.9 ± 0.1 | 5.8 | 2580 | Cs p 99% |
| Cs2LiCl3 | 12.8 ± 0.2 | 13.0 | 1520 | Cl s 99% |
| Cs2LiCl3 | 19.4 ± 0.1 | 19.3 | 1210 | Cs s 100% |

### CsGaCl4, a competing phase

In r²SCAN, on a 4×3×3 mesh, the highest filled level is at -0.7513 eV. The settings and the last cycles are below, and then, as a sample of VASP's projections, those of the highest filled band at the first k-point. The atoms are 16 Cl, 4 Ga, 4 Cs, in that order.

```
ENCUT = 500
ISMEAR = 0
SIGMA = 0.03
METAGGA = R2SCAN
LORBIT = 1
RWIGS = 1.1 1.22 1.45

       N       E                     dE             d eps       ncg     rms          rms(c)
DAV:  10    -0.291822170676E+03    0.14242E-03   -0.79525E-06  2400   0.255E-02    0.401E-02
DAV:  11    -0.291822170025E+03    0.65127E-06   -0.56307E-06  2400   0.217E-02
   1 F= -.29182217E+03 E0= -.29182217E+03  d E =-.295919E-23

band   100 # energy   -0.75133394 # occ.  2.00000000
ion      s     py     pz     px    dxy    dyz    dz2    dxz  x2-y2  fy3x2   fxyz   fyz2    fz3   fxz2   fzx2    fx3    tot
    1  0.000  0.039  0.000  0.012  0.000  0.000  0.000  0.000  0.000  0.000  0.000  0.000  0.000  0.000  0.000  0.000  0.051
    2  0.000  0.039  0.000  0.012  0.000  0.000  0.000  0.000  0.000  0.000  0.000  0.000  0.000  0.000  0.000  0.000  0.051
    3  0.000  0.039  0.000  0.012  0.000  0.000  0.000  0.000  0.000  0.000  0.000  0.000  0.000  0.000  0.000  0.000  0.051
    4  0.000  0.039  0.000  0.012  0.000  0.000  0.000  0.000  0.000  0.000  0.000  0.000  0.000  0.000  0.000  0.000  0.051
    5  0.000  0.000  0.000  0.041  0.000  0.000  0.000  0.000  0.000  0.000  0.000  0.000  0.000  0.000  0.000  0.000  0.041
    6  0.000  0.000  0.000  0.041  0.000  0.000  0.000  0.000  0.000  0.000  0.000  0.000  0.000  0.000  0.000  0.000  0.041
    7  0.000  0.000  0.000  0.041  0.000  0.000  0.000  0.000  0.000  0.000  0.000  0.000  0.000  0.000  0.000  0.000  0.041
    8  0.000  0.000  0.000  0.041  0.000  0.000  0.000  0.000  0.000  0.000  0.000  0.000  0.000  0.000  0.000  0.000  0.041
    9  0.000  0.039  0.000  0.013  0.000  0.000  0.000  0.000  0.000  0.000  0.000  0.000  0.000  0.000  0.000  0.000  0.052
   10  0.000  0.039  0.000  0.013  0.000  0.000  0.000  0.000  0.000  0.000  0.000  0.000  0.000  0.000  0.000  0.000  0.052
   11  0.000  0.039  0.000  0.013  0.000  0.000  0.000  0.000  0.000  0.000  0.000  0.000  0.000  0.000  0.000  0.000  0.052
   12  0.000  0.039  0.000  0.013  0.000  0.000  0.000  0.000  0.000  0.000  0.000  0.000  0.000  0.000  0.000  0.000  0.052
   13  0.000  0.000  0.000  0.020  0.000  0.000  0.000  0.000  0.000  0.000  0.000  0.000  0.000  0.000  0.000  0.000  0.020
   14  0.000  0.000  0.000  0.020  0.000  0.000  0.000  0.000  0.000  0.000  0.000  0.000  0.000  0.000  0.000  0.000  0.020
   15  0.000  0.000  0.000  0.020  0.000  0.000  0.000  0.000  0.000  0.000  0.000  0.000  0.000  0.000  0.000  0.000  0.020
   16  0.000  0.000  0.000  0.020  0.000  0.000  0.000  0.000  0.000  0.000  0.000  0.000  0.000  0.000  0.000  0.000  0.020
   17  0.000  0.000  0.000  0.000  0.000  0.000  0.000  0.000  0.000  0.000  0.000  0.000  0.000  0.000  0.000  0.000  0.001
   18  0.000  0.000  0.000  0.000  0.000  0.000  0.000  0.000  0.000  0.000  0.000  0.000  0.000  0.000  0.000  0.000  0.001
   19  0.000  0.000  0.000  0.000  0.000  0.000  0.000  0.000  0.000  0.000  0.000  0.000  0.000  0.000  0.000  0.000  0.001
   20  0.000  0.000  0.000  0.000  0.000  0.000  0.000  0.000  0.000  0.000  0.000  0.000  0.000  0.000  0.000  0.000  0.001
   21  0.000  0.000  0.000  0.000  0.000  0.000  0.000  0.000  0.000  0.000  0.000  0.000  0.000  0.000  0.000  0.000  0.000
   22  0.000  0.000  0.000  0.000  0.000  0.000  0.000  0.000  0.000  0.000  0.000  0.000  0.000  0.000  0.000  0.000  0.000
   23  0.000  0.000  0.000  0.000  0.000  0.000  0.000  0.000  0.000  0.000  0.000  0.000  0.000  0.000  0.000  0.000  0.000
   24  0.000  0.000  0.000  0.000  0.000  0.000  0.000  0.000  0.000  0.000  0.000  0.000  0.000  0.000  0.000  0.000  0.000
tot    0.000  0.310  0.002  0.347  0.001  0.000  0.000  0.000  0.000  0.000  0.000  0.000  0.000  0.001  0.000  0.002  0.663
```

In LAK, on a 4×3×3 mesh, the highest filled level is at -0.8116 eV. The settings and the last cycles are below, and then, as a sample of VASP's projections, those of the highest filled band at the first k-point. The atoms are 16 Cl, 4 Ga, 4 Cs, in that order.

```
ENCUT = 500
ISMEAR = 0
SIGMA = 0.03
METAGGA = LAK
LORBIT = 1
RWIGS = 1.1 1.22 1.45

       N       E                     dE             d eps       ncg     rms          rms(c)
DAV:  11     0.160322790727E+03   -0.23238E-03   -0.30594E-05  2536   0.244E-02    0.163E-02
DAV:  12     0.160322768244E+03   -0.22483E-04   -0.29800E-06  2040   0.152E-02
   1 F= 0.16032277E+03 E0= 0.16032277E+03  d E =-.271164E-24

band   100 # energy   -0.81156306 # occ.  2.00000000
ion      s     py     pz     px    dxy    dyz    dz2    dxz  x2-y2  fy3x2   fxyz   fyz2    fz3   fxz2   fzx2    fx3    tot
    1  0.000  0.040  0.000  0.016  0.000  0.000  0.000  0.000  0.000  0.000  0.000  0.000  0.000  0.000  0.000  0.000  0.056
    2  0.000  0.040  0.000  0.016  0.000  0.000  0.000  0.000  0.000  0.000  0.000  0.000  0.000  0.000  0.000  0.000  0.056
    3  0.000  0.040  0.000  0.016  0.000  0.000  0.000  0.000  0.000  0.000  0.000  0.000  0.000  0.000  0.000  0.000  0.056
    4  0.000  0.040  0.000  0.016  0.000  0.000  0.000  0.000  0.000  0.000  0.000  0.000  0.000  0.000  0.000  0.000  0.056
    5  0.000  0.000  0.000  0.036  0.000  0.000  0.000  0.000  0.000  0.000  0.000  0.000  0.000  0.000  0.000  0.000  0.036
    6  0.000  0.000  0.000  0.036  0.000  0.000  0.000  0.000  0.000  0.000  0.000  0.000  0.000  0.000  0.000  0.000  0.036
    7  0.000  0.000  0.000  0.036  0.000  0.000  0.000  0.000  0.000  0.000  0.000  0.000  0.000  0.000  0.000  0.000  0.036
    8  0.000  0.000  0.000  0.036  0.000  0.000  0.000  0.000  0.000  0.000  0.000  0.000  0.000  0.000  0.000  0.000  0.036
    9  0.000  0.040  0.000  0.016  0.000  0.000  0.000  0.000  0.000  0.000  0.000  0.000  0.000  0.000  0.000  0.000  0.057
   10  0.000  0.040  0.000  0.016  0.000  0.000  0.000  0.000  0.000  0.000  0.000  0.000  0.000  0.000  0.000  0.000  0.057
   11  0.000  0.040  0.000  0.016  0.000  0.000  0.000  0.000  0.000  0.000  0.000  0.000  0.000  0.000  0.000  0.000  0.057
   12  0.000  0.040  0.000  0.016  0.000  0.000  0.000  0.000  0.000  0.000  0.000  0.000  0.000  0.000  0.000  0.000  0.057
   13  0.000  0.000  0.000  0.015  0.000  0.000  0.000  0.000  0.000  0.000  0.000  0.000  0.000  0.000  0.000  0.000  0.015
   14  0.000  0.000  0.000  0.015  0.000  0.000  0.000  0.000  0.000  0.000  0.000  0.000  0.000  0.000  0.000  0.000  0.015
   15  0.000  0.000  0.000  0.015  0.000  0.000  0.000  0.000  0.000  0.000  0.000  0.000  0.000  0.000  0.000  0.000  0.015
   16  0.000  0.000  0.000  0.015  0.000  0.000  0.000  0.000  0.000  0.000  0.000  0.000  0.000  0.000  0.000  0.000  0.015
   17  0.000  0.000  0.000  0.000  0.000  0.000  0.000  0.000  0.000  0.000  0.000  0.000  0.000  0.000  0.000  0.000  0.001
   18  0.000  0.000  0.000  0.000  0.000  0.000  0.000  0.000  0.000  0.000  0.000  0.000  0.000  0.000  0.000  0.000  0.001
   19  0.000  0.000  0.000  0.000  0.000  0.000  0.000  0.000  0.000  0.000  0.000  0.000  0.000  0.000  0.000  0.000  0.001
   20  0.000  0.000  0.000  0.000  0.000  0.000  0.000  0.000  0.000  0.000  0.000  0.000  0.000  0.000  0.000  0.000  0.001
   21  0.000  0.000  0.000  0.000  0.000  0.000  0.000  0.000  0.000  0.000  0.000  0.000  0.000  0.000  0.000  0.000  0.000
   22  0.000  0.000  0.000  0.000  0.000  0.000  0.000  0.000  0.000  0.000  0.000  0.000  0.000  0.000  0.000  0.000  0.000
   23  0.000  0.000  0.000  0.000  0.000  0.000  0.000  0.000  0.000  0.000  0.000  0.000  0.000  0.000  0.000  0.000  0.000
   24  0.000  0.000  0.000  0.000  0.000  0.000  0.000  0.000  0.000  0.000  0.000  0.000  0.000  0.000  0.000  0.000  0.000
tot    0.000  0.318  0.003  0.337  0.000  0.000  0.000  0.000  0.000  0.000  0.000  0.000  0.000  0.001  0.000  0.002  0.661
```

The filled states of r²SCAN, per eV and atom, summed from VASP's projections with a Gaussian of standard deviation 0.15 eV, and the two spectra in barns per eV and atom, are below. Rows with next to no filled states are left out.

| Binding energy (eV) | Cl s | Cl p | Cl d | Ga s | Ga p | Ga d | Ga f | Cs s | Cs p | At 1.5 keV | At 6 keV |
| --- | --- | --- | --- | --- | --- | --- | --- | --- | --- | --- | --- |
| -0.4 | 0.000 | 0.003 | 0.000 | 0.000 | 0.000 | 0.000 | 0.000 | 0.000 | 0.000 | 40.1 | 0.427 |
| -0.2 | 0.000 | 0.092 | 0.000 | 0.000 | 0.000 | 0.001 | 0.000 | 0.000 | 0.000 | 168 | 1.8 |
| 0.0 | 0.000 | 0.701 | 0.000 | 0.000 | 0.001 | 0.005 | 0.002 | 0.000 | 0.003 | 423 | 4.58 |
| 0.2 | 0.001 | 1.566 | 0.000 | 0.000 | 0.004 | 0.015 | 0.005 | 0.000 | 0.009 | 685 | 7.53 |
| 0.4 | 0.002 | 1.512 | 0.000 | 0.001 | 0.006 | 0.020 | 0.004 | 0.000 | 0.015 | 792 | 8.93 |
| 0.6 | 0.002 | 1.308 | 0.000 | 0.001 | 0.007 | 0.025 | 0.003 | 0.000 | 0.021 | 767 | 8.95 |
| 0.8 | 0.002 | 1.228 | 0.000 | 0.001 | 0.007 | 0.027 | 0.002 | 0.001 | 0.026 | 680 | 8.19 |
| 1.0 | 0.002 | 0.953 | 0.000 | 0.001 | 0.005 | 0.021 | 0.001 | 0.001 | 0.021 | 530 | 6.52 |
| 1.2 | 0.001 | 0.534 | 0.000 | 0.000 | 0.003 | 0.012 | 0.000 | 0.002 | 0.009 | 331 | 4.11 |
| 1.4 | 0.000 | 0.136 | 0.000 | 0.000 | 0.001 | 0.003 | 0.000 | 0.001 | 0.002 | 163 | 2.06 |
| 1.6 | 0.000 | 0.030 | 0.000 | 0.000 | 0.003 | 0.000 | 0.000 | 0.000 | 0.000 | 117 | 1.61 |
| 1.8 | 0.004 | 0.218 | 0.001 | 0.000 | 0.034 | 0.002 | 0.000 | 0.000 | 0.003 | 215 | 3.16 |
| 2.0 | 0.012 | 0.613 | 0.004 | 0.000 | 0.095 | 0.006 | 0.000 | 0.000 | 0.011 | 370 | 5.52 |
| 2.2 | 0.013 | 0.727 | 0.004 | 0.001 | 0.113 | 0.007 | 0.000 | 0.000 | 0.018 | 442 | 6.68 |
| 2.4 | 0.008 | 0.575 | 0.003 | 0.002 | 0.089 | 0.007 | 0.000 | 0.000 | 0.015 | 380 | 5.75 |
| 2.6 | 0.003 | 0.313 | 0.001 | 0.001 | 0.048 | 0.004 | 0.000 | 0.000 | 0.007 | 237 | 3.56 |
| 2.8 | 0.001 | 0.064 | 0.000 | 0.000 | 0.010 | 0.001 | 0.000 | 0.000 | 0.001 | 102 | 1.51 |
| 3.0 | 0.000 | 0.004 | 0.000 | 0.000 | 0.001 | 0.000 | 0.000 | 0.000 | 0.000 | 28.1 | 0.412 |
| 4.2 | 0.001 | 0.003 | 0.000 | 0.002 | 0.000 | 0.000 | 0.000 | 0.000 | 0.001 | 52.6 | 2.02 |
| 4.4 | 0.013 | 0.057 | 0.001 | 0.041 | 0.000 | 0.000 | 0.000 | 0.000 | 0.011 | 158 | 6.07 |
| 4.6 | 0.046 | 0.211 | 0.004 | 0.150 | 0.000 | 0.000 | 0.001 | 0.000 | 0.044 | 270 | 10.4 |
| 4.8 | 0.040 | 0.191 | 0.004 | 0.134 | 0.000 | 0.000 | 0.001 | 0.000 | 0.045 | 288 | 11.3 |
| 5.0 | 0.010 | 0.053 | 0.001 | 0.036 | 0.000 | 0.000 | 0.000 | 0.000 | 0.018 | 324 | 14.2 |
| 5.2 | 0.001 | 0.008 | 0.000 | 0.004 | 0.000 | 0.000 | 0.000 | 0.000 | 0.184 | 696 | 33.2 |
| 5.4 | 0.004 | 0.029 | 0.000 | 0.008 | 0.001 | 0.000 | 0.000 | 0.000 | 1.258 | 1320 | 63.6 |
| 5.6 | 0.005 | 0.050 | 0.000 | 0.017 | 0.001 | 0.000 | 0.000 | 0.000 | 1.675 | 1460 | 70.5 |
| 5.8 | 0.001 | 0.017 | 0.000 | 0.007 | 0.000 | 0.000 | 0.000 | 0.000 | 0.440 | 894 | 43.2 |
| 6.0 | 0.000 | 0.001 | 0.000 | 0.000 | 0.000 | 0.000 | 0.000 | 0.000 | 0.023 | 302 | 14.6 |
| 12.0 | 0.005 | 0.000 | 0.000 | 0.000 | 0.000 | 0.007 | 0.000 | 0.000 | 0.000 | 301 | 5.06 |
| 12.2 | 0.132 | 0.000 | 0.000 | 0.000 | 0.002 | 0.214 | 0.000 | 0.000 | 0.000 | 1010 | 16.8 |
| 12.4 | 0.694 | 0.002 | 0.000 | 0.000 | 0.011 | 1.148 | 0.000 | 0.000 | 0.000 | 1860 | 30.8 |
| 12.6 | 0.680 | 0.003 | 0.000 | 0.000 | 0.011 | 1.161 | 0.000 | 0.000 | 0.000 | 2030 | 31.5 |
| 12.8 | 0.127 | 0.001 | 0.000 | 0.000 | 0.002 | 0.420 | 0.000 | 0.000 | 0.000 | 1700 | 20.1 |
| 13.0 | 0.004 | 0.002 | 0.000 | 0.000 | 0.000 | 1.317 | 0.000 | 0.000 | 0.000 | 1640 | 11.7 |
| 13.2 | 0.000 | 0.002 | 0.000 | 0.000 | 0.000 | 1.460 | 0.000 | 0.000 | 0.000 | 1440 | 7.97 |
| 13.4 | 0.000 | 0.000 | 0.000 | 0.000 | 0.000 | 0.275 | 0.000 | 0.000 | 0.000 | 848 | 5.63 |
| 13.6 | 0.012 | 0.000 | 0.000 | 0.001 | 0.000 | 0.014 | 0.000 | 0.000 | 0.000 | 620 | 10.7 |
| 13.8 | 0.290 | 0.005 | 0.001 | 0.011 | 0.003 | 0.160 | 0.001 | 0.000 | 0.000 | 1290 | 30.8 |
| 14.0 | 1.361 | 0.022 | 0.003 | 0.041 | 0.018 | 0.873 | 0.002 | 0.000 | 0.000 | 2260 | 54.4 |
| 14.2 | 1.283 | 0.020 | 0.003 | 0.031 | 0.018 | 0.898 | 0.002 | 0.001 | 0.000 | 2240 | 53.3 |
| 14.4 | 0.249 | 0.004 | 0.001 | 0.005 | 0.004 | 0.178 | 0.000 | 0.000 | 0.000 | 1220 | 28.9 |
| 14.6 | 0.010 | 0.000 | 0.000 | 0.000 | 0.000 | 0.007 | 0.000 | 0.000 | 0.000 | 369 | 8.68 |
| 18.6 | 0.000 | 0.000 | 0.000 | 0.000 | 0.000 | 0.000 | 0.000 | 0.022 | 0.000 | 183 | 12.7 |
| 18.8 | 0.000 | 0.000 | 0.000 | 0.000 | 0.000 | 0.000 | 0.000 | 0.317 | 0.000 | 464 | 32.2 |
| 19.0 | 0.000 | 0.000 | 0.000 | 0.000 | 0.000 | 0.000 | 0.000 | 0.784 | 0.000 | 636 | 44.1 |
| 19.2 | 0.000 | 0.000 | 0.000 | 0.000 | 0.000 | 0.000 | 0.000 | 0.328 | 0.000 | 470 | 32.6 |
| 19.4 | 0.000 | 0.000 | 0.000 | 0.000 | 0.000 | 0.000 | 0.000 | 0.023 | 0.000 | 188 | 13 |

The peaks at 1.5 keV are below. A peak's place in LAK is the energy that has the same share of the electrons above it.

| Phase | Binding energy (eV) | In LAK (eV) | Height (b/eV per atom) | Made of |
| --- | --- | --- | --- | --- |
| CsGaCl4 | 0.4 ± <0.1 | 0.4 | 792 | Cl p 93% |
| CsGaCl4 | 2.2 ± <0.1 | 2.2 | 442 | Cl p 71%, Ga p 19% |
| CsGaCl4 | 5.5 ± 0.1 | 5.4 | 1490 | Cs p 98% |
| CsGaCl4 | 12.5 ± 0.1 | 12.6 | 2060 | Ga d 64%, Cl s 36% |
| CsGaCl4 | 14.1 ± 0.1 | 14.2 | 2420 | Cl s 59%, Ga d 39% |
| CsGaCl4 | 19.0 ± 0.1 | 18.9 | 636 | Cs s 100% |

### Cu, a competing phase

In r²SCAN, on a 18×18×18 mesh, the Fermi level is at 5.5950 eV. The settings and the last cycles are below, and then, as a sample of VASP's projections, those of the highest filled band at the first k-point. The atoms are 1 Cu, in that order.

```
ENCUT = 500
ISMEAR = 0
SIGMA = 0.1
METAGGA = R2SCAN
LORBIT = 1
RWIGS = 1.32

       N       E                     dE             d eps       ncg     rms          rms(c)
DAV:   6    -0.108627032731E+02   -0.37436E-05   -0.41282E-05  6180   0.740E-02    0.270E-03
DAV:   7    -0.108627035089E+02   -0.23582E-06   -0.49314E-07  4000   0.890E-03
   1 F= -.10862704E+02 E0= -.10861914E+02  d E =-.157971E-02

band     6 # energy    3.25963702 # occ.  2.00000000
ion      s     py     pz     px    dxy    dyz    dz2    dxz  x2-y2  fy3x2   fxyz   fyz2    fz3   fxz2   fzx2    fx3    tot
    1  0.000  0.000  0.000  0.000  0.000  0.000  0.000  0.000  0.985  0.000  0.000  0.000  0.000  0.000  0.000  0.000  0.985
```

In LAK, on a 18×18×18 mesh, the Fermi level is at 6.0585 eV. The settings and the last cycles are below, and then, as a sample of VASP's projections, those of the highest filled band at the first k-point. The atoms are 1 Cu, in that order.

```
ENCUT = 500
ISMEAR = 0
SIGMA = 0.1
METAGGA = LAK
LORBIT = 1
RWIGS = 1.32

       N       E                     dE             d eps       ncg     rms          rms(c)
DAV:   9     0.114092402642E+02    0.53874E-05   -0.49667E-07  2905   0.930E-03    0.500E-04
DAV:  10     0.114092402618E+02   -0.23604E-08   -0.73793E-08  2775   0.429E-03
   1 F= 0.11409240E+02 E0= 0.11410015E+02  d E =-.154928E-02

band     6 # energy    3.70231202 # occ.  2.00000000
ion      s     py     pz     px    dxy    dyz    dz2    dxz  x2-y2  fy3x2   fxyz   fyz2    fz3   fxz2   fzx2    fx3    tot
    1  0.000  0.000  0.000  0.000  0.000  0.000  0.000  0.000  0.985  0.000  0.000  0.000  0.000  0.000  0.000  0.000  0.985
```

The filled states of r²SCAN, per eV and atom, summed from VASP's projections with a Gaussian of standard deviation 0.15 eV, and the two spectra in barns per eV and atom, are below. Rows with next to no filled states are left out.

| Binding energy (eV) | Cu s | Cu p | Cu d | Cu f | At 1.5 keV | At 6 keV |
| --- | --- | --- | --- | --- | --- | --- |
| -0.4 | 0.000 | 0.001 | 0.001 | 0.000 | 14.9 | 0.205 |
| -0.2 | 0.004 | 0.009 | 0.019 | 0.000 | 53.5 | 0.726 |
| 0.0 | 0.019 | 0.040 | 0.103 | 0.001 | 119 | 1.59 |
| 0.2 | 0.035 | 0.060 | 0.192 | 0.001 | 174 | 2.3 |
| 0.4 | 0.028 | 0.058 | 0.166 | 0.001 | 192 | 2.47 |
| 0.6 | 0.023 | 0.054 | 0.149 | 0.001 | 202 | 2.44 |
| 0.8 | 0.028 | 0.053 | 0.235 | 0.001 | 232 | 2.53 |
| 1.0 | 0.028 | 0.042 | 0.274 | 0.001 | 286 | 2.67 |
| 1.2 | 0.020 | 0.033 | 0.255 | 0.001 | 485 | 3.4 |
| 1.4 | 0.022 | 0.032 | 0.834 | 0.001 | 1050 | 5.81 |
| 1.6 | 0.017 | 0.025 | 2.567 | 0.003 | 1880 | 9.46 |
| 1.8 | 0.011 | 0.024 | 3.670 | 0.006 | 2470 | 12 |
| 2.0 | 0.011 | 0.031 | 3.140 | 0.008 | 2570 | 12.4 |
| 2.2 | 0.012 | 0.042 | 2.909 | 0.010 | 2460 | 12.1 |
| 2.4 | 0.012 | 0.052 | 2.998 | 0.011 | 2360 | 11.8 |
| 2.6 | 0.013 | 0.068 | 2.666 | 0.010 | 2280 | 11.6 |
| 2.8 | 0.016 | 0.078 | 2.562 | 0.010 | 2300 | 12 |
| 3.0 | 0.021 | 0.100 | 3.102 | 0.010 | 2450 | 13 |
| 3.2 | 0.028 | 0.132 | 3.177 | 0.011 | 2480 | 13.4 |
| 3.4 | 0.025 | 0.140 | 2.745 | 0.012 | 2290 | 12.6 |
| 3.6 | 0.017 | 0.129 | 2.333 | 0.011 | 1980 | 10.9 |
| 3.8 | 0.009 | 0.106 | 1.917 | 0.009 | 1690 | 9.26 |
| 4.0 | 0.007 | 0.093 | 1.678 | 0.007 | 1510 | 8.35 |
| 4.2 | 0.016 | 0.096 | 1.689 | 0.006 | 1440 | 8.39 |
| 4.4 | 0.041 | 0.093 | 1.731 | 0.005 | 1390 | 8.86 |
| 4.6 | 0.071 | 0.080 | 1.500 | 0.004 | 1240 | 9.09 |
| 4.8 | 0.098 | 0.070 | 1.057 | 0.003 | 1020 | 9.02 |
| 5.0 | 0.129 | 0.076 | 0.810 | 0.002 | 817 | 8.85 |
| 5.2 | 0.136 | 0.065 | 0.638 | 0.001 | 645 | 8.42 |
| 5.4 | 0.132 | 0.059 | 0.406 | 0.001 | 483 | 7.65 |
| 5.6 | 0.133 | 0.062 | 0.232 | 0.001 | 340 | 6.62 |
| 5.8 | 0.101 | 0.048 | 0.120 | 0.000 | 231 | 5.45 |
| 6.0 | 0.082 | 0.037 | 0.067 | 0.000 | 167 | 4.63 |
| 6.2 | 0.093 | 0.040 | 0.054 | 0.000 | 139 | 4.39 |
| 6.4 | 0.098 | 0.040 | 0.041 | 0.000 | 122 | 4.18 |
| 6.6 | 0.076 | 0.029 | 0.026 | 0.000 | 103 | 3.72 |
| 6.8 | 0.064 | 0.022 | 0.017 | 0.000 | 88.8 | 3.41 |
| 7.0 | 0.082 | 0.027 | 0.016 | 0.000 | 85.2 | 3.43 |
| 7.2 | 0.079 | 0.024 | 0.012 | 0.000 | 80.6 | 3.36 |
| 7.4 | 0.068 | 0.019 | 0.008 | 0.000 | 70.8 | 3.04 |
| 7.6 | 0.055 | 0.014 | 0.005 | 0.000 | 63.2 | 2.8 |
| 7.8 | 0.067 | 0.015 | 0.005 | 0.000 | 61.4 | 2.79 |
| 8.0 | 0.071 | 0.015 | 0.004 | 0.000 | 58.7 | 2.72 |
| 8.2 | 0.051 | 0.010 | 0.002 | 0.000 | 51.8 | 2.45 |
| 8.4 | 0.050 | 0.008 | 0.001 | 0.000 | 47.2 | 2.28 |
| 8.6 | 0.059 | 0.008 | 0.001 | 0.000 | 45.2 | 2.21 |
| 8.8 | 0.047 | 0.006 | 0.001 | 0.000 | 40.8 | 2.03 |
| 9.0 | 0.040 | 0.004 | 0.000 | 0.000 | 36 | 1.81 |
| 9.2 | 0.044 | 0.004 | 0.000 | 0.000 | 32.2 | 1.64 |
| 9.4 | 0.033 | 0.002 | 0.000 | 0.000 | 27.5 | 1.42 |
| 9.6 | 0.029 | 0.001 | 0.000 | 0.000 | 21.8 | 1.14 |
| 9.8 | 0.021 | 0.001 | 0.000 | 0.000 | 15.2 | 0.799 |
| 10.0 | 0.009 | 0.000 | 0.000 | 0.000 | 8.38 | 0.443 |

The peaks at 1.5 keV are below. A peak's place in LAK is the energy that has the same share of the electrons above it.

| Phase | Binding energy (eV) | In LAK (eV) | Height (b/eV per atom) | Made of |
| --- | --- | --- | --- | --- |
| Cu | 1.9 ± <0.1 | 1.9 | 2570 | Cu d 99% |
| Cu | 3.1 ± <0.1 | 3.1 | 2490 | Cu d 96% |

### Ag, a competing phase

In r²SCAN, on a 16×16×16 mesh, the Fermi level is at 7.2713 eV. The settings and the last cycles are below, and then, as a sample of VASP's projections, those of the highest filled band at the first k-point. The atoms are 1 Ag, in that order.

```
ENCUT = 500
ISMEAR = 0
SIGMA = 0.1
METAGGA = R2SCAN
LORBIT = 1
RWIGS = 1.45

       N       E                     dE             d eps       ncg     rms          rms(c)
DAV:   5    -0.192474583659E+02   -0.13212E-04   -0.15757E-05  7764   0.377E-02    0.777E-03
DAV:   6    -0.192474593027E+02   -0.93680E-06   -0.33962E-07  4522   0.669E-03
   1 F= -.19247459E+02 E0= -.19246684E+02  d E =-.155129E-02

band    10 # energy    3.18811588 # occ.  2.00000000
ion      s     py     pz     px    dxy    dyz    dz2    dxz  x2-y2  fy3x2   fxyz   fyz2    fz3   fxz2   fzx2    fx3    tot
    1  0.000  0.000  0.000  0.000  0.000  0.000  0.785  0.000  0.180  0.000  0.000  0.000  0.000  0.000  0.000  0.000  0.965
```

In LAK, on a 16×16×16 mesh, the Fermi level is at 7.8299 eV. The settings and the last cycles are below, and then, as a sample of VASP's projections, those of the highest filled band at the first k-point. The atoms are 1 Ag, in that order.

```
ENCUT = 500
ISMEAR = 0
SIGMA = 0.1
METAGGA = LAK
LORBIT = 1
RWIGS = 1.45

       N       E                     dE             d eps       ncg     rms          rms(c)
DAV:   6     0.293443844492E+02    0.12172E-04   -0.10896E-05  7490   0.455E-02    0.187E-03
DAV:   7     0.293443853566E+02    0.90743E-06   -0.36169E-07  3864   0.619E-03
   1 F= 0.29344385E+02 E0= 0.29345127E+02  d E =-.148283E-02

band    10 # energy    3.46076257 # occ.  2.00000000
ion      s     py     pz     px    dxy    dyz    dz2    dxz  x2-y2  fy3x2   fxyz   fyz2    fz3   fxz2   fzx2    fx3    tot
    1  0.000  0.000  0.000  0.000  0.000  0.000  0.286  0.000  0.680  0.000  0.000  0.000  0.000  0.000  0.000  0.000  0.966
```

The filled states of r²SCAN, per eV and atom, summed from VASP's projections with a Gaussian of standard deviation 0.15 eV, and the two spectra in barns per eV and atom, are below. Rows with next to no filled states are left out.

| Binding energy (eV) | Ag s | Ag p | Ag d | Ag f | At 1.5 keV | At 6 keV |
| --- | --- | --- | --- | --- | --- | --- |
| -0.4 | 0.000 | 0.001 | 0.000 | 0.000 | 16.5 | 0.442 |
| -0.2 | 0.005 | 0.010 | 0.008 | 0.000 | 58.4 | 1.55 |
| 0.0 | 0.021 | 0.040 | 0.034 | 0.001 | 138 | 3.63 |
| 0.2 | 0.045 | 0.078 | 0.072 | 0.001 | 231 | 5.98 |
| 0.4 | 0.066 | 0.090 | 0.107 | 0.001 | 274 | 7 |
| 0.6 | 0.049 | 0.055 | 0.077 | 0.001 | 235 | 5.95 |
| 0.8 | 0.024 | 0.027 | 0.035 | 0.000 | 174 | 4.42 |
| 1.0 | 0.030 | 0.036 | 0.042 | 0.001 | 161 | 4.07 |
| 1.2 | 0.035 | 0.041 | 0.056 | 0.001 | 200 | 4.83 |
| 1.4 | 0.045 | 0.042 | 0.087 | 0.001 | 266 | 6.06 |
| 1.6 | 0.065 | 0.058 | 0.138 | 0.001 | 302 | 6.68 |
| 1.8 | 0.046 | 0.039 | 0.100 | 0.000 | 256 | 5.58 |
| 2.0 | 0.019 | 0.015 | 0.037 | 0.000 | 182 | 3.93 |
| 2.2 | 0.022 | 0.016 | 0.044 | 0.000 | 186 | 3.81 |
| 2.4 | 0.036 | 0.027 | 0.096 | 0.001 | 295 | 5.47 |
| 2.6 | 0.053 | 0.035 | 0.188 | 0.001 | 521 | 8.31 |
| 2.8 | 0.035 | 0.022 | 0.222 | 0.000 | 1140 | 15 |
| 3.0 | 0.012 | 0.009 | 0.840 | 0.001 | 2620 | 31.6 |
| 3.2 | 0.022 | 0.015 | 2.489 | 0.003 | 4600 | 54.6 |
| 3.4 | 0.031 | 0.026 | 3.163 | 0.006 | 5780 | 68.4 |
| 3.6 | 0.021 | 0.028 | 2.532 | 0.007 | 5810 | 68.9 |
| 3.8 | 0.022 | 0.036 | 2.438 | 0.008 | 5640 | 67.2 |
| 4.0 | 0.031 | 0.048 | 2.686 | 0.010 | 5710 | 68.4 |
| 4.2 | 0.031 | 0.055 | 2.706 | 0.011 | 5710 | 68.8 |
| 4.4 | 0.034 | 0.065 | 2.427 | 0.010 | 5620 | 68.1 |
| 4.6 | 0.046 | 0.075 | 2.443 | 0.010 | 5830 | 71 |
| 4.8 | 0.057 | 0.085 | 3.088 | 0.010 | 6210 | 75.7 |
| 5.0 | 0.048 | 0.072 | 2.986 | 0.008 | 6110 | 74.4 |
| 5.2 | 0.043 | 0.057 | 2.378 | 0.007 | 5510 | 67 |
| 5.4 | 0.040 | 0.060 | 2.202 | 0.007 | 4920 | 60.2 |
| 5.6 | 0.041 | 0.065 | 2.013 | 0.007 | 4600 | 56.9 |
| 5.8 | 0.068 | 0.063 | 1.920 | 0.006 | 4610 | 58.4 |
| 6.0 | 0.136 | 0.066 | 2.256 | 0.007 | 4880 | 63.6 |
| 6.2 | 0.218 | 0.065 | 2.462 | 0.006 | 4820 | 64.6 |
| 6.4 | 0.215 | 0.043 | 1.894 | 0.004 | 3930 | 54.2 |
| 6.6 | 0.165 | 0.022 | 1.011 | 0.001 | 2480 | 35.6 |
| 6.8 | 0.093 | 0.010 | 0.296 | 0.000 | 1160 | 18.1 |
| 7.0 | 0.061 | 0.006 | 0.035 | 0.000 | 398 | 7.7 |
| 7.2 | 0.053 | 0.004 | 0.004 | 0.000 | 115 | 3.57 |
| 7.4 | 0.039 | 0.002 | 0.001 | 0.000 | 43 | 2.21 |
| 7.6 | 0.032 | 0.001 | 0.000 | 0.000 | 24.6 | 1.53 |
| 7.8 | 0.018 | 0.000 | 0.000 | 0.000 | 14.5 | 0.94 |

The peaks at 1.5 keV are below. A peak's place in LAK is the energy that has the same share of the electrons above it.

| Phase | Binding energy (eV) | In LAK (eV) | Height (b/eV per atom) | Made of |
| --- | --- | --- | --- | --- |
| Ag | 4.9 ± 0.2 | 5.1 | 6250 | Ag d 98% |
| Ag | 6.1 ± 0.2 | 6.3 | 4940 | Ag d 97% |

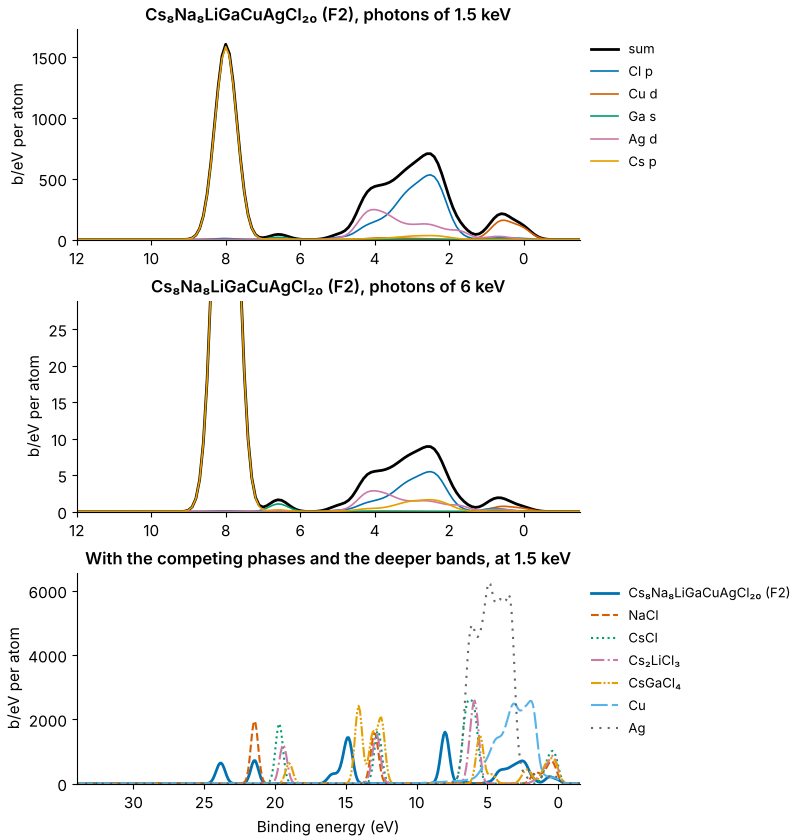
The valence photoemission of Cs8Na8LiGaCuAgCl20 (F2) in r²SCAN without spin–orbit coupling, by orbital at two photon energies, and beside its competing phases. Each crystal's energies are counted from its own valence top, or Fermi level if it has no gap, and lines are drawn 0.6 eV wide. The first two panels are scaled to the upper band, so a deeper peak may run off them.

### Wall times

Each is the whole time from the start to the converged result. Like runs can differ several times over from one machine to another.

```
VASP, r²SCAN, valence states, Cs8Na8LiGaCuAgCl20 (F2-1), 40 atoms, 500 eV, 3×3×3 k-points: 24.3 min on 16 virtual CPU cores (Intel(R) Xeon(R) Processor @ 2.80GHz)
VASP, LAK, valence states, Cs8Na8LiGaCuAgCl20 (F2-1), 40 atoms, 500 eV, 3×3×3 k-points: 26.2 min on 16 virtual CPU cores (Intel(R) Xeon(R) Processor)
VASP, r²SCAN, valence states, NaCl, 2 atoms, 500 eV, 9×9×9 k-points: 0.23 min on 16 virtual CPU cores (AMD EPYC)
VASP, LAK, valence states, NaCl, 2 atoms, 500 eV, 9×9×9 k-points: 0.23 min on 16 virtual CPU cores (Intel(R) Xeon(R) Processor)
VASP, r²SCAN, valence states, CsCl, 2 atoms, 500 eV, 7×7×7 k-points: 0.73 min on 16 virtual CPU cores (Intel(R) Xeon(R) Processor)
VASP, LAK, valence states, CsCl, 2 atoms, 500 eV, 7×7×7 k-points: 0.22 min on 16 virtual CPU cores (AMD EPYC)
VASP, r²SCAN, valence states, Cs2LiCl3, 24 atoms, 500 eV, 5×4×2 k-points: 7.2 min on 16 virtual CPU cores (AMD EPYC)
VASP, LAK, valence states, Cs2LiCl3, 24 atoms, 500 eV, 5×4×2 k-points: 7.2 min on 16 virtual CPU cores (AMD EPYC)
VASP, r²SCAN, valence states, CsGaCl4, 24 atoms, 500 eV, 4×3×3 k-points: 4.8 min on 16 virtual CPU cores (AMD EPYC)
VASP, LAK, valence states, CsGaCl4, 24 atoms, 500 eV, 4×3×3 k-points: 5.1 min on 16 virtual CPU cores (Intel(R) Xeon(R) Processor)
VASP, r²SCAN, valence states, Cu, 1 atoms, 500 eV, 18×18×18 k-points: 0.23 min on 16 virtual CPU cores (Intel(R) Xeon(R) Processor)
VASP, LAK, valence states, Cu, 1 atoms, 500 eV, 18×18×18 k-points: 0.35 min on 16 virtual CPU cores (AMD EPYC)
VASP, r²SCAN, valence states, Ag, 1 atoms, 500 eV, 16×16×16 k-points: 0.22 min on 16 virtual CPU cores (AMD EPYC)
VASP, LAK, valence states, Ag, 1 atoms, 500 eV, 16×16×16 k-points: 0.13 min on 16 virtual CPU cores (AMD EPYC)
```

## X-ray absorption at the K edges of Cs8Na8LiGaCuAgCl20, polymorph F2

At a K edge an X-ray lifts a 1s electron into the empty states that have p character at the same atom. The edge's place follows the atom's charge, and its shape the neighbours' arrangement, so it is a fingerprint of the site that needs no long-range order. An electron-loss spectrum at small angles has the same shape.

The hole pulls those states down, so it is put in. For each absorbing site a supercell is converged in r²SCAN at a cutoff of 450 eV, with the atoms held and one electron taken from that atom's 1s shell. With that density held, many more bands are found on a mesh at least as fine, and VASP sums the dipole transitions into the imaginary permittivity ε₂. It prints that multiplied by the factor CH_AMPLIFICATION, and the cross-section is σ = ωε₂V/c, with V the supercell's volume.

A transition's energy is the cost of making the hole, plus the empty level's own energy, which in a metal is counted from the Fermi level. That holds a constant of the absorber's PAW file, so only differences between crystals have meaning. The absorbing atom can have a fuller PAW file than the others, with its hole or without, so one supercell's energy and count of electrons can differ from one absorbing element to the next. The holes are made on sites that are picked to differ in the ground state's core levels and in neighbours, and each stands for the sites that are most like it in both. Quadrupole transitions, spin–orbit coupling, vibrations, multiplets and the hole's lifetime are left out.

Ordering of polymorph F2: F2-1, P1, 40 atoms, standing for orderings with 95% of the polymorph's weight at 300 K. Taken as metals: Cu, Ag.

For reference, NaCl, CsCl, Cs2LiCl3, CsGaCl4, Cu and Ag are relaxed in the same way and put through the same calculation. They made up the lowest mixture of competing phases at 0 K in the learned potential of the structure search. DFT may favour another mixture, so a sample that split could hold other phases, with other spectra.

### Cs8Na8LiGaCuAgCl20, polymorph F2, ordering F2-1

Within 0.02 Å its space group is P1, and its cell of 40 atoms has these vectors in Å, which fix x, y and z: a₁ = (9.1861, -0.0519, -0.0817); a₂ = (-0.2431, 10.2373, -0.0519); a₃ = (-3.6626, -2.6181, 12.3761). Each atom's number in VASP's tables for this cell (a supercell has its own), its site and its fractional coordinates are:

(This output is printed above, under “Field gradients at the nuclei of Cs8Na8LiGaCuAgCl20, polymorph F2”.)

(This table is printed above, under “NMR shieldings of Cs8Na8LiGaCuAgCl20, polymorph F2”.)

Its holes are made in a supercell of 80 atoms, in which a hole's images lie at least 13.6 Å away. The electron leaves the cell, whose charge a uniform background cancels.

With this electronic permittivity, from r²SCAN for independent particles, the images' energy is 0.544 eV.

```
  frequency dependent      REAL DIELECTRIC FUNCTION (independent particle, no local field effects) density-density
     E(ev)        X           Y           Z
  ------------------------------------------------
    0.000000    2.845987    2.879316    2.868747
```

Only the diagonal is shown and used.

A hole in Li1's 1s shell, on a 2×2×2 mesh. The settings with the hole are below, and then the last cycles without it and with it.

(This output is printed above, under “Core-level photoemission of Cs8Na8LiGaCuAgCl20, polymorph F2”.)

The transitions use 1560 bands on a 2×2×2 mesh, and are amplified 90 times. These are VASP's rows round the strongest, with the energy in eV on its own scale and ε₂ along xx, yy and zz, cut of the off-diagonal columns, which aren't used:

```
     57.376743591211      0.220029325291      0.037448684971      0.101014667676
     57.394835805873      0.467531363950      0.058639802561      0.141387094667
     57.412928020535      0.898035851595      0.089738134413      0.235842495978
     57.431020235198      1.467761884750      0.121051734671      0.393671050947
     57.449112449860      2.015639175956      0.144231464577      0.597059457160
     57.467204664522      2.324469691185      0.153095624293      0.791519890389
     57.485296879185      2.257719895818      0.143355745020      0.910168605709
     57.503389093847      1.866550305391      0.116331177526      0.926254997897
     57.521481308509      1.363944832081      0.082338864218      0.877489585242
     57.539573523172      0.972136614866      0.055587681841      0.829902763555
     57.557665737834      0.773641151560      0.044109131476      0.820612351663
     57.575757952496      0.696999574974      0.045546515112      0.834236794720
     57.593850167159      0.627988589051      0.051880667311      0.823323100925
```

In the strongest row the mean of xx, yy and zz is 1.1, so before any further broadening σ = 57.5 eV × (1.1/90) × 2319 Å³/(ħc = 1973.3 eV Å) = 82.8 Mb, as 1 Å² is 100 Mb. The table's scale differs from the bands' by a constant, and on theirs that row is at 5.27 eV.

With the PAW file's arbitrary constant, the hole changes the energy by (-937.641) − (-944.813) = 7.172 eV, and the lowest empty level is at 4.143 eV. So on the scale with that constant, which isn't the photon's energy, the transitions begin at 11.316 eV. This site stands for Li1.

A hole in Na1's 1s shell, on a 2×2×2 mesh. The settings with the hole are below, and then the last cycles without it and with it.

(This output is printed above, under “Core-level photoemission of Cs8Na8LiGaCuAgCl20, polymorph F2”.)

The transitions use 1560 bands on a 2×2×2 mesh, and are amplified 40000 times. These are VASP's rows round the strongest, with the energy in eV on its own scale and ε₂ along xx, yy and zz, cut of the off-diagonal columns, which aren't used:

```
   1038.528774232591      0.003010664408      0.018907211245      0.055199584961
   1038.554222668087      0.004147427881      0.020393336348      0.048694296225
   1038.579671103582      0.011590682531      0.049138036627      0.070931470290
   1038.605119539078      0.034159304843      0.139651332278      0.177568202492
   1038.630567974574      0.073490701438      0.287892609868      0.384000083009
   1038.656016410070      0.112535661319      0.413745760159      0.603592326845
   1038.681464845565      0.123710418207      0.418266402499      0.679116360162
   1038.706913281061      0.099714135222      0.298798758888      0.556398903085
   1038.732361716557      0.064599251607      0.162251856725      0.361995275349
   1038.757810152053      0.039248825020      0.088244778579      0.212077007383
   1038.783258587549      0.024363689860      0.063387229767      0.114582379856
   1038.808707023044      0.016561476537      0.055270211806      0.057811838444
   1038.834155458540      0.012384188595      0.051705630099      0.034306052952
```

In the strongest row the mean of xx, yy and zz is 0.407, so before any further broadening σ = 1038.7 eV × (0.407/40000) × 2319 Å³/(ħc = 1973.3 eV Å) = 1.24 Mb, as 1 Å² is 100 Mb. The table's scale differs from the bands' by a constant, and on theirs that row is at 4.93 eV.

With the PAW file's arbitrary constant, the hole changes the energy by (-1127.267) − (-944.791) = -182.475 eV, and the lowest empty level is at 2.923 eV. So on the scale with that constant, which isn't the photon's energy, the transitions begin at -179.552 eV. This site stands for Na1, Na4, Na6.

A hole in Na2's 1s shell, on a 2×2×2 mesh. The settings with the hole are below, and then the last cycles without it and with it.

(This output is printed above, under “Core-level photoemission of Cs8Na8LiGaCuAgCl20, polymorph F2”.)

The transitions use 1560 bands on a 2×2×2 mesh, and are amplified 40000 times. These are VASP's rows round the strongest, with the energy in eV on its own scale and ε₂ along xx, yy and zz, cut of the off-diagonal columns, which aren't used:

```
   1039.392476549635      0.035260887195      0.040652702335      0.163790280147
   1039.417894957929      0.039300281983      0.062293101353      0.161099589762
   1039.443313366224      0.035537982227      0.070988800129      0.165453964589
   1039.468731774518      0.028012741202      0.061095221300      0.178735336143
   1039.494150182812      0.028653254393      0.048510755609      0.248920203618
   1039.519568591106      0.037914713645      0.045719309417      0.372955921100
   1039.544986999401      0.046030437190      0.046512068511      0.442768240418
   1039.570405407695      0.046867421401      0.042387981447      0.390827657890
   1039.595823815989      0.043358406120      0.039095873607      0.283030662933
   1039.621242224283      0.041454795260      0.044451937479      0.205615881485
   1039.646660632578      0.041947529513      0.055797361126      0.178003442491
   1039.672079040872      0.039719883299      0.066671274300      0.184547574810
   1039.697497449166      0.033449715247      0.076632695135      0.199367041032
```

In the strongest row the mean of xx, yy and zz is 0.178, so before any further broadening σ = 1039.5 eV × (0.178/40000) × 2319 Å³/(ħc = 1973.3 eV Å) = 0.545 Mb, as 1 Å² is 100 Mb. The table's scale differs from the bands' by a constant, and on theirs that row is at 5.80 eV.

With the PAW file's arbitrary constant, the hole changes the energy by (-1127.454) − (-944.794) = -182.660 eV, and the lowest empty level is at 3.199 eV. So on the scale with that constant, which isn't the photon's energy, the transitions begin at -179.461 eV. This site stands for Na2.

A hole in Na3's 1s shell, on a 2×2×2 mesh. The settings with the hole are below, and then the last cycles without it and with it.

(This output is printed above, under “Core-level photoemission of Cs8Na8LiGaCuAgCl20, polymorph F2”.)

The transitions use 1560 bands on a 2×2×2 mesh, and are amplified 40000 times. These are VASP's rows round the strongest, with the energy in eV on its own scale and ε₂ along xx, yy and zz, cut of the off-diagonal columns, which aren't used:

```
   1039.200639245166      0.010363296704      0.428077064633      0.430310711949
   1039.226137772783      0.012984070661      0.358987220582      0.338220217494
   1039.251636300401      0.028881456863      0.297526480052      0.310819876590
   1039.277134828018      0.072953440792      0.227354031761      0.360187159455
   1039.302633355635      0.154152272942      0.180859705114      0.457539915697
   1039.328131883252      0.241930864635      0.186940173384      0.537295443207
   1039.353630410869      0.272459764198      0.198426684138      0.515577187487
   1039.379128938486      0.230425433215      0.182627190495      0.388465652607
   1039.404627466103      0.173878281318      0.173922116598      0.252155346830
   1039.430125993720      0.141987824858      0.190661056030      0.173248386290
   1039.455624521337      0.124283295179      0.199617183504      0.124619384657
   1039.481123048954      0.106424422470      0.180589155534      0.079899820592
   1039.506621576571      0.085300032092      0.154216500360      0.051610741170
```

In the strongest row the mean of xx, yy and zz is 0.329, so before any further broadening σ = 1039.4 eV × (0.329/40000) × 2319 Å³/(ħc = 1973.3 eV Å) = 1 Mb, as 1 Å² is 100 Mb. The table's scale differs from the bands' by a constant, and on theirs that row is at 5.61 eV.

With the PAW file's arbitrary constant, the hole changes the energy by (-1127.020) − (-944.795) = -182.225 eV, and the lowest empty level is at 2.695 eV. So on the scale with that constant, which isn't the photon's energy, the transitions begin at -179.530 eV. This site stands for Na3.

A hole in Na5's 1s shell, on a 2×2×2 mesh. The settings with the hole are below, and then the last cycles without it and with it.

(This output is printed above, under “Core-level photoemission of Cs8Na8LiGaCuAgCl20, polymorph F2”.)

The transitions use 1560 bands on a 2×2×2 mesh, and are amplified 40000 times. These are VASP's rows round the strongest, with the energy in eV on its own scale and ε₂ along xx, yy and zz, cut of the off-diagonal columns, which aren't used:

```
   1039.009981437194      0.199928167107      0.049878023694      0.038246545461
   1039.035513060710      0.193619055883      0.055126533461      0.029952153959
   1039.061044684226      0.250755109379      0.072729838591      0.026139507628
   1039.086576307742      0.350000237898      0.087500637845      0.024526241248
   1039.112107931259      0.447905825896      0.094193303231      0.023851145559
   1039.137639554775      0.529673934972      0.097873776903      0.027884078270
   1039.163171178291      0.557214821122      0.096331798345      0.037856846728
   1039.188702801807      0.478772531281      0.082592222828      0.050898588027
   1039.214234425324      0.334937106101      0.062958334891      0.068983622824
   1039.239766048840      0.209945854316      0.048853588523      0.091173350012
   1039.265297672356      0.131733936903      0.042194866481      0.103019687746
   1039.290829295872      0.083737200311      0.040287507713      0.097110973322
   1039.316360919389      0.053677628722      0.050409738276      0.093585978068
```

In the strongest row the mean of xx, yy and zz is 0.23, so before any further broadening σ = 1039.2 eV × (0.23/40000) × 2319 Å³/(ħc = 1973.3 eV Å) = 0.704 Mb, as 1 Å² is 100 Mb. The table's scale differs from the bands' by a constant, and on theirs that row is at 5.42 eV.

With the PAW file's arbitrary constant, the hole changes the energy by (-1127.113) − (-944.799) = -182.314 eV, and the lowest empty level is at 2.979 eV. So on the scale with that constant, which isn't the photon's energy, the transitions begin at -179.335 eV. This site stands for Na5.

A hole in Na7's 1s shell, on a 2×2×2 mesh. The settings with the hole are below, and then the last cycles without it and with it.

(This output is printed above, under “Core-level photoemission of Cs8Na8LiGaCuAgCl20, polymorph F2”.)

The transitions use 1560 bands on a 2×2×2 mesh, and are amplified 40000 times. These are VASP's rows round the strongest, with the energy in eV on its own scale and ε₂ along xx, yy and zz, cut of the off-diagonal columns, which aren't used:

```
   1039.188819974908      0.365285656063      0.122198327148      0.040772274389
   1039.214273985808      0.309515839639      0.124940193346      0.034787817998
   1039.239727996709      0.247428125675      0.132362164027      0.023022123433
   1039.265182007609      0.246697708026      0.169321202511      0.014141447595
   1039.290636018509      0.337367420011      0.248409906012      0.013447093086
   1039.316090029410      0.446315960320      0.333614216922      0.018311173405
   1039.341544040310      0.458250879658      0.341013352162      0.020846528159
   1039.366998051211      0.385520888392      0.259302069179      0.016950457632
   1039.392452062111      0.333048133507      0.185269973715      0.011663162999
   1039.417906073011      0.335560191766      0.179175576476      0.010675117651
   1039.443360083912      0.342616649338      0.198674855339      0.012783405054
   1039.468814094812      0.297797134796      0.187842256027      0.013673437865
   1039.494268105713      0.208951380900      0.150454120610      0.011872782238
```

In the strongest row the mean of xx, yy and zz is 0.273, so before any further broadening σ = 1039.3 eV × (0.273/40000) × 2319 Å³/(ħc = 1973.3 eV Å) = 0.835 Mb, as 1 Å² is 100 Mb. The table's scale differs from the bands' by a constant, and on theirs that row is at 5.59 eV.

With the PAW file's arbitrary constant, the hole changes the energy by (-1127.275) − (-944.792) = -182.482 eV, and the lowest empty level is at 2.903 eV. So on the scale with that constant, which isn't the photon's energy, the transitions begin at -179.580 eV. This site stands for Na7.

A hole in Na8's 1s shell, on a 2×2×2 mesh. The settings with the hole are below, and then the last cycles without it and with it.

(This output is printed above, under “Core-level photoemission of Cs8Na8LiGaCuAgCl20, polymorph F2”.)

The transitions use 1560 bands on a 2×2×2 mesh, and are amplified 40000 times. These are VASP's rows round the strongest, with the energy in eV on its own scale and ε₂ along xx, yy and zz, cut of the off-diagonal columns, which aren't used:

```
   1039.236704291512      0.371540777742      0.063033801328      0.026777766522
   1039.262187386296      0.333046256098      0.081345321175      0.027175616774
   1039.287670481079      0.267300359487      0.102047035128      0.036228111136
   1039.313153575863      0.213793211154      0.120337109561      0.067128846639
   1039.338636670647      0.186972705714      0.139035779802      0.132068610944
   1039.364119765430      0.169963730575      0.163247780644      0.218143532624
   1039.389602860214      0.137904316804      0.184743850366      0.284706220113
   1039.415085954998      0.098194006824      0.192090044158      0.303171668293
   1039.440569049782      0.074731856506      0.175844650173      0.276723677895
   1039.466052144565      0.073071933107      0.145151892054      0.234566296061
   1039.491535239349      0.083473257194      0.135221983796      0.208800012343
   1039.517018334133      0.098414453414      0.159562223620      0.193477254034
   1039.542501428916      0.118238600412      0.185674507576      0.163285176831
```

In the strongest row the mean of xx, yy and zz is 0.202, so before any further broadening σ = 1039.4 eV × (0.202/40000) × 2319 Å³/(ħc = 1973.3 eV Å) = 0.618 Mb, as 1 Å² is 100 Mb. The table's scale differs from the bands' by a constant, and on theirs that row is at 5.64 eV.

With the PAW file's arbitrary constant, the hole changes the energy by (-1127.376) − (-944.798) = -182.578 eV, and the lowest empty level is at 3.243 eV. So on the scale with that constant, which isn't the photon's energy, the transitions begin at -179.335 eV. This site stands for Na8.

A hole in Cl4's 1s shell, on a 2×2×2 mesh. The settings with the hole are below, and then the last cycles without it and with it.

```
ENCUT = 450
LREAL = Auto
NBANDS = 258
ISMEAR = 0
SIGMA = 0.03
METAGGA = R2SCAN
ICORELEVEL = 2
CLNT = 3
CLN = 1
CLL = 0
CLZ = 1
NELECT = 492.0

       N       E                     dE             d eps       ncg     rms          rms(c)
DAV:   8    -0.944821308164E+03    0.10104E-03   -0.20000E-04  3270   0.509E-02    0.485E-02
DAV:   9    -0.944821257403E+03    0.50761E-04   -0.62151E-04  4905   0.690E-02
   1 F= -.94482126E+03 E0= -.94482126E+03  d E =-.120155E-22
the core state eigenenergies are
  19-  1s  -2776.7242  2s   -254.7540  2p   -193.6436

       N       E                     dE             d eps       ncg     rms          rms(c)
DAV:  14    -0.918619178409E+03   -0.11019E-03   -0.55782E-03  6180   0.216E-01    0.102E-01
DAV:  15    -0.918619120023E+03    0.58385E-04   -0.60295E-04  4725   0.586E-02
   1 F= -.91861912E+03 E0= -.91861912E+03  d E =-.131162E-14
```

The transitions use 1560 bands on a 2×2×2 mesh, and are amplified 300000 times. These are VASP's rows round the strongest, with the energy in eV on its own scale and ε₂ along xx, yy and zz, cut of the off-diagonal columns, which aren't used:

```
   2756.108790507879      0.048551603140      0.042904100952      0.161124943141
   2756.131793325942      0.035632529423      0.038857437426      0.129255628658
   2756.154796144006      0.020784122660      0.057341987365      0.126890632710
   2756.177798962069      0.018522572640      0.137989235486      0.236684218043
   2756.200801780133      0.037118464561      0.289915756199      0.479390283114
   2756.223804598196      0.073220489189      0.434210079939      0.726136656984
   2756.246807416259      0.108277964649      0.474279199782      0.812330891934
   2756.269810234323      0.121392470767      0.417441009567      0.732181021819
   2756.292813052386      0.111405917394      0.328739627776      0.576419197765
   2756.315815870450      0.096337397846      0.238814384616      0.397556270199
   2756.338818688513      0.096146922316      0.168114601690      0.244967477854
   2756.361821506577      0.123490415368      0.139693186330      0.169268431172
   2756.384824324640      0.168888138417      0.144891113521      0.160607475260
```

In the strongest row the mean of xx, yy and zz is 0.465, so before any further broadening σ = 2756.2 eV × (0.465/300000) × 2319 Å³/(ħc = 1973.3 eV Å) = 0.502 Mb, as 1 Å² is 100 Mb. The table's scale differs from the bands' by a constant, and on theirs that row is at 5.03 eV.

With the PAW file's arbitrary constant, the hole changes the energy by (-918.619) − (-944.821) = 26.202 eV, and the lowest empty level is at 3.643 eV. So on the scale with that constant, which isn't the photon's energy, the transitions begin at 29.845 eV. This site stands for Cl4.

A hole in Cl8's 1s shell, on a 2×2×2 mesh. The settings with the hole are below, and then the last cycles without it and with it.

```
ENCUT = 450
LREAL = Auto
NBANDS = 258
ISMEAR = 0
SIGMA = 0.03
METAGGA = R2SCAN
ICORELEVEL = 2
CLNT = 3
CLN = 1
CLL = 0
CLZ = 1
NELECT = 492.0

       N       E                     dE             d eps       ncg     rms          rms(c)
DAV:   8    -0.944819456166E+03    0.10029E-03   -0.19465E-04  3270   0.596E-02    0.465E-02
DAV:   9    -0.944819401840E+03    0.54326E-04   -0.54637E-04  4905   0.803E-02
   1 F= -.94481940E+03 E0= -.94481940E+03  d E =-.615950E-22
the core state eigenenergies are
  19-  1s  -2776.6986  2s   -254.7056  2p   -193.5972

       N       E                     dE             d eps       ncg     rms          rms(c)
DAV:  14    -0.918587049064E+03    0.46506E-04   -0.22364E-03  6255   0.102E-01    0.148E-01
DAV:  15    -0.918586973906E+03    0.75158E-04   -0.67991E-04  5490   0.986E-02
   1 F= -.91858697E+03 E0= -.91858697E+03  d E =-.597334E-16
```

The transitions use 1560 bands on a 2×2×2 mesh, and are amplified 300000 times. These are VASP's rows round the strongest, with the energy in eV on its own scale and ε₂ along xx, yy and zz, cut of the off-diagonal columns, which aren't used:

```
   2754.501321130454      0.000002177003      0.000357007321      0.000059934834
   2754.524326074670      0.000022509157      0.003704977995      0.000623005761
   2754.547331018887      0.000155197041      0.025674840808      0.004326102136
   2754.570335963103      0.000716456239      0.119410275869      0.020172490637
   2754.593340907320      0.002224355554      0.374853797731      0.063536445647
   2754.616345851536      0.004665553386      0.798950463249      0.135983546924
   2754.639350795753      0.006639594427      1.162322926662      0.198821438591
   2754.662355739969      0.006433601037      1.158719756533      0.199336143721
   2754.685360684186      0.004254728575      0.792944942790      0.137245096760
   2754.708365628403      0.001922216609      0.372255512106      0.064826656826
   2754.731370572619      0.000592930964      0.119553756648      0.020940615320
   2754.754375516836      0.000124638950      0.026155346420      0.004605079362
   2754.777380461052      0.000017802307      0.003878653838      0.000685930670
```

In the strongest row the mean of xx, yy and zz is 0.456, so before any further broadening σ = 2754.6 eV × (0.456/300000) × 2319 Å³/(ħc = 1973.3 eV Å) = 0.492 Mb, as 1 Å² is 100 Mb. The table's scale differs from the bands' by a constant, and on theirs that row is at 3.42 eV.

With the PAW file's arbitrary constant, the hole changes the energy by (-918.587) − (-944.819) = 26.232 eV, and the lowest empty level is at 3.418 eV. So on the scale with that constant, which isn't the photon's energy, the transitions begin at 29.650 eV. This site stands for Cl8.

A hole in Cl9's 1s shell, on a 2×2×2 mesh. The settings with the hole are below, and then the last cycles without it and with it.

```
ENCUT = 450
LREAL = Auto
NBANDS = 258
ISMEAR = 0
SIGMA = 0.03
METAGGA = R2SCAN
ICORELEVEL = 2
CLNT = 3
CLN = 1
CLL = 0
CLZ = 1
NELECT = 492.0

       N       E                     dE             d eps       ncg     rms          rms(c)
DAV:   8    -0.944822463226E+03    0.99861E-04   -0.20377E-04  3270   0.575E-02    0.473E-02
DAV:   9    -0.944822409708E+03    0.53518E-04   -0.58454E-04  4980   0.750E-02
   1 F= -.94482241E+03 E0= -.94482241E+03  d E =-.136290E-21
the core state eigenenergies are
  19-  1s  -2775.8788  2s   -253.9479  2p   -192.8341

       N       E                     dE             d eps       ncg     rms          rms(c)
DAV:  12    -0.919267344351E+03   -0.10758E-03   -0.35621E-03  5025   0.111E-01    0.161E-01
DAV:  13    -0.919267337557E+03    0.67940E-05   -0.44677E-04  4110   0.528E-02
   1 F= -.91926734E+03 E0= -.91926734E+03  d E =-.417095E-14
```

The transitions use 1560 bands on a 2×2×2 mesh, and are amplified 300000 times. These are VASP's rows round the strongest, with the energy in eV on its own scale and ε₂ along xx, yy and zz, cut of the off-diagonal columns, which aren't used:

```
   2757.491261238316      0.160646927443      0.215843455140      0.060263763725
   2757.514249211114      0.153961130475      0.221775528155      0.067605474569
   2757.537237183912      0.140888986864      0.225313605386      0.075843383242
   2757.560225156709      0.145305517597      0.254110457830      0.086059248636
   2757.583213129507      0.178676713170      0.302326953902      0.100040930167
   2757.606201102305      0.230407423769      0.333262630028      0.121160304632
   2757.629189075102      0.268565794772      0.315367659775      0.141548467291
   2757.652177047900      0.264418780017      0.261978365486      0.142302124986
   2757.675165020697      0.229827863028      0.219023093589      0.123244818047
   2757.698152993495      0.202296346334      0.208474335832      0.108097701812
   2757.721140966293      0.194099605507      0.211796995553      0.113672956158
   2757.744128939091      0.190349570202      0.205920942710      0.132974216203
   2757.767116911888      0.182849741702      0.190968745520      0.146041306198
```

In the strongest row the mean of xx, yy and zz is 0.242, so before any further broadening σ = 2757.6 eV × (0.242/300000) × 2319 Å³/(ħc = 1973.3 eV Å) = 0.261 Mb, as 1 Å² is 100 Mb. The table's scale differs from the bands' by a constant, and on theirs that row is at 6.41 eV.

With the PAW file's arbitrary constant, the hole changes the energy by (-919.267) − (-944.822) = 25.555 eV, and the lowest empty level is at 4.121 eV. So on the scale with that constant, which isn't the photon's energy, the transitions begin at 29.676 eV. This site stands for Cl9.

A hole in Cl11's 1s shell, on a 2×2×2 mesh. The settings with the hole are below, and then the last cycles without it and with it.

```
ENCUT = 450
LREAL = Auto
NBANDS = 258
ISMEAR = 0
SIGMA = 0.03
METAGGA = R2SCAN
ICORELEVEL = 2
CLNT = 3
CLN = 1
CLL = 0
CLZ = 1
NELECT = 492.0

       N       E                     dE             d eps       ncg     rms          rms(c)
DAV:   8    -0.944821328705E+03    0.10480E-03   -0.20908E-04  3330   0.607E-02    0.487E-02
DAV:   9    -0.944821271520E+03    0.57185E-04   -0.65969E-04  4965   0.779E-02
   1 F= -.94482127E+03 E0= -.94482127E+03  d E =-.892564E-22
the core state eigenenergies are
  19-  1s  -2776.4751  2s   -254.5019  2p   -193.3919

       N       E                     dE             d eps       ncg     rms          rms(c)
DAV:  16    -0.918984674564E+03    0.12136E-03   -0.14687E-04  3240   0.539E-02    0.977E-02
DAV:  17    -0.918984614589E+03    0.59975E-04   -0.50452E-04  5190   0.590E-02
   1 F= -.91898461E+03 E0= -.91898461E+03  d E =-.409472E-23
```

The transitions use 1560 bands on a 2×2×2 mesh, and are amplified 300000 times. These are VASP's rows round the strongest, with the energy in eV on its own scale and ε₂ along xx, yy and zz, cut of the off-diagonal columns, which aren't used:

```
   2754.403590464869      0.000757508755      0.002232226260      0.000012638304
   2754.426560760696      0.006145030831      0.018121984307      0.000102367411
   2754.449531056523      0.032819471649      0.096860718312      0.000545850598
   2754.472501352351      0.115400293557      0.340847258612      0.001916151480
   2754.495471648178      0.267143821030      0.789653033940      0.004428263421
   2754.518441944005      0.407136501000      1.204398307392      0.006737318705
   2754.541412239832      0.408492768251      1.209353336066      0.006748266066
   2754.564382535660      0.269817392314      0.799422807734      0.004449888137
   2754.587352831487      0.117324211065      0.347880629338      0.001931776456
   2754.610323127315      0.033583610155      0.099656010513      0.000552094132
   2754.633293423142      0.006328166313      0.018792488209      0.000103875636
   2754.656263718969      0.000784921942      0.002332701744      0.000012866257
   2754.679234014796      0.000064085345      0.000190595734      0.000001049107
```

In the strongest row the mean of xx, yy and zz is 0.542, so before any further broadening σ = 2754.5 eV × (0.542/300000) × 2319 Å³/(ħc = 1973.3 eV Å) = 0.584 Mb, as 1 Å² is 100 Mb. The table's scale differs from the bands' by a constant, and on theirs that row is at 3.32 eV.

With the PAW file's arbitrary constant, the hole changes the energy by (-918.985) − (-944.821) = 25.837 eV, and the lowest empty level is at 3.306 eV. So on the scale with that constant, which isn't the photon's energy, the transitions begin at 29.143 eV. This site stands for Cl2, Cl11.

A hole in Cl13's 1s shell, on a 2×2×2 mesh. The settings with the hole are below, and then the last cycles without it and with it.

```
ENCUT = 450
LREAL = Auto
NBANDS = 258
ISMEAR = 0
SIGMA = 0.03
METAGGA = R2SCAN
ICORELEVEL = 2
CLNT = 3
CLN = 1
CLL = 0
CLZ = 1
NELECT = 492.0

       N       E                     dE             d eps       ncg     rms          rms(c)
DAV:   8    -0.944818175223E+03    0.95542E-04   -0.20753E-04  3315   0.573E-02    0.500E-02
DAV:   9    -0.944818124559E+03    0.50664E-04   -0.51654E-04  4845   0.774E-02
   1 F= -.94481812E+03 E0= -.94481812E+03  d E =-.226601E-22
the core state eigenenergies are
  19-  1s  -2777.0633  2s   -255.0500  2p   -193.9434

       N       E                     dE             d eps       ncg     rms          rms(c)
DAV:  26    -0.918539992585E+03    0.19504E-03   -0.37643E-04  4425   0.795E-02    0.835E-02
DAV:  27    -0.918539956721E+03    0.35864E-04   -0.15942E-04  3225   0.321E-02
   1 F= -.91853996E+03 E0= -.91853996E+03  d E =-.690056E-17
```

The transitions use 1560 bands on a 2×2×2 mesh, and are amplified 300000 times. These are VASP's rows round the strongest, with the energy in eV on its own scale and ε₂ along xx, yy and zz, cut of the off-diagonal columns, which aren't used:

```
   2753.986017102654      0.000708924915      0.000023267147      0.000160842897
   2754.008992756303      0.007585224467      0.000248647510      0.001717736968
   2754.031968409951      0.053669092949      0.001756977851      0.012129316554
   2754.054944063600      0.251238079596      0.008213192015      0.056658202833
   2754.077919717249      0.778446603837      0.025409975296      0.175153749907
   2754.100895370897      1.596911481959      0.052044803661      0.358460836574
   2754.123871024546      2.169257229147      0.070584570070      0.485746897307
   2754.146846678195      1.951321119714      0.063389906648      0.435858859568
   2754.169822331844      1.162206917397      0.037693567059      0.258947388887
   2754.192797985492      0.458214879046      0.014837263841      0.101838866216
   2754.215773639141      0.119545088818      0.003864855069      0.026503874244
   2754.238749292790      0.020629002305      0.000665914790      0.004562640155
   2754.261724946438      0.002353356172      0.000075856664      0.000519303746
```

In the strongest row the mean of xx, yy and zz is 0.909, so before any further broadening σ = 2754.1 eV × (0.909/300000) × 2319 Å³/(ħc = 1973.3 eV Å) = 0.98 Mb, as 1 Å² is 100 Mb. The table's scale differs from the bands' by a constant, and on theirs that row is at 2.91 eV.

With the PAW file's arbitrary constant, the hole changes the energy by (-918.540) − (-944.818) = 26.278 eV, and the lowest empty level is at 2.904 eV. So on the scale with that constant, which isn't the photon's energy, the transitions begin at 29.182 eV. This site stands for Cl13.

A hole in Cl16's 1s shell, on a 2×2×2 mesh. The settings with the hole are below, and then the last cycles without it and with it.

```
ENCUT = 450
LREAL = Auto
NBANDS = 258
ISMEAR = 0
SIGMA = 0.03
METAGGA = R2SCAN
ICORELEVEL = 2
CLNT = 3
CLN = 1
CLL = 0
CLZ = 1
NELECT = 492.0

       N       E                     dE             d eps       ncg     rms          rms(c)
DAV:   8    -0.944820339797E+03    0.10505E-03   -0.21386E-04  3285   0.597E-02    0.488E-02
DAV:   9    -0.944820281692E+03    0.58104E-04   -0.68423E-04  5145   0.781E-02
   1 F= -.94482028E+03 E0= -.94482028E+03  d E =-.120585E-21
the core state eigenenergies are
  19-  1s  -2777.2575  2s   -255.3031  2p   -194.1915

       N       E                     dE             d eps       ncg     rms          rms(c)
DAV:  14    -0.918260222683E+03    0.27247E-03   -0.43099E-03  6240   0.201E-01    0.109E-01
DAV:  15    -0.918260240183E+03   -0.17499E-04   -0.63518E-04  4350   0.464E-02
   1 F= -.91826024E+03 E0= -.91826024E+03  d E =-.417075E-18
```

The transitions use 1560 bands on a 2×2×2 mesh, and are amplified 300000 times. These are VASP's rows round the strongest, with the energy in eV on its own scale and ε₂ along xx, yy and zz, cut of the off-diagonal columns, which aren't used:

```
   2754.046253572052      0.000000600144      0.000007847097      0.000816837635
   2754.069270362989      0.000006750719      0.000088911911      0.009239015518
   2754.092287153925      0.000049749258      0.000660060800      0.068467539027
   2754.115303944862      0.000240193541      0.003210503940      0.332434423728
   2754.138320735799      0.000759748785      0.010231037922      1.057505052750
   2754.161337526735      0.001574375315      0.021360684887      2.203975884276
   2754.184354317671      0.002137329600      0.029218052806      3.009343116290
   2754.207371108608      0.001900881004      0.026183005622      2.691965393058
   2754.230387899545      0.001107525262      0.015371324818      1.577583780748
   2754.253404690482      0.000422729520      0.005911777291      0.605665453431
   2754.276421481418      0.000105700385      0.001489467972      0.152329051998
   2754.299438272355      0.000017313718      0.000245834028      0.025097725602
   2754.322455063291      0.000001857798      0.000026579204      0.002708817834
```

In the strongest row the mean of xx, yy and zz is 1.01, so before any further broadening σ = 2754.2 eV × (1.01/300000) × 2319 Å³/(ħc = 1973.3 eV Å) = 1.09 Mb, as 1 Å² is 100 Mb. The table's scale differs from the bands' by a constant, and on theirs that row is at 2.97 eV.

With the PAW file's arbitrary constant, the hole changes the energy by (-918.260) − (-944.820) = 26.560 eV, and the lowest empty level is at 2.969 eV. So on the scale with that constant, which isn't the photon's energy, the transitions begin at 29.529 eV. This site stands for Cl7, Cl10, Cl16.

A hole in Cl17's 1s shell, on a 2×2×2 mesh. The settings with the hole are below, and then the last cycles without it and with it.

```
ENCUT = 450
LREAL = Auto
NBANDS = 258
ISMEAR = 0
SIGMA = 0.03
METAGGA = R2SCAN
ICORELEVEL = 2
CLNT = 3
CLN = 1
CLL = 0
CLZ = 1
NELECT = 492.0

       N       E                     dE             d eps       ncg     rms          rms(c)
DAV:   8    -0.944823384262E+03    0.10019E-03   -0.20451E-04  3285   0.564E-02    0.478E-02
DAV:   9    -0.944823330167E+03    0.54095E-04   -0.57390E-04  4950   0.742E-02
   1 F= -.94482333E+03 E0= -.94482333E+03  d E =-.140917E-21
the core state eigenenergies are
  19-  1s  -2776.0278  2s   -254.0585  2p   -192.9480

       N       E                     dE             d eps       ncg     rms          rms(c)
DAV:  14    -0.919125512814E+03    0.88688E-04   -0.51835E-04  4575   0.517E-02    0.608E-02
DAV:  15    -0.919125512260E+03    0.55394E-06   -0.10087E-04  3060   0.257E-02
   1 F= -.91912551E+03 E0= -.91912551E+03  d E =-.976813E-17
```

The transitions use 1560 bands on a 2×2×2 mesh, and are amplified 300000 times. These are VASP's rows round the strongest, with the energy in eV on its own scale and ε₂ along xx, yy and zz, cut of the off-diagonal columns, which aren't used:

```
   2756.792584001636      0.182758872263      0.141850230878      0.166082896838
   2756.815565588158      0.224403756529      0.134567088498      0.198631763939
   2756.838547174681      0.244253267978      0.131231250302      0.235986038108
   2756.861528761202      0.226638250504      0.135969970769      0.305169138090
   2756.884510347725      0.180503035482      0.146025552639      0.417650210122
   2756.907491934247      0.138617887414      0.157568479985      0.534558644036
   2756.930473520768      0.119529155458      0.163291946227      0.587436763015
   2756.953455107291      0.113287540586      0.154993724104      0.546083006132
   2756.976436693813      0.103975948110      0.133452163544      0.458009387729
   2756.999418280335      0.091592652480      0.107139680937      0.397706993419
   2757.022399866857      0.086922513021      0.082949707391      0.378903865587
   2757.045381453378      0.095346831721      0.063655123698      0.355860910185
   2757.068363039901      0.117518800868      0.050571153136      0.300700851702
```

In the strongest row the mean of xx, yy and zz is 0.29, so before any further broadening σ = 2756.9 eV × (0.29/300000) × 2319 Å³/(ħc = 1973.3 eV Å) = 0.313 Mb, as 1 Å² is 100 Mb. The table's scale differs from the bands' by a constant, and on theirs that row is at 5.71 eV.

With the PAW file's arbitrary constant, the hole changes the energy by (-919.126) − (-944.823) = 25.698 eV, and the lowest empty level is at 4.197 eV. So on the scale with that constant, which isn't the photon's energy, the transitions begin at 29.895 eV. This site stands for Cl1, Cl5, Cl12, Cl14, Cl17, Cl18, Cl19.

A hole in Cl20's 1s shell, on a 2×2×2 mesh. The settings with the hole are below, and then the last cycles without it and with it.

```
ENCUT = 450
LREAL = Auto
NBANDS = 258
ISMEAR = 0
SIGMA = 0.03
METAGGA = R2SCAN
ICORELEVEL = 2
CLNT = 3
CLN = 1
CLL = 0
CLZ = 1
NELECT = 492.0

       N       E                     dE             d eps       ncg     rms          rms(c)
DAV:   8    -0.944823130678E+03    0.99626E-04   -0.19894E-04  3255   0.572E-02    0.459E-02
DAV:   9    -0.944823076336E+03    0.54341E-04   -0.57458E-04  4980   0.765E-02
   1 F= -.94482308E+03 E0= -.94482308E+03  d E =-.286388E-22
the core state eigenenergies are
  19-  1s  -2776.3829  2s   -254.4217  2p   -193.3105

       N       E                     dE             d eps       ncg     rms          rms(c)
DAV:  14    -0.918704212697E+03    0.19335E-03   -0.11956E-03  5610   0.980E-02    0.526E-02
DAV:  15    -0.918704221424E+03   -0.87262E-05   -0.68301E-04  4860   0.516E-02
   1 F= -.91870422E+03 E0= -.91870422E+03  d E =-.247710E-26
```

The transitions use 1560 bands on a 2×2×2 mesh, and are amplified 300000 times. These are VASP's rows round the strongest, with the energy in eV on its own scale and ε₂ along xx, yy and zz, cut of the off-diagonal columns, which aren't used:

```
   2756.694073005526      0.104488852920      0.203729846408      0.115411836744
   2756.717091757518      0.118558681782      0.218746356945      0.143842149634
   2756.740110509510      0.146818497539      0.224726380246      0.171045098577
   2756.763129261502      0.211312168758      0.252689403121      0.209468449191
   2756.786148013494      0.323405694087      0.293951409282      0.255325676329
   2756.809166765486      0.449579896081      0.318854382109      0.312383412075
   2756.832185517479      0.517131177046      0.312585267976      0.388091567165
   2756.855204269471      0.491982279219      0.275658022695      0.446814951955
   2756.878223021462      0.427967811759      0.219616319779      0.437997195952
   2756.901241773455      0.402914027732      0.167579970034      0.366630719616
   2756.924260525447      0.426332804183      0.132726137559      0.271650465221
   2756.947279277439      0.455491294907      0.107534805905      0.178424450263
   2756.970298029431      0.462507724084      0.090334334798      0.111127279214
```

In the strongest row the mean of xx, yy and zz is 0.406, so before any further broadening σ = 2756.8 eV × (0.406/300000) × 2319 Å³/(ħc = 1973.3 eV Å) = 0.438 Mb, as 1 Å² is 100 Mb. The table's scale differs from the bands' by a constant, and on theirs that row is at 5.61 eV.

With the PAW file's arbitrary constant, the hole changes the energy by (-918.704) − (-944.823) = 26.119 eV, and the lowest empty level is at 4.172 eV. So on the scale with that constant, which isn't the photon's energy, the transitions begin at 30.291 eV. This site stands for Cl3, Cl6, Cl15, Cl20.

A hole in Cu1's 1s shell, on a 2×2×2 mesh. The settings with the hole are below, and then the last cycles without it and with it.

```
ENCUT = 450
LREAL = Auto
NBANDS = 258
ISMEAR = 0
SIGMA = 0.03
METAGGA = R2SCAN
ICORELEVEL = 2
CLNT = 4
CLN = 1
CLL = 0
CLZ = 1
NELECT = 492.0

       N       E                     dE             d eps       ncg     rms          rms(c)
DAV:   6    -0.944841286324E+03    0.18740E-03   -0.18978E-03  5595   0.144E-01    0.964E-02
DAV:   7    -0.944841268235E+03    0.18089E-04   -0.77953E-04  3750   0.121E-01
   1 F= -.94484127E+03 E0= -.94484127E+03  d E =-.459196E-20
the core state eigenenergies are
  59-  1s  -8906.6216  2s  -1076.9632  2p   -932.6156  3s   -117.2972  3p    -73.9489

       N       E                     dE             d eps       ncg     rms          rms(c)
DAV:  17    -0.100194419643E+04    0.85171E-04   -0.29436E-04  3690   0.729E-02    0.510E-02
DAV:  18    -0.100194419351E+04    0.29142E-05   -0.15882E-04  2835   0.282E-02
   1 F= -.10019442E+04 E0= -.10019442E+04  d E =-.375053E-24
```

The transitions use 1560 bands on a 2×2×2 mesh, and are amplified 3e+06 times. These are VASP's rows round the strongest, with the energy in eV on its own scale and ε₂ along xx, yy and zz, cut of the off-diagonal columns, which aren't used:

```
   8855.147090540966      0.412953839051      0.018661824628      0.140831610862
   8855.171206256844      0.288177433846      0.017731823473      0.106421236556
   8855.195321972720      0.287971994265      0.016767515676      0.080146783866
   8855.219437688598      0.429457486068      0.020233661416      0.068264025237
   8855.243553404474      0.717369112529      0.032540164522      0.076612543890
   8855.267669120352      1.048622047521      0.048695819635      0.096065520393
   8855.291784836229      1.159303438794      0.054612795246      0.101081643477
   8855.315900552107      0.899095380340      0.042769876033      0.076654125845
   8855.340016267985      0.471668026087      0.022695065659      0.039438836971
   8855.364131983861      0.164298964391      0.008011578687      0.013442223510
   8855.388247699739      0.037600421460      0.001870312531      0.003030528069
   8855.412363415615      0.005816263068      0.000351433369      0.000591313536
   8855.436479131493      0.001895387760      0.000305815408      0.000657472275
```

In the strongest row the mean of xx, yy and zz is 0.438, so before any further broadening σ = 8855.3 eV × (0.438/3e+06) × 2319 Å³/(ħc = 1973.3 eV Å) = 0.152 Mb, as 1 Å² is 100 Mb. The table's scale differs from the bands' by a constant, and on theirs that row is at 4.85 eV.

With the PAW file's arbitrary constant, the hole changes the energy by (-1001.944) − (-944.841) = -57.103 eV, and the lowest empty level is at 2.782 eV. So on the scale with that constant, which isn't the photon's energy, the transitions begin at -54.321 eV. This site stands for Cu1.

A hole in Ga1's 1s shell, on a 2×2×2 mesh. The settings with the hole are below, and then the last cycles without it and with it.

```
ENCUT = 450
LREAL = Auto
NBANDS = 263
ISMEAR = 0
SIGMA = 0.03
NELECT = 502.0
METAGGA = R2SCAN
ICORELEVEL = 2
CLNT = 5
CLN = 1
CLL = 0
CLZ = 1

       N       E                     dE             d eps       ncg     rms          rms(c)
DAV:   9    -0.944805367026E+03    0.73810E-04   -0.92769E-04  5895   0.956E-02    0.335E-02
DAV:  10    -0.944805380093E+03   -0.13066E-04   -0.27875E-04  3570   0.344E-02
   1 F= -.94480538E+03 E0= -.94480538E+03  d E =-.403481E-16
the core state eigenenergies are
  61-  1s -10289.7550  2s  -1278.2467  2p  -1116.0483  3s   -151.3544  3p   -101.3027

       N       E                     dE             d eps       ncg     rms          rms(c)
DAV:  26    -0.107750122430E+04    0.10744E-02   -0.16159E-03  5910   0.194E-01    0.153E-01
DAV:  27    -0.107750117266E+04    0.51646E-04   -0.38184E-04  4110   0.351E-02
   1 F= -.10775012E+04 E0= -.10775012E+04  d E =-.361179E-29
```

The transitions use 1560 bands on a 2×2×2 mesh, and are amplified 4e+06 times. These are VASP's rows round the strongest, with the energy in eV on its own scale and ε₂ along xx, yy and zz, cut of the off-diagonal columns, which aren't used:

```
  10231.096017574951      0.001054815014      0.000413928313      0.002455218015
  10231.120488940045      0.012646608720      0.004670264436      0.030779347173
  10231.144960305139      0.100539836154      0.037123367666      0.244633628671
  10231.169431670231      0.496005785551      0.183153487078      1.206452501670
  10231.193903035324      1.518189953238      0.560632405380      3.691469959368
  10231.218374400418      2.882947305697      1.064673556427      7.007517844998
  10231.242845765510      3.396243537198      1.254325795457      8.252491280246
  10231.267317130603      2.482009287488      0.916771031462      6.028953426468
  10231.291788495697      1.126604575385      0.416662640629      2.732269880098
  10231.316259860789      0.336663734195      0.131244200016      0.768876855429
  10231.340731225882      0.226090544908      0.141398566294      0.141009198518
  10231.365202590974      0.898362186507      0.634112110196      0.051539440142
  10231.389673956068      2.889765958081      2.046316633056      0.120970898098
```

In the strongest row the mean of xx, yy and zz is 4.3, so before any further broadening σ = 10231.2 eV × (4.3/4e+06) × 2319 Å³/(ħc = 1973.3 eV Å) = 1.29 Mb, as 1 Å² is 100 Mb. The table's scale differs from the bands' by a constant, and on theirs that row is at 2.42 eV.

With the PAW file's arbitrary constant, the hole changes the energy by (-1077.501) − (-944.805) = -132.696 eV, and the lowest empty level is at 2.106 eV. So on the scale with that constant, which isn't the photon's energy, the transitions begin at -130.590 eV. This site stands for Ga1.

A hole in Ag1's 1s shell, on a 2×2×2 mesh. The settings with the hole are below, and then the last cycles without it and with it.

```
ENCUT = 450
LREAL = Auto
NBANDS = 262
ISMEAR = 0
SIGMA = 0.03
NELECT = 500.0
METAGGA = R2SCAN
ICORELEVEL = 2
CLNT = 6
CLN = 1
CLL = 0
CLZ = 1

       N       E                     dE             d eps       ncg     rms          rms(c)
DAV:   7    -0.942701245178E+03    0.12423E-03   -0.41876E-04  4635   0.162E-01    0.422E-02
DAV:   8    -0.942701216983E+03    0.28195E-04   -0.25769E-04  3600   0.767E-02
   1 F= -.94270122E+03 E0= -.94270122E+03  d E =-.751467E-14
the core state eigenenergies are
  63-  1s -25429.8821  2s  -3763.3621  2p  -3381.0262  3s   -696.1489  3p   -569.3170
       3d   -369.2529

       N       E                     dE             d eps       ncg     rms          rms(c)
DAV:  19    -0.929574038656E+03    0.27743E-03   -0.75867E-04  5670   0.111E-01    0.430E-02
DAV:  20    -0.929573999251E+03    0.39405E-04   -0.45207E-04  4920   0.670E-02
   1 F= -.92957400E+03 E0= -.92957400E+03  d E =-.640797E-26
```

The transitions use 1560 bands on a 2×2×2 mesh, and are amplified 2e+07 times. These are VASP's rows round the strongest, with the energy in eV on its own scale and ε₂ along xx, yy and zz, cut of the off-diagonal columns, which aren't used:

```
  25324.905559377643      0.000000883874      0.000076419221      0.000125646767
  25324.931123340069      0.000014554576      0.001279238725      0.002103136777
  25324.956687302500      0.000143225946      0.012786693929      0.021020313440
  25324.982251264926      0.000842240684      0.076301447506      0.125422836766
  25325.007815227353      0.002959277151      0.271746502585      0.446651508895
  25325.033379189779      0.006211248056      0.577462613841      0.949047491545
  25325.058943152206      0.007785666612      0.731934766646      1.202801798899
  25325.084507114636      0.005826299954      0.553173836267      0.908948931091
  25325.110071077062      0.002602009531      0.249195458301      0.409423551613
  25325.135635039489      0.000693220279      0.066889225487      0.109886042891
  25325.161199001916      0.000110128887      0.010694507058      0.017567087134
  25325.186762964342      0.000010428431      0.001018145525      0.001672247372
  25325.212326926772      0.000000588366      0.000057698679      0.000094756146
```

In the strongest row the mean of xx, yy and zz is 0.648, so before any further broadening σ = 25325.1 eV × (0.648/2e+07) × 2319 Å³/(ħc = 1973.3 eV Å) = 0.0963 Mb, as 1 Å² is 100 Mb. The table's scale differs from the bands' by a constant, and on theirs that row is at 3.34 eV.

With the PAW file's arbitrary constant, the hole changes the energy by (-929.574) − (-942.701) = 13.127 eV, and the lowest empty level is at 2.634 eV. So on the scale with that constant, which isn't the photon's energy, the transitions begin at 15.761 eV. This site stands for Ag1.

A hole in Cs2's 1s shell, on a 2×2×2 mesh. The settings with the hole are below, and then the last cycles without it and with it.

```
ENCUT = 450
LREAL = Auto
NBANDS = 258
ISMEAR = 0
SIGMA = 0.03
METAGGA = R2SCAN
ICORELEVEL = 2
CLNT = 7
CLN = 1
CLL = 0
CLZ = 1
NELECT = 492.0

       N       E                     dE             d eps       ncg     rms          rms(c)
DAV:   8    -0.946508865110E+03    0.10902E-03   -0.33265E-04  4230   0.579E-02    0.605E-02
DAV:   9    -0.946508800857E+03    0.64253E-04   -0.40675E-04  4545   0.629E-02
   1 F= -.94650880E+03 E0= -.94650880E+03  d E =-.883179E-12
the core state eigenenergies are
  65-  1s -35916.9603  2s  -5657.0460  2p  -5080.6822  3s  -1182.9232  3p   -996.2742
       3d   -722.6403  4s   -223.2954  4p   -163.0244  4d    -74.7284

       N       E                     dE             d eps       ncg     rms          rms(c)
DAV:  22    -0.366156466854E+03    0.78603E-04   -0.13612E-03  5835   0.850E-02    0.379E-01
DAV:  23    -0.366156489179E+03   -0.22325E-04   -0.34474E-04  3780   0.414E-02
   1 F= -.36615649E+03 E0= -.36615649E+03  d E =-.121640E-18
```

The transitions use 1560 bands on a 2×2×2 mesh, and are amplified 5e+07 times. These are VASP's rows round the strongest, with the energy in eV on its own scale and ε₂ along xx, yy and zz, cut of the off-diagonal columns, which aren't used:

```
  35802.199478726987      0.136229233043      0.111787597763      0.111772795629
  35802.224264211720      0.127452896812      0.109093573605      0.148823468837
  35802.249049696460      0.131169529437      0.100378971702      0.180762588816
  35802.273835181193      0.147094424758      0.099042769669      0.184971090749
  35802.298620665933      0.164727365419      0.116143339386      0.168751760563
  35802.323406150666      0.176542537111      0.144847154699      0.160490157904
  35802.348191635407      0.179038766147      0.162239207114      0.170353310170
  35802.372977120140      0.171636969648      0.151383220779      0.188185254001
  35802.397762604873      0.166746125731      0.116982252944      0.204092630757
  35802.422548089613      0.176896545513      0.080994121885      0.209297922927
  35802.447333574346      0.189069856203      0.066679794055      0.200420107762
  35802.472119059086      0.184266898382      0.079324545317      0.186827205386
  35802.496904543819      0.161461089690      0.103597393966      0.179173067119
```

In the strongest row the mean of xx, yy and zz is 0.171, so before any further broadening σ = 35802.3 eV × (0.171/5e+07) × 2319 Å³/(ħc = 1973.3 eV Å) = 0.0143 Mb, as 1 Å² is 100 Mb. The table's scale differs from the bands' by a constant, and on theirs that row is at 11.74 eV.

With the PAW file's arbitrary constant, the hole changes the energy by (-366.156) − (-946.509) = 580.352 eV, and the lowest empty level is at 3.812 eV. So on the scale with that constant, which isn't the photon's energy, the transitions begin at 584.164 eV. This site stands for Cs2.

A hole in Cs3's 1s shell, on a 2×2×2 mesh. The settings with the hole are below, and then the last cycles without it and with it.

```
ENCUT = 450
LREAL = Auto
NBANDS = 258
ISMEAR = 0
SIGMA = 0.03
METAGGA = R2SCAN
ICORELEVEL = 2
CLNT = 7
CLN = 1
CLL = 0
CLZ = 1
NELECT = 492.0

       N       E                     dE             d eps       ncg     rms          rms(c)
DAV:   9    -0.946508629001E+03    0.79005E-04   -0.10574E-03  5925   0.931E-02    0.334E-02
DAV:  10    -0.946508643700E+03   -0.14699E-04   -0.29914E-04  4050   0.324E-02
   1 F= -.94650864E+03 E0= -.94650864E+03  d E =-.124464E-23
the core state eigenenergies are
  65-  1s -35916.9779  2s  -5657.0635  2p  -5080.6997  3s  -1182.9406  3p   -996.2915
       3d   -722.6577  4s   -223.3125  4p   -163.0415  4d    -74.7453

       N       E                     dE             d eps       ncg     rms          rms(c)
DAV:  23    -0.366161302614E+03    0.13067E-03   -0.25397E-04  3540   0.818E-02    0.804E-02
DAV:  24    -0.366161306671E+03   -0.40577E-05   -0.31333E-04  3705   0.732E-02
   1 F= -.36616131E+03 E0= -.36616131E+03  d E =-.153860E-13
```

The transitions use 1560 bands on a 2×2×2 mesh, and are amplified 5e+07 times. These are VASP's rows round the strongest, with the energy in eV on its own scale and ε₂ along xx, yy and zz, cut of the off-diagonal columns, which aren't used:

```
  35799.050811302470      0.136946792213      0.077394389873      0.117291600375
  35799.075596095980      0.116970042193      0.090834821856      0.129589277979
  35799.100380889482      0.097952391579      0.116690995534      0.141848594808
  35799.125165682992      0.093066906565      0.141394086575      0.165432383622
  35799.149950476494      0.103041469317      0.158072763761      0.197210091561
  35799.174735270004      0.114998149393      0.170160593468      0.217883301903
  35799.199520063506      0.118282888977      0.178108438205      0.224241321120
  35799.224304857016      0.110882672736      0.175147179123      0.225667626689
  35799.249089650519      0.098791174290      0.160283834284      0.217374958592
  35799.273874444028      0.095910368252      0.142163145339      0.187351319580
  35799.298659237531      0.116879224479      0.124060692533      0.147965517553
  35799.323444031041      0.162530464673      0.103571503096      0.123203777981
  35799.348228824543      0.213271003980      0.087182184026      0.114921133183
```

In the strongest row the mean of xx, yy and zz is 0.174, so before any further broadening σ = 35799.2 eV × (0.174/5e+07) × 2319 Å³/(ħc = 1973.3 eV Å) = 0.0146 Mb, as 1 Å² is 100 Mb. The table's scale differs from the bands' by a constant, and on theirs that row is at 8.59 eV.

With the PAW file's arbitrary constant, the hole changes the energy by (-366.161) − (-946.509) = 580.347 eV, and the lowest empty level is at 4.044 eV. So on the scale with that constant, which isn't the photon's energy, the transitions begin at 584.391 eV. This site stands for Cs3.

A hole in Cs4's 1s shell, on a 2×2×2 mesh. The settings with the hole are below, and then the last cycles without it and with it.

```
ENCUT = 450
LREAL = Auto
NBANDS = 258
ISMEAR = 0
SIGMA = 0.03
METAGGA = R2SCAN
ICORELEVEL = 2
CLNT = 7
CLN = 1
CLL = 0
CLZ = 1
NELECT = 492.0

       N       E                     dE             d eps       ncg     rms          rms(c)
DAV:   8    -0.946509460403E+03    0.12444E-03   -0.38622E-04  4275   0.658E-02    0.650E-02
DAV:   9    -0.946509385928E+03    0.74475E-04   -0.43292E-04  4635   0.629E-02
   1 F= -.94650939E+03 E0= -.94650939E+03  d E =-.309969E-25
the core state eigenenergies are
  65-  1s -35916.9523  2s  -5657.0382  2p  -5080.6743  3s  -1182.9162  3p   -996.2671
       3d   -722.6332  4s   -223.2898  4p   -163.0190  4d    -74.7232

       N       E                     dE             d eps       ncg     rms          rms(c)
DAV:  24    -0.366190349518E+03   -0.78567E-04   -0.10752E-03  5535   0.708E-02    0.106E-01
DAV:  25    -0.366190350286E+03   -0.76870E-06   -0.52196E-05  2970   0.275E-02
   1 F= -.36619035E+03 E0= -.36619035E+03  d E =-.722881E-17
```

The transitions use 1560 bands on a 2×2×2 mesh, and are amplified 5e+07 times. These are VASP's rows round the strongest, with the energy in eV on its own scale and ε₂ along xx, yy and zz, cut of the off-diagonal columns, which aren't used:

```
  35801.553607862625      0.152619826804      0.077752051211      0.119353280452
  35801.578392310686      0.142151946498      0.078131306108      0.116551346345
  35801.603176758748      0.149186386783      0.089229497014      0.128754435226
  35801.627961206817      0.159631428314      0.098817315524      0.137467481975
  35801.652745654879      0.168294969071      0.110389209682      0.138492086614
  35801.677530102941      0.178121771599      0.131380543297      0.144668432266
  35801.702314551003      0.174738711310      0.152930310925      0.153356377889
  35801.727098999065      0.148306170506      0.155237312392      0.155007722272
  35801.751883447127      0.118696072843      0.132088127503      0.148411511560
  35801.776667895188      0.104389336871      0.098097571659      0.134699205860
  35801.801452343250      0.101751776219      0.072951303445      0.119516876518
  35801.826236791312      0.100722869491      0.069739563131      0.111384464329
  35801.851021239374      0.095645908103      0.089880760565      0.106556121535
```

In the strongest row the mean of xx, yy and zz is 0.16, so before any further broadening σ = 35801.7 eV × (0.16/5e+07) × 2319 Å³/(ħc = 1973.3 eV Å) = 0.0135 Mb, as 1 Å² is 100 Mb. The table's scale differs from the bands' by a constant, and on theirs that row is at 11.09 eV.

With the PAW file's arbitrary constant, the hole changes the energy by (-366.190) − (-946.509) = 580.319 eV, and the lowest empty level is at 3.558 eV. So on the scale with that constant, which isn't the photon's energy, the transitions begin at 583.877 eV. This site stands for Cs4.

A hole in Cs5's 1s shell, on a 2×2×2 mesh. The settings with the hole are below, and then the last cycles without it and with it.

```
ENCUT = 450
LREAL = Auto
NBANDS = 258
ISMEAR = 0
SIGMA = 0.03
METAGGA = R2SCAN
ICORELEVEL = 2
CLNT = 7
CLN = 1
CLL = 0
CLZ = 1
NELECT = 492.0

       N       E                     dE             d eps       ncg     rms          rms(c)
DAV:   8    -0.946508099260E+03    0.93106E-04   -0.23772E-04  3735   0.507E-02    0.588E-02
DAV:   9    -0.946508034392E+03    0.64867E-04   -0.46147E-04  4515   0.638E-02
   1 F= -.94650803E+03 E0= -.94650803E+03  d E =-.714853E-25
the core state eigenenergies are
  65-  1s -35917.0606  2s  -5657.1453  2p  -5080.7816  3s  -1183.0208  3p   -996.3717
       3d   -722.7380  4s   -223.3898  4p   -163.1185  4d    -74.8217

       N       E                     dE             d eps       ncg     rms          rms(c)
DAV:  25    -0.366038696983E+03    0.20245E-03   -0.66907E-04  4155   0.141E-01    0.422E-01
DAV:  26    -0.366038695711E+03    0.12715E-05   -0.22654E-04  3315   0.702E-02
   1 F= -.36603870E+03 E0= -.36603870E+03  d E =-.197165E-15
```

The transitions use 1560 bands on a 2×2×2 mesh, and are amplified 5e+07 times. These are VASP's rows round the strongest, with the energy in eV on its own scale and ε₂ along xx, yy and zz, cut of the off-diagonal columns, which aren't used:

```
  35800.323375510139      0.120547398422      0.060597504016      0.083933273965
  35800.348161389687      0.125169029299      0.066174951729      0.102412129343
  35800.372947269228      0.134100013364      0.080694587393      0.120937413528
  35800.397733148769      0.135474827853      0.096844131898      0.134326095303
  35800.422519028318      0.126414330180      0.115079246679      0.145217344486
  35800.447304907859      0.113469343734      0.139932265111      0.152658879262
  35800.472090787400      0.105380057308      0.162762660059      0.148393418394
  35800.496876666948      0.102266249141      0.165656224584      0.134169274913
  35800.521662546489      0.098527743567      0.148120491536      0.124102109904
  35800.546448426037      0.093321404874      0.128485255474      0.118537812659
  35800.571234305578      0.089485011807      0.116720341646      0.107659364439
  35800.596020185119      0.086488609981      0.108020136498      0.099411737084
  35800.620806064668      0.086412174968      0.097577406650      0.105622519198
```

In the strongest row the mean of xx, yy and zz is 0.139, so before any further broadening σ = 35800.5 eV × (0.139/5e+07) × 2319 Å³/(ħc = 1973.3 eV Å) = 0.0117 Mb, as 1 Å² is 100 Mb. The table's scale differs from the bands' by a constant, and on theirs that row is at 9.86 eV.

With the PAW file's arbitrary constant, the hole changes the energy by (-366.039) − (-946.508) = 580.469 eV, and the lowest empty level is at 3.587 eV. So on the scale with that constant, which isn't the photon's energy, the transitions begin at 584.057 eV. This site stands for Cs5.

A hole in Cs6's 1s shell, on a 2×2×2 mesh. The settings with the hole are below, and then the last cycles without it and with it.

```
ENCUT = 450
LREAL = Auto
NBANDS = 258
ISMEAR = 0
SIGMA = 0.03
METAGGA = R2SCAN
ICORELEVEL = 2
CLNT = 7
CLN = 1
CLL = 0
CLZ = 1
NELECT = 492.0

       N       E                     dE             d eps       ncg     rms          rms(c)
DAV:   8    -0.946509145406E+03    0.10224E-03   -0.31993E-04  3930   0.637E-02    0.630E-02
DAV:   9    -0.946509080861E+03    0.64546E-04   -0.41426E-04  4635   0.660E-02
   1 F= -.94650908E+03 E0= -.94650908E+03  d E =-.560138E-20
the core state eigenenergies are
  65-  1s -35916.8289  2s  -5656.9137  2p  -5080.5500  3s  -1182.7901  3p   -996.1411
       3d   -722.5073  4s   -223.1609  4p   -162.8898  4d    -74.5933

       N       E                     dE             d eps       ncg     rms          rms(c)
DAV:  28    -0.366316598954E+03    0.22902E-04   -0.11333E-03  5880   0.823E-02    0.674E-02
DAV:  29    -0.366316631186E+03   -0.32233E-04   -0.32044E-04  3930   0.379E-02
   1 F= -.36631663E+03 E0= -.36631663E+03  d E =-.190551E-22
```

The transitions use 1560 bands on a 2×2×2 mesh, and are amplified 5e+07 times. These are VASP's rows round the strongest, with the energy in eV on its own scale and ε₂ along xx, yy and zz, cut of the off-diagonal columns, which aren't used:

```
  35801.244527274415      0.153542956926      0.184491273363      0.125859296367
  35801.269310615258      0.174727145612      0.214005627208      0.130989948679
  35801.294093956094      0.169547840283      0.220800962791      0.130217789357
  35801.318877296930      0.151995889116      0.202733090209      0.132464161069
  35801.343660637765      0.136838582226      0.186556241043      0.151491770466
  35801.368443978601      0.134810267404      0.189668997240      0.181590776182
  35801.393227319437      0.146916050789      0.194985976590      0.192402208633
  35801.418010660273      0.155076981862      0.181603737735      0.168980689825
  35801.442794001108      0.148834471018      0.157872393104      0.135912176774
  35801.467577341951      0.133401339329      0.141057699410      0.123922429297
  35801.492360682787      0.113698445146      0.130818053517      0.131316791723
  35801.517144023623      0.095959092467      0.123163534068      0.134935655170
  35801.541927364458      0.084762702394      0.118592612268      0.126762151819
```

In the strongest row the mean of xx, yy and zz is 0.178, so before any further broadening σ = 35801.4 eV × (0.178/5e+07) × 2319 Å³/(ħc = 1973.3 eV Å) = 0.015 Mb, as 1 Å² is 100 Mb. The table's scale differs from the bands' by a constant, and on theirs that row is at 10.78 eV.

With the PAW file's arbitrary constant, the hole changes the energy by (-366.317) − (-946.509) = 580.192 eV, and the lowest empty level is at 3.816 eV. So on the scale with that constant, which isn't the photon's energy, the transitions begin at 584.008 eV. This site stands for Cs6.

A hole in Cs7's 1s shell, on a 2×2×2 mesh. The settings with the hole are below, and then the last cycles without it and with it.

```
ENCUT = 450
LREAL = Auto
NBANDS = 258
ISMEAR = 0
SIGMA = 0.03
METAGGA = R2SCAN
ICORELEVEL = 2
CLNT = 7
CLN = 1
CLL = 0
CLZ = 1
NELECT = 492.0

       N       E                     dE             d eps       ncg     rms          rms(c)
DAV:   8    -0.946508810996E+03    0.12271E-03   -0.36570E-04  4590   0.554E-02    0.646E-02
DAV:   9    -0.946508748919E+03    0.62077E-04   -0.40432E-04  4410   0.544E-02
   1 F= -.94650875E+03 E0= -.94650875E+03  d E =-.565879E-24
the core state eigenenergies are
  65-  1s -35917.0131  2s  -5657.0983  2p  -5080.7345  3s  -1182.9746  3p   -996.3255
       3d   -722.6918  4s   -223.3452  4p   -163.0740  4d    -74.7776

       N       E                     dE             d eps       ncg     rms          rms(c)
DAV:  27    -0.366113666721E+03    0.16046E-03   -0.17166E-04  3360   0.710E-02    0.121E-01
DAV:  28    -0.366113661929E+03    0.47920E-05   -0.24458E-04  3435   0.695E-02
   1 F= -.36611366E+03 E0= -.36611366E+03  d E =-.117890E-14
```

The transitions use 1560 bands on a 2×2×2 mesh, and are amplified 5e+07 times. These are VASP's rows round the strongest, with the energy in eV on its own scale and ε₂ along xx, yy and zz, cut of the off-diagonal columns, which aren't used:

```
  35796.303953809918      0.047824712591      0.136146596020      0.075161349847
  35796.328738804208      0.073886235742      0.107932749406      0.093582234980
  35796.353523798491      0.081440607173      0.074679949001      0.102978592526
  35796.378308792773      0.073777831206      0.069426635472      0.121752047023
  35796.403093787056      0.082154315064      0.093764096153      0.167858177502
  35796.427878781345      0.119071474710      0.120352393326      0.220944532380
  35796.452663775628      0.154297178986      0.131100449050      0.241635019093
  35796.477448769911      0.156491535504      0.134131134514      0.213867029080
  35796.502233764193      0.135290720430      0.137481395919      0.160418469601
  35796.527018758483      0.117637823365      0.132374375409      0.112843537607
  35796.551803752765      0.110834060755      0.110548573277      0.083322330093
  35796.576588747048      0.102431465714      0.083371516783      0.067897563512
  35796.601373741330      0.089282263499      0.073580537416      0.065156528167
```

In the strongest row the mean of xx, yy and zz is 0.176, so before any further broadening σ = 35796.5 eV × (0.176/5e+07) × 2319 Å³/(ħc = 1973.3 eV Å) = 0.0148 Mb, as 1 Å² is 100 Mb. The table's scale differs from the bands' by a constant, and on theirs that row is at 5.84 eV.

With the PAW file's arbitrary constant, the hole changes the energy by (-366.114) − (-946.509) = 580.395 eV, and the lowest empty level is at 3.900 eV. So on the scale with that constant, which isn't the photon's energy, the transitions begin at 584.295 eV. This site stands for Cs1, Cs7.

A hole in Cs8's 1s shell, on a 2×2×2 mesh. The settings with the hole are below, and then the last cycles without it and with it.

```
ENCUT = 450
LREAL = Auto
NBANDS = 258
ISMEAR = 0
SIGMA = 0.03
METAGGA = R2SCAN
ICORELEVEL = 2
CLNT = 7
CLN = 1
CLL = 0
CLZ = 1
NELECT = 492.0

       N       E                     dE             d eps       ncg     rms          rms(c)
DAV:   7    -0.946506985200E+03    0.26634E-03   -0.12379E-03  5535   0.837E-02    0.709E-02
DAV:   8    -0.946506908792E+03    0.76408E-04   -0.18409E-04  3270   0.442E-02
   1 F= -.94650691E+03 E0= -.94650691E+03  d E =-.734165E-20
the core state eigenenergies are
  65-  1s -35917.1844  2s  -5657.2677  2p  -5080.9043  3s  -1183.1403  3p   -996.4913
       3d   -722.8579  4s   -223.5044  4p   -163.2326  4d    -74.9346

       N       E                     dE             d eps       ncg     rms          rms(c)
DAV:  23    -0.365913193081E+03    0.10805E-03   -0.12564E-03  5880   0.123E-01    0.812E-01
DAV:  24    -0.365913186360E+03    0.67217E-05   -0.15919E-04  3270   0.289E-02
   1 F= -.36591319E+03 E0= -.36591319E+03  d E =-.280282E-12
```

The transitions use 1560 bands on a 2×2×2 mesh, and are amplified 5e+07 times. These are VASP's rows round the strongest, with the energy in eV on its own scale and ε₂ along xx, yy and zz, cut of the off-diagonal columns, which aren't used:

```
  35796.404743715342      0.057051802492      0.047308345333      0.044427043589
  35796.429530434747      0.055657177402      0.041274021760      0.054641138900
  35796.454317154145      0.058377967848      0.051633986932      0.051553236849
  35796.479103873542      0.078448891963      0.096754951351      0.043616253719
  35796.503890592940      0.132390161160      0.183524107992      0.049158238831
  35796.528677312344      0.194552721883      0.272695752835      0.077936144863
  35796.553464031742      0.202388105286      0.294028224217      0.116300663234
  35796.578250751139      0.149579337604      0.247141627272      0.141151775920
  35796.603037470537      0.099629606389      0.205301957917      0.148946267301
  35796.627824189934      0.092066460796      0.201685236757      0.153031286317
  35796.652610909339      0.110582769087      0.205852683157      0.153155702929
  35796.677397628737      0.129874518663      0.191164602162      0.139483434395
  35796.702184348134      0.136601626138      0.158832505390      0.117799315156
```

In the strongest row the mean of xx, yy and zz is 0.204, so before any further broadening σ = 35796.6 eV × (0.204/5e+07) × 2319 Å³/(ħc = 1973.3 eV Å) = 0.0172 Mb, as 1 Å² is 100 Mb. The table's scale differs from the bands' by a constant, and on theirs that row is at 5.94 eV.

With the PAW file's arbitrary constant, the hole changes the energy by (-365.913) − (-946.507) = 580.594 eV, and the lowest empty level is at 3.691 eV. So on the scale with that constant, which isn't the photon's energy, the transitions begin at 584.284 eV. This site stands for Cs8.

### NaCl, a competing phase

Within 0.02 Å its space group is Fm-3m, and its cell of 2 atoms has these vectors in Å, which fix x, y and z: a₁ = (0.0000, 2.7758, 2.7758); a₂ = (2.7758, 0.0000, 2.7758); a₃ = (2.7758, 2.7758, 0.0000). Each atom's number in VASP's tables for this cell (a supercell has its own), its site and its fractional coordinates are:

```
  1 Na1   0.50000 0.50000 0.50000
  2 Cl1   0.00000 0.00000 0.00000
```

| Site | Atoms in the cell | Neighbours (within 1.2 times either atom's nearest, as they are or scaled by covalent radii, with no atom but hydrogen between; a cation among anions lists only those) |
| --- | --- | --- |
| Na1 | 1 | 6 Cl at 2.78 Å |
| Cl1 | 1 | 6 Na at 2.78 Å |

Its holes are made in a supercell of 26 atoms, in which a hole's images lie at least 8.8 Å away. The electron leaves the cell, whose charge a uniform background cancels.

With this electronic permittivity, from r²SCAN for independent particles, the images' energy is 0.982 eV.

(This output is printed above, under “Core-level photoemission of Cs8Na8LiGaCuAgCl20, polymorph F2”.)

A hole in Na1's 1s shell, on a 3×3×3 mesh. The settings with the hole are below, and then the last cycles without it and with it.

(This output is printed above, under “Core-level photoemission of Cs8Na8LiGaCuAgCl20, polymorph F2”.)

The transitions use 384 bands on a 4×4×4 mesh, and are amplified 40000 times. These are VASP's rows round the strongest, with the energy in eV on its own scale and ε₂ along xx, yy and zz, cut of the off-diagonal columns, which aren't used:

```
   1040.733261532953      0.615758131521      0.615758131521      0.615758131521
   1040.758561931430      0.724620164435      0.724620164435      0.724620164435
   1040.783862329907      0.793855419382      0.793855419382      0.793855419382
   1040.809162728384      0.945643096230      0.945643096230      0.945643096230
   1040.834463126861      1.148134581124      1.148134581124      1.148134581124
   1040.859763525338      1.350136912228      1.350136912228      1.350136912228
   1040.885063923816      1.447447098244      1.447447098244      1.447447098244
   1040.910364322293      1.314976557627      1.314976557627      1.314976557627
   1040.935664720770      1.021748801596      1.021748801596      1.021748801596
   1040.960965119247      0.772514354385      0.772514354385      0.772514354385
   1040.986265517724      0.684351578407      0.684351578407      0.684351578407
   1041.011565916201      0.776861337493      0.776861337493      0.776861337493
   1041.036866314678      0.999685886610      0.999685886610      0.999685886610
```

In the strongest row the mean of xx, yy and zz is 1.45, so before any further broadening σ = 1040.9 eV × (1.45/40000) × 556 Å³/(ħc = 1973.3 eV Å) = 1.06 Mb, as 1 Å² is 100 Mb. The table's scale differs from the bands' by a constant, and on theirs that row is at 7.14 eV.

With the PAW file's arbitrary constant, the hole changes the energy by (-363.232) − (-179.695) = -183.538 eV, and the lowest empty level is at 4.196 eV. So on the scale with that constant, which isn't the photon's energy, the transitions begin at -179.341 eV. This site stands for Na1.

A hole in Cl1's 1s shell, on a 3×3×3 mesh. The settings with the hole are below, and then the last cycles without it and with it.

```
ENCUT = 450
LREAL = Auto
NBANDS = 60
ISMEAR = 0
SIGMA = 0.03
METAGGA = R2SCAN
ICORELEVEL = 2
CLNT = 2
CLN = 1
CLL = 0
CLZ = 1
NELECT = 104.0

       N       E                     dE             d eps       ncg     rms          rms(c)
DAV:   5    -0.179734263572E+03    0.89402E-04   -0.10231E-04   708   0.379E-02    0.284E-02
DAV:   6    -0.179734265707E+03   -0.21352E-05   -0.55909E-06   544   0.113E-02
   1 F= -.17973427E+03 E0= -.17973427E+03  d E =-.671430E-16
the core state eigenenergies are
  14-  1s  -2775.9370  2s   -253.9932  2p   -192.8804

       N       E                     dE             d eps       ncg     rms          rms(c)
DAV:  11    -0.154331604024E+03    0.44387E-04   -0.57474E-04   864   0.860E-02    0.225E-02
DAV:  12    -0.154331600877E+03    0.31474E-05   -0.76956E-05   696   0.341E-02
   1 F= -.15433160E+03 E0= -.15433160E+03  d E =-.224419E-20
```

The transitions use 368 bands on a 4×4×4 mesh, and are amplified 300000 times. These are VASP's rows round the strongest, with the energy in eV on its own scale and ε₂ along xx, yy and zz, cut of the off-diagonal columns, which aren't used:

```
   2758.884174065788      0.855762048654      0.855762048654      0.855762048654
   2758.907021984334      1.129475098669      1.129475098669      1.129475098669
   2758.929869902880      1.710324583116      1.710324583116      1.710324583116
   2758.952717821426      2.260545263045      2.260545263045      2.260545263045
   2758.975565739972      2.536910811540      2.536910811540      2.536910811540
   2758.998413658519      2.642195107870      2.642195107870      2.642195107870
   2759.021261577064      2.650122354385      2.650122354385      2.650122354385
   2759.044109495610      2.444918364270      2.444918364270      2.444918364270
   2759.066957414157      2.001851169695      2.001851169695      2.001851169695
   2759.089805332702      1.522292592201      1.522292592201      1.522292592201
   2759.112653251249      1.259680391504      1.259680391504      1.259680391504
   2759.135501169794      1.271211010875      1.271211010875      1.271211010875
   2759.158349088340      1.357324518668      1.357324518668      1.357324518668
```

In the strongest row the mean of xx, yy and zz is 2.65, so before any further broadening σ = 2759.0 eV × (2.65/300000) × 556 Å³/(ħc = 1973.3 eV Å) = 0.687 Mb, as 1 Å² is 100 Mb. The table's scale differs from the bands' by a constant, and on theirs that row is at 7.80 eV.

With the PAW file's arbitrary constant, the hole changes the energy by (-154.332) − (-179.734) = 25.403 eV, and the lowest empty level is at 5.141 eV. So on the scale with that constant, which isn't the photon's energy, the transitions begin at 30.544 eV. This site stands for Cl1.

### CsCl, a competing phase

Within 0.02 Å its space group is Pm-3m, and its cell of 2 atoms has these vectors in Å, which fix x, y and z: a₁ = (4.0873, 0.0000, 0.0000); a₂ = (0.0000, 4.0873, 0.0000); a₃ = (0.0000, 0.0000, 4.0873). Each atom's number in VASP's tables for this cell (a supercell has its own), its site and its fractional coordinates are:

```
  1 Cl1   0.50000 0.50000 0.50000
  2 Cs1   0.00000 0.00000 0.00000
```

| Site | Atoms in the cell | Neighbours (within 1.2 times either atom's nearest, as they are or scaled by covalent radii, with no atom but hydrogen between; a cation among anions lists only those) |
| --- | --- | --- |
| Cl1 | 1 | 8 Cs at 3.54 Å; 6 Cl at 4.09 Å |
| Cs1 | 1 | 8 Cl at 3.54 Å |

Its holes are made in a supercell of 32 atoms, in which a hole's images lie at least 11.6 Å away. The electron leaves the cell, whose charge a uniform background cancels.

With this electronic permittivity, from r²SCAN for independent particles, the images' energy is 0.681 eV.

(This output is printed above, under “Core-level photoemission of Cs8Na8LiGaCuAgCl20, polymorph F2”.)

A hole in Cl1's 1s shell, on a 2×2×2 mesh. The settings with the hole are below, and then the last cycles without it and with it.

```
ENCUT = 450
LREAL = Auto
NBANDS = 136
ISMEAR = 0
SIGMA = 0.03
METAGGA = R2SCAN
ICORELEVEL = 2
CLNT = 1
CLN = 1
CLL = 0
CLZ = 1
NELECT = 256.0

       N       E                     dE             d eps       ncg     rms          rms(c)
DAV:   6    -0.568259683552E+03   -0.75273E-04   -0.55004E-05   480   0.227E-02    0.122E-02
DAV:   7    -0.568259672203E+03    0.11349E-04   -0.41156E-06   480   0.655E-03
   1 F= -.56825967E+03 E0= -.56825967E+03  d E =-.310629E-14
the core state eigenenergies are
   1-  1s  -2775.6827  2s   -253.7110  2p   -192.6008

       N       E                     dE             d eps       ncg     rms          rms(c)
DAV:  12    -0.543246168865E+03    0.52869E-05   -0.51950E-04   840   0.635E-02    0.596E-02
DAV:  13    -0.543246180369E+03   -0.11505E-04   -0.13496E-04   608   0.202E-02
   1 F= -.54324618E+03 E0= -.54324618E+03  d E =-.101768E-14
```

The transitions use 752 bands on a 3×3×3 mesh, and are amplified 300000 times. These are VASP's rows round the strongest, with the energy in eV on its own scale and ε₂ along xx, yy and zz, cut of the off-diagonal columns, which aren't used:

```
   2757.621273603270      0.253986528576      0.253986528576      0.253986528576
   2757.644214100938      0.303764151506      0.303764151506      0.303764151506
   2757.667154598606      0.382900849878      0.382900849878      0.382900849878
   2757.690095096274      0.551145234429      0.551145234429      0.551145234429
   2757.713035593943      0.860158027024      0.860158027024      0.860158027024
   2757.735976091611      1.194992543896      1.194992543896      1.194992543896
   2757.758916589278      1.367184003503      1.367184003503      1.367184003503
   2757.781857086946      1.321176460580      1.321176460580      1.321176460580
   2757.804797584614      1.117901422227      1.117901422227      1.117901422227
   2757.827738082282      0.829636926630      0.829636926630      0.829636926630
   2757.850678579950      0.520206683234      0.520206683234      0.520206683234
   2757.873619077619      0.281225222710      0.281225222710      0.281225222710
   2757.896559575286      0.220204229871      0.220204229871      0.220204229871
```

In the strongest row the mean of xx, yy and zz is 1.37, so before any further broadening σ = 2757.8 eV × (1.37/300000) × 1092 Å³/(ħc = 1973.3 eV Å) = 0.696 Mb, as 1 Å² is 100 Mb. The table's scale differs from the bands' by a constant, and on theirs that row is at 6.54 eV.

With the PAW file's arbitrary constant, the hole changes the energy by (-543.246) − (-568.260) = 25.013 eV, and the lowest empty level is at 5.295 eV. So on the scale with that constant, which isn't the photon's energy, the transitions begin at 30.308 eV. This site stands for Cl1.

A hole in Cs1's 1s shell, on a 2×2×2 mesh. The settings with the hole are below, and then the last cycles without it and with it.

```
ENCUT = 450
LREAL = Auto
NBANDS = 136
ISMEAR = 0
SIGMA = 0.03
METAGGA = R2SCAN
ICORELEVEL = 2
CLNT = 2
CLN = 1
CLL = 0
CLZ = 1
NELECT = 256.0

       N       E                     dE             d eps       ncg     rms          rms(c)
DAV:   5    -0.569946274438E+03    0.50704E-04   -0.78666E-04  1080   0.840E-02    0.725E-02
DAV:   6    -0.569946301867E+03   -0.27429E-04   -0.29401E-04   728   0.397E-02
   1 F= -.56994630E+03 E0= -.56994630E+03  d E =-.177113E-14
the core state eigenenergies are
  17-  1s -35916.8261  2s  -5656.9096  2p  -5080.5461  3s  -1182.7838  3p   -996.1347
       3d   -722.5011  4s   -223.1509  4p   -162.8794  4d    -74.5821

       N       E                     dE             d eps       ncg     rms          rms(c)
DAV:  29     0.100324235325E+02    0.37863E-04   -0.68925E-04   920   0.514E-02    0.397E-01
DAV:  30     0.100324436291E+02    0.20097E-04   -0.64638E-05   576   0.214E-02
   1 F= 0.10032444E+02 E0= 0.10032444E+02  d E =-.908213E-11
```

The transitions use 752 bands on a 3×3×3 mesh, and are amplified 5e+07 times. These are VASP's rows round the strongest, with the energy in eV on its own scale and ε₂ along xx, yy and zz, cut of the off-diagonal columns, which aren't used:

```
  35797.179153179910      0.358270771395      0.358270771395      0.358270771395
  35797.203936171885      0.342934845605      0.342934845605      0.342934845605
  35797.228719163868      0.359111601953      0.359111601953      0.359111601953
  35797.253502155851      0.505286086792      0.505286086792      0.505286086792
  35797.278285147826      0.689545100314      0.689545100314      0.689545100314
  35797.303068139809      0.797454140015      0.797454140015      0.797454140015
  35797.327851131791      0.837502767875      0.837502767875      0.837502767875
  35797.352634123767      0.827128054911      0.827128054911      0.827128054911
  35797.377417115749      0.702058763233      0.702058763233      0.702058763233
  35797.402200107732      0.465233111803      0.465233111803      0.465233111803
  35797.426983099707      0.277117086055      0.277117086055      0.277117086055
  35797.451766091690      0.246148532655      0.246148532655      0.246148532655
  35797.476549083673      0.286891648296      0.286891648296      0.286891648296
```

In the strongest row the mean of xx, yy and zz is 0.838, so before any further broadening σ = 35797.3 eV × (0.838/5e+07) × 1092 Å³/(ħc = 1973.3 eV Å) = 0.0332 Mb, as 1 Å² is 100 Mb. The table's scale differs from the bands' by a constant, and on theirs that row is at 6.72 eV.

With the PAW file's arbitrary constant, the hole changes the energy by (10.032) − (-569.946) = 579.979 eV, and the lowest empty level is at 4.437 eV. So on the scale with that constant, which isn't the photon's energy, the transitions begin at 584.416 eV. This site stands for Cs1.

### Cs2LiCl3, a competing phase

Within 0.02 Å its space group is C2/c, and its cell of 24 atoms has these vectors in Å, which fix x, y and z: a₁ = (-7.0260, 0.0000, -0.0058); a₂ = (-3.5130, 6.8996, -0.0029); a₃ = (0.8756, 0.0000, -16.1509). Each atom's number in VASP's tables for this cell (a supercell has its own), its site and its fractional coordinates are:

(This output is printed above, under “NMR shieldings of Cs8Na8LiGaCuAgCl20, polymorph F2”.)

(This table is printed above, under “NMR shieldings of Cs8Na8LiGaCuAgCl20, polymorph F2”.)

Its holes are made in a supercell of 72 atoms, in which a hole's images lie at least 12.6 Å away. The electron leaves the cell, whose charge a uniform background cancels.

With this electronic permittivity, from r²SCAN for independent particles, the images' energy is 0.563 eV.

(This output is printed above, under “Core-level photoemission of Cs8Na8LiGaCuAgCl20, polymorph F2”.)

A hole in Li1's 1s shell, on a 2×2×1 mesh. The settings with the hole are below, and then the last cycles without it and with it.

(This output is printed above, under “Core-level photoemission of Cs8Na8LiGaCuAgCl20, polymorph F2”.)

The transitions use 1560 bands on a 3×3×2 mesh, and are amplified 90 times. These are VASP's rows round the strongest, with the energy in eV on its own scale and ε₂ along xx, yy and zz, cut of the off-diagonal columns, which aren't used:

```
     56.319644205340      0.013622786974      0.000817115930      0.000830393959
     56.337898279372      0.061230899153      0.003357075780      0.003974277531
     56.356152353404      0.227575304218      0.012487361245      0.014790799700
     56.374406427436      0.651533022939      0.035902613066      0.042303166076
     56.392660501468      1.433325209658      0.079317089263      0.092957280363
     56.410914575500      2.423105731062      0.134633485302      0.156955961055
     56.429168649532      3.148334161209      0.175603967703      0.203665705655
     56.447422723564      3.144371369198      0.176020648999      0.203126538318
     56.465676797596      2.414323914268      0.135610908755      0.155735480801
     56.483930871628      1.425377251864      0.080312100887      0.091800275498
     56.502184945660      0.647142055705      0.036565861068      0.041610077620
     56.520439019691      0.225977960427      0.012800621804      0.014504817368
     56.538693093723      0.060699855573      0.003445854826      0.003889053187
```

In the strongest row the mean of xx, yy and zz is 1.18, so before any further broadening σ = 56.4 eV × (1.18/90) × 2349 Å³/(ħc = 1973.3 eV Å) = 87.8 Mb, as 1 Å² is 100 Mb. The table's scale differs from the bands' by a constant, and on theirs that row is at 4.22 eV.

With the PAW file's arbitrary constant, the hole changes the energy by (-995.831) − (-1003.499) = 7.668 eV, and the lowest empty level is at 3.865 eV. So on the scale with that constant, which isn't the photon's energy, the transitions begin at 11.533 eV. This site stands for Li1.

A hole in Cl1's 1s shell, on a 2×2×1 mesh. The settings with the hole are below, and then the last cycles without it and with it.

```
ENCUT = 450
LREAL = Auto
NBANDS = 251
ISMEAR = 0
SIGMA = 0.03
METAGGA = R2SCAN
ICORELEVEL = 2
CLNT = 2
CLN = 1
CLL = 0
CLZ = 1
NELECT = 480.0

       N       E                     dE             d eps       ncg     rms          rms(c)
DAV:   6    -0.100350939888E+04   -0.10556E-03   -0.13067E-04   900   0.283E-02    0.219E-02
DAV:   7    -0.100350944109E+04   -0.42206E-04   -0.46015E-05   900   0.133E-02
   1 F= -.10035094E+04 E0= -.10035094E+04  d E =-.690189E-23
the core state eigenenergies are
  13-  1s  -2776.6730  2s   -254.7259  2p   -193.6134

       N       E                     dE             d eps       ncg     rms          rms(c)
DAV:  15    -0.977118380872E+03    0.10078E-03   -0.10697E-03  1755   0.743E-02    0.401E-02
DAV:  16    -0.977118326841E+03    0.54032E-04   -0.20219E-04  1230   0.381E-02
   1 F= -.97711833E+03 E0= -.97711833E+03  d E =-.239027E-20
```

The transitions use 1560 bands on a 3×3×2 mesh, and are amplified 300000 times. These are VASP's rows round the strongest, with the energy in eV on its own scale and ε₂ along xx, yy and zz, cut of the off-diagonal columns, which aren't used:

```
   2755.944861414930      0.000283786429      0.006688695739      0.048459529373
   2755.967907562932      0.000648541293      0.031626842628      0.078351483989
   2755.990953710934      0.001471748812      0.115216570770      0.109578465420
   2756.013999858937      0.003011483810      0.308627950714      0.131510850664
   2756.037046006939      0.005180951982      0.609479181851      0.124688100971
   2756.060092154942      0.007712247838      0.899710004409      0.086983327540
   2756.083138302944      0.011296547915      1.008587940807      0.044002415250
   2756.106184450946      0.017937578619      0.874652087611      0.017892509862
   2756.129230598949      0.027488636198      0.599814677584      0.008247024810
   2756.152276746951      0.033859256481      0.336581040575      0.005503343675
   2756.175322894954      0.031751984721      0.185814596947      0.004415115604
   2756.198369042956      0.027928649245      0.178843517967      0.005297912549
   2756.221415190958      0.034630977138      0.278935520282      0.010515594398
```

In the strongest row the mean of xx, yy and zz is 0.355, so before any further broadening σ = 2756.1 eV × (0.355/300000) × 2349 Å³/(ħc = 1973.3 eV Å) = 0.388 Mb, as 1 Å² is 100 Mb. The table's scale differs from the bands' by a constant, and on theirs that row is at 4.87 eV.

With the PAW file's arbitrary constant, the hole changes the energy by (-977.118) − (-1003.509) = 26.391 eV, and the lowest empty level is at 4.091 eV. So on the scale with that constant, which isn't the photon's energy, the transitions begin at 30.482 eV. This site stands for Cl1, Cl4.

A hole in Cl3's 1s shell, on a 2×2×1 mesh. The settings with the hole are below, and then the last cycles without it and with it.

```
ENCUT = 450
LREAL = Auto
NBANDS = 251
ISMEAR = 0
SIGMA = 0.03
METAGGA = R2SCAN
ICORELEVEL = 2
CLNT = 2
CLN = 1
CLL = 0
CLZ = 1
NELECT = 480.0

       N       E                     dE             d eps       ncg     rms          rms(c)
DAV:   6    -0.100350887574E+04   -0.10429E-03   -0.13192E-04  1200   0.284E-02    0.210E-02
DAV:   7    -0.100350891730E+04   -0.41558E-04   -0.44861E-05  1200   0.131E-02
   1 F= -.10035089E+04 E0= -.10035089E+04  d E =-.632011E-23
the core state eigenenergies are
  13-  1s  -2776.4956  2s   -254.5373  2p   -193.4259

       N       E                     dE             d eps       ncg     rms          rms(c)
DAV:  16    -0.977344847536E+03    0.14986E-03   -0.28908E-04  1830   0.578E-02    0.425E-02
DAV:  17    -0.977344810796E+03    0.36740E-04   -0.33726E-04  1890   0.431E-02
   1 F= -.97734481E+03 E0= -.97734481E+03  d E =-.428654E-15
```

The transitions use 1560 bands on a 3×3×2 mesh, and are amplified 300000 times. These are VASP's rows round the strongest, with the energy in eV on its own scale and ε₂ along xx, yy and zz, cut of the off-diagonal columns, which aren't used:

```
   2756.150691665107      0.185441607133      0.040867179667      0.036170149070
   2756.173716840265      0.101415454270      0.058786556431      0.033593453745
   2756.196742015422      0.115647410996      0.133884697263      0.067810171862
   2756.219767190580      0.185579976819      0.268498206194      0.138549807078
   2756.242792365738      0.274299613141      0.430284565503      0.227194994253
   2756.265817540896      0.341488339293      0.558202907748      0.293654017095
   2756.288842716053      0.355751017465      0.610431701370      0.310096456603
   2756.311867891211      0.321147240053      0.589477016397      0.295604188292
   2756.334893066369      0.266424845595      0.516707043564      0.303980032724
   2756.357918241526      0.213736164056      0.423790698258      0.364176447494
   2756.380943416684      0.170010273845      0.357757690270      0.426365673173
   2756.403968591842      0.138786236026      0.343639063594      0.412295236617
   2756.426993767000      0.124869380152      0.349561404375      0.323468931280
```

In the strongest row the mean of xx, yy and zz is 0.425, so before any further broadening σ = 2756.3 eV × (0.425/300000) × 2349 Å³/(ħc = 1973.3 eV Å) = 0.465 Mb, as 1 Å² is 100 Mb. The table's scale differs from the bands' by a constant, and on theirs that row is at 5.07 eV.

With the PAW file's arbitrary constant, the hole changes the energy by (-977.345) − (-1003.509) = 26.164 eV, and the lowest empty level is at 4.098 eV. So on the scale with that constant, which isn't the photon's energy, the transitions begin at 30.262 eV. This site stands for Cl2, Cl3.

A hole in Cs1's 1s shell, on a 2×2×1 mesh. The settings with the hole are below, and then the last cycles without it and with it.

```
ENCUT = 450
LREAL = Auto
NBANDS = 251
ISMEAR = 0
SIGMA = 0.03
METAGGA = R2SCAN
ICORELEVEL = 2
CLNT = 3
CLN = 1
CLL = 0
CLZ = 1
NELECT = 480.0

       N       E                     dE             d eps       ncg     rms          rms(c)
DAV:   6    -0.100519372509E+04   -0.49927E-04   -0.77011E-04  1920   0.542E-02    0.488E-02
DAV:   7    -0.100519374499E+04   -0.19908E-04   -0.72171E-05  1200   0.254E-02
   1 F= -.10051937E+04 E0= -.10051937E+04  d E =-.914671E-23
the core state eigenenergies are
  49-  1s -35917.4894  2s  -5657.5737  2p  -5081.2101  3s  -1183.4478  3p   -996.7987
       3d   -723.1652  4s   -223.8145  4p   -163.5430  4d    -75.2456

       N       E                     dE             d eps       ncg     rms          rms(c)
DAV:  26    -0.424232930410E+03   -0.10693E-03   -0.10354E-03  2160   0.517E-02    0.189E-01
DAV:  27    -0.424232940552E+03   -0.10142E-04   -0.35848E-05  1320   0.104E-02
   1 F= -.42423294E+03 E0= -.42423294E+03  d E =-.123799E-28
```

The transitions use 1560 bands on a 3×3×2 mesh, and are amplified 5e+07 times. These are VASP's rows round the strongest, with the energy in eV on its own scale and ε₂ along xx, yy and zz, cut of the off-diagonal columns, which aren't used:

```
  35795.972972025251      0.209213236014      0.111081647876      0.194106984966
  35795.997762787083      0.208841248387      0.102439681877      0.172726300594
  35796.022553548923      0.205103486706      0.113350988135      0.136775070595
  35796.047344310755      0.203650968719      0.139552834668      0.126026032414
  35796.072135072594      0.196970856643      0.171435131781      0.132607110884
  35796.096925834427      0.197080945123      0.201012832858      0.130778945915
  35796.121716596266      0.209090605542      0.209520616510      0.116480080058
  35796.146507358098      0.212000847982      0.187796801689      0.099400337282
  35796.171298119938      0.200695834989      0.160660588030      0.088805792989
  35796.196088881770      0.193590011284      0.158786142294      0.085808370972
  35796.220879643610      0.191077750970      0.183535012661      0.083221856975
  35796.245670405442      0.175384434461      0.214668613372      0.079676177147
  35796.270461167282      0.146353415400      0.241299100421      0.082244822989
```

In the strongest row the mean of xx, yy and zz is 0.178, so before any further broadening σ = 35796.1 eV × (0.178/5e+07) × 2349 Å³/(ħc = 1973.3 eV Å) = 0.0152 Mb, as 1 Å² is 100 Mb. The table's scale differs from the bands' by a constant, and on theirs that row is at 5.51 eV.

With the PAW file's arbitrary constant, the hole changes the energy by (-424.233) − (-1005.194) = 580.961 eV, and the lowest empty level is at 3.445 eV. So on the scale with that constant, which isn't the photon's energy, the transitions begin at 584.406 eV. This site stands for Cs1.

A hole in Cs2's 1s shell, on a 2×2×1 mesh. The settings with the hole are below, and then the last cycles without it and with it.

```
ENCUT = 450
LREAL = Auto
NBANDS = 251
ISMEAR = 0
SIGMA = 0.03
METAGGA = R2SCAN
ICORELEVEL = 2
CLNT = 3
CLN = 1
CLL = 0
CLZ = 1
NELECT = 480.0

       N       E                     dE             d eps       ncg     rms          rms(c)
DAV:   6    -0.100519471933E+04   -0.36323E-04   -0.79972E-04  1905   0.544E-02    0.503E-02
DAV:   7    -0.100519474555E+04   -0.26222E-04   -0.77807E-05  1200   0.266E-02
   1 F= -.10051947E+04 E0= -.10051947E+04  d E =-.634115E-23
the core state eigenenergies are
  49-  1s -35917.3103  2s  -5657.3960  2p  -5081.0322  3s  -1183.2727  3p   -996.6237
       3d   -722.9899  4s   -223.6439  4p   -163.3729  4d    -75.0766

       N       E                     dE             d eps       ncg     rms          rms(c)
DAV:  20    -0.424430999984E+03   -0.15197E-02   -0.56201E-03  2550   0.157E-01    0.196E+00
DAV:  21    -0.424431055750E+03   -0.55766E-04   -0.57328E-04  1815   0.433E-02
   1 F= -.42443106E+03 E0= -.42443106E+03  d E =-.315934E-31
```

The transitions use 1560 bands on a 3×3×2 mesh, and are amplified 5e+07 times. These are VASP's rows round the strongest, with the energy in eV on its own scale and ε₂ along xx, yy and zz, cut of the off-diagonal columns, which aren't used:

```
  35795.577885672836      0.000271164838      0.003056559628      0.001839476373
  35795.602674730842      0.001660248586      0.018536240004      0.001285036185
  35795.627463788842      0.006944833384      0.077798103447      0.004188728076
  35795.652252846849      0.020939584298      0.225456913574      0.013273154724
  35795.677041904848      0.047910520010      0.460656961703      0.030732661879
  35795.701830962855      0.087999312117      0.673214816125      0.052954039367
  35795.726620020854      0.139129224209      0.719711921360      0.071291213259
  35795.751409078861      0.195036505914      0.595945995505      0.078642301384
  35795.776198136860      0.235510066942      0.426324268894      0.074355537703
  35795.800987194867      0.247284267538      0.298599542768      0.068916348186
  35795.825776252874      0.237034935052      0.217881178968      0.076473324196
  35795.850565310873      0.204471762747      0.167457070578      0.098114267453
  35795.875354368880      0.160082419685      0.138357189276      0.122897924720
```

In the strongest row the mean of xx, yy and zz is 0.31, so before any further broadening σ = 35795.7 eV × (0.31/5e+07) × 2349 Å³/(ħc = 1973.3 eV Å) = 0.0264 Mb, as 1 Å² is 100 Mb. The table's scale differs from the bands' by a constant, and on theirs that row is at 5.11 eV.

With the PAW file's arbitrary constant, the hole changes the energy by (-424.431) − (-1005.195) = 580.764 eV, and the lowest empty level is at 3.440 eV. So on the scale with that constant, which isn't the photon's energy, the transitions begin at 584.203 eV. This site stands for Cs2.

### CsGaCl4, a competing phase

Within 0.02 Å its space group is Pnma, and its cell of 24 atoms has these vectors in Å, which fix x, y and z: a₁ = (7.0106, 0.0000, 0.0000); a₂ = (0.0000, 9.2989, 0.0000); a₃ = (0.0000, 0.0000, 11.6111). Each atom's number in VASP's tables for this cell (a supercell has its own), its site and its fractional coordinates are:

(This output is printed above, under “NMR shieldings of Cs8Na8LiGaCuAgCl20, polymorph F2”.)

(This table is printed above, under “NMR shieldings of Cs8Na8LiGaCuAgCl20, polymorph F2”.)

Its holes are made in a supercell of 48 atoms, in which a hole's images lie at least 11.6 Å away. The electron leaves the cell, whose charge a uniform background cancels.

With this electronic permittivity, from r²SCAN for independent particles, the images' energy is 0.636 eV.

```
  frequency dependent      REAL DIELECTRIC FUNCTION (independent particle, no local field effects) density-density
     E(ev)        X           Y           Z
  ------------------------------------------------
    0.000000    2.811491    2.816782    2.862784
```

Only the diagonal is shown and used.

A hole in Cl2's 1s shell, on a 2×2×2 mesh. The settings with the hole are below, and then the last cycles without it and with it.

```
ENCUT = 450
LREAL = Auto
NBANDS = 168
ISMEAR = 0
SIGMA = 0.03
METAGGA = R2SCAN
ICORELEVEL = 2
CLNT = 1
CLN = 1
CLL = 0
CLZ = 1
NELECT = 320.0

       N       E                     dE             d eps       ncg     rms          rms(c)
DAV:   6    -0.570318250396E+03   -0.54884E-04   -0.95346E-05  2040   0.263E-02    0.211E-02
DAV:   7    -0.570318270290E+03   -0.19894E-04   -0.15080E-05  1800   0.102E-02
   1 F= -.57031827E+03 E0= -.57031827E+03  d E =-.735003E-14
the core state eigenenergies are
   1-  1s  -2777.5711  2s   -255.6089  2p   -194.4980

       N       E                     dE             d eps       ncg     rms          rms(c)
DAV:  12    -0.543277036744E+03   -0.40888E-05   -0.19332E-03  3195   0.924E-02    0.138E-01
DAV:  13    -0.543277033199E+03    0.35450E-05   -0.22866E-04  2910   0.283E-02
   1 F= -.54327703E+03 E0= -.54327703E+03  d E =-.680425E-17
```

The transitions use 1020 bands on a 3×3×2 mesh, and are amplified 300000 times. These are VASP's rows round the strongest, with the energy in eV on its own scale and ε₂ along xx, yy and zz, cut of the off-diagonal columns, which aren't used:

```
   2753.160448919351      0.000000015260      0.001815258284      0.003481730870
   2753.183533818759      0.000000173009      0.015912816867      0.030563811980
   2753.206618718168      0.000001295856      0.097141080931      0.186827998739
   2753.229703617576      0.000006398630      0.411784886265      0.792887887752
   2753.252788516984      0.000020806697      1.202584710540      2.317709057665
   2753.275873416392      0.000044541115      2.395365973212      4.619763740025
   2753.298958315801      0.000062778709      3.223171107405      6.219531906185
   2753.322043215209      0.000058280140      2.907425638809      5.612464657779
   2753.345128114617      0.000035653379      1.748376925572      3.376089044360
   2753.368213014025      0.000014380475      0.698290098892      1.348730535342
   2753.391297913433      0.000003825855      0.184779258603      0.356975368796
   2753.414382812842      0.000000671583      0.032344434451      0.062498634729
   2753.437467712250      0.000000077793      0.003741158241      0.007230291051
```

In the strongest row the mean of xx, yy and zz is 3.15, so before any further broadening σ = 2753.3 eV × (3.15/300000) × 1514 Å³/(ħc = 1973.3 eV Å) = 2.22 Mb, as 1 Å² is 100 Mb. The table's scale differs from the bands' by a constant, and on theirs that row is at 2.08 eV.

With the PAW file's arbitrary constant, the hole changes the energy by (-543.277) − (-570.318) = 27.041 eV, and the lowest empty level is at 2.058 eV. So on the scale with that constant, which isn't the photon's energy, the transitions begin at 29.100 eV. This site stands for Cl1, Cl2.

A hole in Cl3's 1s shell, on a 2×2×2 mesh. The settings with the hole are below, and then the last cycles without it and with it.

```
ENCUT = 450
LREAL = Auto
NBANDS = 168
ISMEAR = 0
SIGMA = 0.03
METAGGA = R2SCAN
ICORELEVEL = 2
CLNT = 1
CLN = 1
CLL = 0
CLZ = 1
NELECT = 320.0

       N       E                     dE             d eps       ncg     rms          rms(c)
DAV:   6    -0.570318081573E+03   -0.55417E-04   -0.95136E-05  2040   0.264E-02    0.208E-02
DAV:   7    -0.570318101136E+03   -0.19563E-04   -0.14785E-05  1785   0.100E-02
   1 F= -.57031810E+03 E0= -.57031810E+03  d E =-.725254E-14
the core state eigenenergies are
   1-  1s  -2777.5692  2s   -255.6021  2p   -194.4916

       N       E                     dE             d eps       ncg     rms          rms(c)
DAV:  13    -0.543251782705E+03   -0.53971E-04   -0.15575E-04  2730   0.254E-02    0.841E-02
DAV:  14    -0.543251822530E+03   -0.39825E-04   -0.34741E-04  3285   0.569E-02
   1 F= -.54325182E+03 E0= -.54325182E+03  d E =-.263178E-21
```

The transitions use 1020 bands on a 3×3×2 mesh, and are amplified 300000 times. These are VASP's rows round the strongest, with the energy in eV on its own scale and ε₂ along xx, yy and zz, cut of the off-diagonal columns, which aren't used:

```
   2753.100330557370      0.000000129633      0.004827407248      0.018933789665
   2753.123421991543      0.000000950959      0.032603626469      0.127844719944
   2753.146513425715      0.000004828794      0.153926192469      0.603398457164
   2753.169604859888      0.000016794515      0.505516593594      1.981059264550
   2753.192696294061      0.000039588661      1.143830297962      4.481274372840
   2753.215787728233      0.000062707807      1.763820825467      6.908539086495
   2753.238879162406      0.000066338527      1.835827115233      7.189037622711
   2753.261970596579      0.000046685768      1.280324644550      5.012800630231
   2753.285062030751      0.000021804046      0.595293548914      2.330369619246
   2753.308153464924      0.000006748607      0.183922747373      0.719900195408
   2753.331244899097      0.000001383067      0.037679841823      0.147467883869
   2753.354336333270      0.000000187565      0.005111248003      0.020002029137
   2753.377427767442      0.000000016822      0.000458582073      0.001794441462
```

In the strongest row the mean of xx, yy and zz is 3.01, so before any further broadening σ = 2753.2 eV × (3.01/300000) × 1514 Å³/(ħc = 1973.3 eV Å) = 2.12 Mb, as 1 Å² is 100 Mb. The table's scale differs from the bands' by a constant, and on theirs that row is at 2.02 eV.

With the PAW file's arbitrary constant, the hole changes the energy by (-543.252) − (-570.318) = 27.066 eV, and the lowest empty level is at 1.982 eV. So on the scale with that constant, which isn't the photon's energy, the transitions begin at 29.049 eV. This site stands for Cl3.

A hole in Ga1's 1s shell, on a 2×2×2 mesh. The settings with the hole are below, and then the last cycles without it and with it.

```
ENCUT = 450
LREAL = Auto
NBANDS = 173
ISMEAR = 0
SIGMA = 0.03
NELECT = 330.0
METAGGA = R2SCAN
ICORELEVEL = 2
CLNT = 2
CLN = 1
CLL = 0
CLZ = 1

       N       E                     dE             d eps       ncg     rms          rms(c)
DAV:   6    -0.570323862146E+03   -0.60285E-04   -0.16772E-04  2595   0.376E-02    0.330E-02
DAV:   7    -0.570323875576E+03   -0.13430E-04   -0.11006E-05  1800   0.180E-02
   1 F= -.57032388E+03 E0= -.57032388E+03  d E =-.660192E-14
the core state eigenenergies are
  33-  1s -10290.6706  2s  -1279.1378  2p  -1116.9339  3s   -152.4721  3p   -102.4230

       N       E                     dE             d eps       ncg     rms          rms(c)
DAV:  13    -0.701937072271E+03   -0.21518E-03   -0.21351E-03  3120   0.907E-02    0.860E-02
DAV:  14    -0.701937114282E+03   -0.42011E-04   -0.16442E-04  2655   0.379E-02
   1 F= -.70193711E+03 E0= -.70193711E+03  d E =-.651890E-11
```

The transitions use 1020 bands on a 3×3×2 mesh, and are amplified 4e+06 times. These are VASP's rows round the strongest, with the energy in eV on its own scale and ε₂ along xx, yy and zz, cut of the off-diagonal columns, which aren't used:

```
  10232.649869615638      2.323630394692      2.386527619522      0.198523111544
  10232.674385680457      5.330542178480      3.909043105017      0.332164173486
  10232.698901745274      8.067739434946      4.449646733145      0.375938197111
  10232.723417810093      8.878496059225      3.905470383500      0.297037666560
  10232.747933874911      8.842741792185      3.645207492679      0.214658470491
  10232.772449939728      9.549062523026      4.824861805808      0.274053080392
  10232.796966004547      9.820200638712      7.139663815664      0.489737428046
  10232.821482069365      7.880839328078      8.766178209333      0.702753805277
  10232.845998134184      4.520698032037      7.842183899008      0.772243887731
  10232.870514199001      1.801155109173      4.977806546125      0.975999537919
  10232.895030263819      0.508677852134      2.606792476578      2.037964548587
  10232.919546328638      0.173677233425      1.849165270438      4.360195776198
  10232.944062393455      0.227274452276      1.920580065831      7.125649703540
```

In the strongest row the mean of xx, yy and zz is 5.82, so before any further broadening σ = 10232.8 eV × (5.82/4e+06) × 1514 Å³/(ħc = 1973.3 eV Å) = 1.14 Mb, as 1 Å² is 100 Mb. The table's scale differs from the bands' by a constant, and on theirs that row is at 3.97 eV.

With the PAW file's arbitrary constant, the hole changes the energy by (-701.937) − (-570.324) = -131.613 eV, and the lowest empty level is at 1.058 eV. So on the scale with that constant, which isn't the photon's energy, the transitions begin at -130.556 eV. This site stands for Ga1.

A hole in Cs1's 1s shell, on a 2×2×2 mesh. The settings with the hole are below, and then the last cycles without it and with it.

```
ENCUT = 450
LREAL = Auto
NBANDS = 168
ISMEAR = 0
SIGMA = 0.03
METAGGA = R2SCAN
ICORELEVEL = 2
CLNT = 3
CLN = 1
CLL = 0
CLZ = 1
NELECT = 320.0

       N       E                     dE             d eps       ncg     rms          rms(c)
DAV:   5    -0.572007240082E+03    0.49554E-04   -0.96032E-04  3270   0.770E-02    0.959E-02
DAV:   6    -0.572007239064E+03    0.10177E-05   -0.20013E-04  3210   0.378E-02
   1 F= -.57200724E+03 E0= -.57200724E+03  d E =-.492866E-14
the core state eigenenergies are
  41-  1s -35917.4347  2s  -5657.5164  2p  -5081.1532  3s  -1183.3846  3p   -996.7356
       3d   -723.1028  4s   -223.7408  4p   -163.4682  4d    -75.1684

       N       E                     dE             d eps       ncg     rms          rms(c)
DAV:  18     0.885811382965E+01    0.85823E-04   -0.30555E-04  3255   0.498E-02    0.270E-01
DAV:  19     0.885813171266E+01    0.17883E-04   -0.11253E-04  2475   0.313E-02
   1 F= 0.88581317E+01 E0= 0.88581317E+01  d E =-.871865E-19
```

The transitions use 1020 bands on a 3×3×2 mesh, and are amplified 5e+07 times. These are VASP's rows round the strongest, with the energy in eV on its own scale and ε₂ along xx, yy and zz, cut of the off-diagonal columns, which aren't used:

```
  35799.670238569321      0.119837280827      0.561214358293      0.470668352108
  35799.695029868803      0.097145130014      0.475491544318      0.500941749986
  35799.719821168284      0.086632751626      0.441052476962      0.588427782535
  35799.744612467766      0.088589153572      0.444483115470      0.670035006223
  35799.769403767255      0.092463108954      0.456544808271      0.735509150707
  35799.794195066737      0.090964527123      0.482396135736      0.788961768824
  35799.818986366219      0.096840687612      0.515322753730      0.770568137378
  35799.843777665701      0.117180342433      0.502119558460      0.637024924362
  35799.868568965183      0.129795173210      0.406961021651      0.449387955669
  35799.893360264665      0.126999608864      0.280570936030      0.332447283296
  35799.918151564154      0.130036804308      0.190343964668      0.336975948426
  35799.942942863636      0.133799275787      0.140509941506      0.378225040733
  35799.967734163118      0.113636638909      0.114939466151      0.354434420560
```

In the strongest row the mean of xx, yy and zz is 0.461, so before any further broadening σ = 35799.8 eV × (0.461/5e+07) × 1514 Å³/(ħc = 1973.3 eV Å) = 0.0253 Mb, as 1 Å² is 100 Mb. The table's scale differs from the bands' by a constant, and on theirs that row is at 9.21 eV.

With the PAW file's arbitrary constant, the hole changes the energy by (8.858) − (-572.007) = 580.865 eV, and the lowest empty level is at 3.518 eV. So on the scale with that constant, which isn't the photon's energy, the transitions begin at 584.383 eV. This site stands for Cs1.

### Cu, a competing phase

Within 0.02 Å its space group is Fm-3m, and its cell of 1 atom has these vectors in Å, which fix x, y and z: a₁ = (0.0000, 1.7804, 1.7804); a₂ = (1.7804, 0.0000, 1.7804); a₃ = (1.7804, 1.7804, 0.0000). Each atom's number in VASP's tables for this cell (a supercell has its own), its site and its fractional coordinates are:

```
  1 Cu1   0.00000 0.00000 0.00000
```

| Site | Atoms in the cell | Neighbours (within 1.2 times either atom's nearest, as they are or scaled by covalent radii, with no atom but hydrogen between; a cation among anions lists only those) |
| --- | --- | --- |
| Cu1 | 1 | 12 Cu at 2.52 Å |

Its holes are made in a supercell of 27 atoms, in which a hole's images lie at least 7.6 Å away. It has no gap, so the electron stays in the cell, at the Fermi level.

A hole in Cu1's 1s shell, on a 5×5×5 mesh. The settings with the hole are below, and then the last cycles without it and with it.

```
ENCUT = 450
LREAL = Auto
NBANDS = 161
ISMEAR = 0
SIGMA = 0.1
METAGGA = R2SCAN
ICORELEVEL = 2
CLNT = 1
CLN = 1
CLL = 0
CLZ = 1
NELECT = 298.0

       N       E                     dE             d eps       ncg     rms          rms(c)
DAV:  11    -0.292222720376E+03    0.23418E-05   -0.28841E-04  6286   0.191E-01    0.461E-02
DAV:  12    -0.292222712070E+03    0.83057E-05   -0.53605E-05  3448   0.538E-02
   1 F= -.29222271E+03 E0= -.29220093E+03  d E =-.435569E-01
the core state eigenenergies are
   1-  1s  -8902.4910  2s  -1072.9390  2p   -928.5927  3s   -112.7232  3p    -69.3216

       N       E                     dE             d eps       ncg     rms          rms(c)
DAV:  15    -0.347305175349E+03    0.33092E-04   -0.20165E-05  3403   0.389E-02    0.172E-02
DAV:  16    -0.347305157552E+03    0.17797E-04   -0.10328E-05  3246   0.364E-02
   1 F= -.34730516E+03 E0= -.34727864E+03  d E =-.530389E-01
```

The transitions use 336 bands on a 6×6×6 mesh, and are amplified 3e+06 times. These are VASP's rows round the strongest, with the energy in eV on its own scale and ε₂ along xx, yy and zz, cut of the off-diagonal columns, which aren't used:

```
   8872.444594095066      1.292605111069      1.292605111069      1.292605111069
   8872.468422362834      1.198761932278      1.198761932278      1.198761932278
   8872.492250630601      1.067087458395      1.067087458395      1.067087458395
   8872.516078898369      1.003675984403      1.003675984403      1.003675984403
   8872.539907166136      1.132914255151      1.132914255151      1.132914255151
   8872.563735433903      1.423265251659      1.423265251659      1.423265251659
   8872.587563701671      1.664274622999      1.664274622999      1.664274622999
   8872.611391969440      1.662463772264      1.662463772264      1.662463772264
   8872.635220237207      1.450278600200      1.450278600200      1.450278600200
   8872.659048504975      1.184329989509      1.184329989509      1.184329989509
   8872.682876772742      0.942377245434      0.942377245434      0.942377245434
   8872.706705040509      0.751899349322      0.751899349322      0.751899349322
   8872.730533308277      0.627615598848      0.627615598848      0.627615598848
```

In the strongest row the mean of xx, yy and zz is 1.66, so before any further broadening σ = 8872.6 eV × (1.66/3e+06) × 305 Å³/(ħc = 1973.3 eV Å) = 0.076 Mb, as 1 Å² is 100 Mb. The table's scale differs from the bands' by a constant, and on theirs that row is at 22.15 eV.

With the PAW file's arbitrary constant, the hole changes the energy by (-347.279) − (-292.201) = -55.078 eV, and the lowest empty level is at 7.975 eV, with the Fermi level at 7.993. So on the scale with that constant, which isn't the photon's energy, the transitions begin at -55.095 eV. This site stands for Cu1.

### Ag, a competing phase

Within 0.02 Å its space group is Fm-3m, and its cell of 1 atom has these vectors in Å, which fix x, y and z: a₁ = (0.0000, 2.0382, 2.0382); a₂ = (2.0382, 0.0000, 2.0382); a₃ = (2.0382, 2.0382, 0.0000). Each atom's number in VASP's tables for this cell (a supercell has its own), its site and its fractional coordinates are:

```
  1 Ag1   0.50000 0.50000 0.50000
```

| Site | Atoms in the cell | Neighbours (within 1.2 times either atom's nearest, as they are or scaled by covalent radii, with no atom but hydrogen between; a cation among anions lists only those) |
| --- | --- | --- |
| Ag1 | 1 | 12 Ag at 2.88 Å |

Its holes are made in a supercell of 27 atoms, in which a hole's images lie at least 8.6 Å away. It has no gap, so the electron stays in the cell, at the Fermi level.

A hole in Ag1's 1s shell, on a 5×5×5 mesh. The settings with the hole are below, and then the last cycles without it and with it.

```
ENCUT = 450
LREAL = Auto
NBANDS = 165
ISMEAR = 0
SIGMA = 0.1
NELECT = 306.0
METAGGA = R2SCAN
ICORELEVEL = 2
CLNT = 1
CLN = 1
CLL = 0
CLZ = 1

       N       E                     dE             d eps       ncg     rms          rms(c)
DAV:   5    -0.574399924427E+03   -0.13233E-03   -0.10876E-03  7638   0.151E-01    0.162E-02
DAV:   6    -0.574399933184E+03   -0.87566E-05   -0.26106E-05  3689   0.309E-02
   1 F= -.57439993E+03 E0= -.57437677E+03  d E =-.463259E-01
the core state eigenenergies are
   1-  1s -25423.9433  2s  -3757.4801  2p  -3375.1428  3s   -690.2412  3p   -563.4098
       3d   -363.3511

       N       E                     dE             d eps       ncg     rms          rms(c)
DAV:   9    -0.559557111927E+03   -0.27911E-03   -0.14226E-03  8976   0.118E-01    0.530E-02
DAV:  10    -0.559557119641E+03   -0.77137E-05   -0.10592E-04  4603   0.476E-02
   1 F= -.55955712E+03 E0= -.55952592E+03  d E =-.623994E-01
```

The transitions use 416 bands on a 5×5×5 mesh, and are amplified 2e+07 times. These are VASP's rows round the strongest, with the energy in eV on its own scale and ε₂ along xx, yy and zz, cut of the off-diagonal columns, which aren't used:

```
  25348.265278114719      0.423793556875      0.423793556875      0.423793556875
  25348.290826449454      0.426874269452      0.426874269452      0.426874269452
  25348.316374784190      0.408829804384      0.408829804384      0.408829804384
  25348.341923118925      0.446744741966      0.446744741966      0.446744741966
  25348.367471453661      0.641396409529      0.641396409529      0.641396409529
  25348.393019788393      0.897727452619      0.897727452619      0.897727452619
  25348.418568123128      1.030834635194      1.030834635194      1.030834635194
  25348.444116457864      1.027416792640      1.027416792640      1.027416792640
  25348.469664792599      0.972467790406      0.972467790406      0.972467790406
  25348.495213127335      0.874116791347      0.874116791347      0.874116791347
  25348.520761462070      0.755391219823      0.755391219823      0.755391219823
  25348.546309796806      0.675450450304      0.675450450304      0.675450450304
  25348.571858131541      0.604358717038      0.604358717038      0.604358717038
```

In the strongest row the mean of xx, yy and zz is 1.03, so before any further broadening σ = 25348.4 eV × (1.03/2e+07) × 457 Å³/(ħc = 1973.3 eV Å) = 0.0303 Mb, as 1 Å² is 100 Mb. The table's scale differs from the bands' by a constant, and on theirs that row is at 26.70 eV.

With the PAW file's arbitrary constant, the hole changes the energy by (-559.526) − (-574.377) = 14.851 eV, and the lowest empty level is at 8.604 eV, with the Fermi level at 8.604. So on the scale with that constant, which isn't the photon's energy, the transitions begin at 14.851 eV. This site stands for Ag1.

### The spectra

Each is the mean over directions and sites, broadened by a Gaussian of 0.7 eV and a Lorentzian of 0.4 eV. Energies are counted from where the reference's curve first reaches half its greatest height. Two crystals' maxima need not be the same features. So the reference's whole curve is moved, in steps of 0.01 eV up to 4 either way, and scaled, until it fits the other best by least squares, leaving out the last 4 eV. The misfit is the root mean square of what is left, as a share of the curve's own, and the shift is given only where that is under 15%. Transitions are kept up to 20 eV above the lowest empty level, or until bands run out, so an edge with weak low states ends soon after its main peak. A charged cell's images would raise a tightly bound final state by their energy and lower a free one by as much, so they aren't corrected for. The error bar is the largest of the difference between two crystals' image energies, the fit's own uncertainty, taken as half the range of shifts whose misfit is within a tenth of the best, and the spectra's step of 0.05 eV. In F2-1 these sites' edges stand in for their element's other sites: Na1, Na2, Na3, Na5, Na7 and Na8 (of 8 sites); Cl4, Cl8, Cl9, Cl11, Cl13, Cl16, Cl17 and Cl20 (of 20 sites); Cs2, Cs3, Cs4, Cs5, Cs6, Cs7 and Cs8 (of 8 sites). Transitions were kept up to at most 20 eV above the lowest empty level, and these curves end within 1 eV of their highest point: Ag's in Ag. So their main peak may be missing from the maxima, and a zero that one of them sets is only at half the height that it had reached.

#### Li

The curves' zero, the half height of Cs2LiCl3's, lies at 11.60 eV on the scale with the file's constant. The cross-sections are in Mb per atom.

| Energy (eV) | Cs8Na8LiGaCuAgCl20 (F2) | Cs2LiCl3 |
| --- | --- | --- |
| -3.30 | 0.14 | 0.139 |
| -3.05 | 0.162 | 0.163 |
| -2.80 | 0.188 | 0.191 |
| -2.55 | 0.221 | 0.226 |
| -2.30 | 0.262 | 0.27 |
| -2.05 | 0.315 | 0.325 |
| -1.80 | 0.387 | 0.398 |
| -1.55 | 0.487 | 0.5 |
| -1.30 | 0.636 | 0.651 |
| -1.05 | 0.886 | 0.898 |
| -0.80 | 1.35 | 1.36 |
| -0.55 | 2.29 | 2.38 |
| -0.30 | 4.1 | 4.59 |
| -0.05 | 7.31 | 8.49 |
| +0.20 | 12 | 13.4 |
| +0.45 | 17 | 17.2 |
| +0.70 | 19.8 | 18.1 |
| +0.95 | 18.7 | 15.6 |
| +1.20 | 14.7 | 12.1 |
| +1.45 | 10.9 | 10 |
| +1.70 | 8.85 | 9.12 |
| +1.95 | 7.98 | 8.8 |
| +2.20 | 7.59 | 8.8 |
| +2.45 | 7.2 | 8.91 |
| +2.70 | 6.66 | 8.9 |
| +2.95 | 6.12 | 8.63 |
| +3.20 | 5.76 | 8.14 |
| +3.45 | 5.63 | 7.55 |
| +3.70 | 5.7 | 6.9 |
| +3.95 | 5.83 | 6.2 |
| +4.20 | 5.91 | 5.55 |
| +4.45 | 5.89 | 5.04 |
| +4.70 | 5.84 | 4.66 |
| +4.95 | 5.72 | 4.35 |
| +5.20 | 5.48 | 4.02 |
| +5.45 | 5.08 | 3.67 |
| +5.70 | 4.58 | 3.39 |
| +5.95 | 4.12 | 3.2 |
| +6.20 | 3.79 | 3.11 |
| +6.45 | 3.59 | 3.09 |
| +6.70 | 3.46 | 3.18 |
| +6.95 | 3.38 | 3.32 |
| +7.20 | 3.35 | 3.47 |
| +7.45 | 3.34 | 3.55 |
| +7.70 | 3.36 | 3.58 |
| +7.95 | 3.42 | 3.6 |
| +8.20 | 3.51 | 3.65 |
| +8.45 | 3.58 | 3.72 |
| +8.70 | 3.62 | 3.8 |
| +8.95 | 3.59 | 3.88 |
| +9.20 | 3.55 | 3.96 |
| +9.45 | 3.56 | 4 |
| +9.70 | 3.66 | 3.93 |
| +9.95 | 3.79 | 3.83 |
| +10.20 | 3.86 | 3.78 |
| +10.45 | 3.84 | 3.76 |
| +10.70 | 3.76 | 3.68 |
| +10.95 | 3.61 | 3.58 |
| +11.20 | 3.42 | 3.49 |
| +11.45 | 3.25 | 3.44 |
| +11.70 | 3.14 | 3.42 |
| +11.95 | 3.05 | 3.43 |
| +12.20 | 2.98 | 3.44 |
| +12.45 | 2.93 | 3.45 |
| +12.70 | 2.91 | 3.44 |
| +12.95 | 2.92 | 3.42 |
| +13.20 | 2.93 | 3.37 |
| +13.45 | 2.96 | 3.29 |
| +13.70 | 2.99 | 3.22 |
| +13.95 | 2.97 | 3.16 |
| +14.20 | 2.96 | 3.13 |
| +14.45 | 2.99 | 3.09 |
| +14.70 | 3.05 | 3.06 |
| +14.95 | 3.09 | 3.04 |
| +15.20 | 3.1 | 3.05 |
| +15.45 | 3.09 | 3.04 |
| +15.70 | 3.13 | 3.02 |
| +15.95 | 3.23 | 3 |
| +16.20 | 3.34 | 2.99 |
| +16.45 | 3.39 | 2.97 |
| +16.70 | 3.37 | 2.95 |
| +16.95 | 3.34 | 2.89 |
| +17.20 | 3.33 | 2.85 |
| +17.45 | 3.29 | 2.82 |
| +17.70 | 3.21 | 2.8 |
| +17.95 | 3.15 | 2.77 |
| +18.20 | 3.14 | 2.74 |
| +18.45 | 3.12 | 2.71 |
| +18.70 |  | 2.67 |

#### Na

The curves' zero, the half height of NaCl's, lies at -176.86 eV on the scale with the file's constant. The cross-sections are in Mb per atom.

| Energy (eV) | Cs8Na8LiGaCuAgCl20 (F2) | NaCl |
| --- | --- | --- |
| -5.70 | 0.000811 | 0 |
| -5.45 | 0.00106 | 0.000447 |
| -5.20 | 0.00131 | 0.00081 |
| -4.95 | 0.00159 | 0.00115 |
| -4.70 | 0.0019 | 0.00141 |
| -4.45 | 0.00227 | 0.00168 |
| -4.20 | 0.00272 | 0.00195 |
| -3.95 | 0.00331 | 0.00226 |
| -3.70 | 0.00414 | 0.00262 |
| -3.45 | 0.0055 | 0.00306 |
| -3.20 | 0.0079 | 0.00362 |
| -2.95 | 0.0113 | 0.00436 |
| -2.70 | 0.0141 | 0.00527 |
| -2.45 | 0.0152 | 0.00641 |
| -2.20 | 0.016 | 0.00772 |
| -1.95 | 0.0195 | 0.00929 |
| -1.70 | 0.0281 | 0.0113 |
| -1.45 | 0.0445 | 0.0143 |
| -1.20 | 0.0735 | 0.019 |
| -0.95 | 0.119 | 0.0272 |
| -0.70 | 0.174 | 0.0438 |
| -0.45 | 0.228 | 0.079 |
| -0.20 | 0.273 | 0.146 |
| +0.05 | 0.295 | 0.25 |
| +0.30 | 0.291 | 0.365 |
| +0.55 | 0.274 | 0.436 |
| +0.80 | 0.257 | 0.424 |
| +1.05 | 0.246 | 0.354 |
| +1.30 | 0.242 | 0.281 |
| +1.55 | 0.244 | 0.234 |
| +1.80 | 0.254 | 0.214 |
| +2.05 | 0.267 | 0.217 |
| +2.30 | 0.279 | 0.24 |
| +2.55 | 0.285 | 0.28 |
| +2.80 | 0.284 | 0.322 |
| +3.05 | 0.276 | 0.348 |
| +3.30 | 0.264 | 0.347 |
| +3.55 | 0.249 | 0.32 |
| +3.80 | 0.232 | 0.274 |
| +4.05 | 0.214 | 0.223 |
| +4.30 | 0.195 | 0.182 |
| +4.55 | 0.177 | 0.161 |
| +4.80 | 0.163 | 0.155 |
| +5.05 | 0.15 | 0.153 |
| +5.30 | 0.14 | 0.145 |
| +5.55 | 0.132 | 0.13 |
| +5.80 | 0.126 | 0.111 |
| +6.05 | 0.121 | 0.094 |
| +6.30 | 0.119 | 0.0845 |
| +6.55 | 0.117 | 0.0829 |
| +6.80 | 0.115 | 0.0882 |
| +7.05 | 0.114 | 0.0994 |
| +7.30 | 0.114 | 0.114 |
| +7.55 | 0.116 | 0.127 |
| +7.80 | 0.119 | 0.131 |
| +8.05 | 0.12 | 0.125 |
| +8.30 | 0.122 | 0.114 |
| +8.55 | 0.125 | 0.107 |
| +8.80 | 0.127 | 0.108 |
| +9.05 | 0.13 | 0.115 |
| +9.30 | 0.132 | 0.125 |
| +9.55 | 0.133 | 0.134 |
| +9.80 | 0.132 | 0.145 |
| +10.05 | 0.131 | 0.164 |
| +10.30 | 0.13 | 0.19 |
| +10.55 | 0.129 | 0.211 |
| +10.80 | 0.128 | 0.222 |
| +11.05 | 0.127 | 0.225 |
| +11.30 | 0.126 | 0.216 |
| +11.55 | 0.127 | 0.195 |
| +11.80 | 0.129 | 0.169 |
| +12.05 | 0.131 | 0.148 |
| +12.30 | 0.133 | 0.133 |
| +12.55 | 0.135 | 0.121 |
| +12.80 | 0.136 | 0.111 |
| +13.05 | 0.136 | 0.107 |
| +13.30 | 0.135 | 0.104 |
| +13.55 | 0.134 | 0.101 |
| +13.80 | 0.133 | 0.0967 |
| +14.05 | 0.132 | 0.0956 |
| +14.30 | 0.133 | 0.0993 |
| +14.55 | 0.136 | 0.104 |
| +14.80 | 0.139 | 0.104 |
| +15.05 | 0.14 | 0.103 |
| +15.30 | 0.14 | 0.102 |
| +15.55 | 0.138 | 0.101 |
| +15.80 | 0.138 | 0.0973 |
| +16.05 | 0.138 | 0.0905 |
| +16.30 |  | 0.0837 |

#### Cl

The curves' zero, the half height of NaCl's, lies at 32.44 eV on the scale with the file's constant. The cross-sections are in Mb per atom.

| Energy (eV) | Cs8Na8LiGaCuAgCl20 (F2) | NaCl | CsCl | Cs2LiCl3 | CsGaCl4 |
| --- | --- | --- | --- | --- | --- |
| -6.40 | 0.000528 | 0 | 0.000437 | 0.00046 | 0.00148 |
| -6.15 | 0.000668 | 0 | 0.000604 | 0.000571 | 0.00189 |
| -5.90 | 0.000837 | 0 | 0.000754 | 0.000691 | 0.00234 |
| -5.65 | 0.00103 | 0 | 0.000933 | 0.000833 | 0.00291 |
| -5.40 | 0.00126 | 0.000272 | 0.00114 | 0.000999 | 0.00367 |
| -5.15 | 0.00154 | 0.000491 | 0.00139 | 0.00119 | 0.00483 |
| -4.90 | 0.00189 | 0.000684 | 0.00161 | 0.00141 | 0.00663 |
| -4.65 | 0.00237 | 0.000847 | 0.00185 | 0.00165 | 0.00971 |
| -4.40 | 0.00308 | 0.00102 | 0.00213 | 0.00196 | 0.016 |
| -4.15 | 0.00434 | 0.00122 | 0.0025 | 0.00233 | 0.031 |
| -3.90 | 0.00691 | 0.00147 | 0.00293 | 0.00278 | 0.0663 |
| -3.65 | 0.0118 | 0.00179 | 0.00347 | 0.00336 | 0.125 |
| -3.40 | 0.019 | 0.00213 | 0.00414 | 0.0041 | 0.173 |
| -3.15 | 0.0256 | 0.00252 | 0.00504 | 0.00512 | 0.16 |
| -2.90 | 0.0283 | 0.00295 | 0.0063 | 0.00662 | 0.103 |
| -2.65 | 0.0271 | 0.00349 | 0.00821 | 0.00904 | 0.0519 |
| -2.40 | 0.0269 | 0.0042 | 0.0114 | 0.0136 | 0.027 |
| -2.15 | 0.0321 | 0.00519 | 0.0172 | 0.023 | 0.0184 |
| -1.90 | 0.0432 | 0.00664 | 0.0282 | 0.0429 | 0.0173 |
| -1.65 | 0.0596 | 0.0087 | 0.0504 | 0.0776 | 0.0205 |
| -1.40 | 0.0808 | 0.0115 | 0.0916 | 0.12 | 0.026 |
| -1.15 | 0.104 | 0.0155 | 0.149 | 0.15 | 0.0336 |
| -0.90 | 0.124 | 0.023 | 0.196 | 0.157 | 0.0476 |
| -0.65 | 0.137 | 0.0385 | 0.212 | 0.148 | 0.0757 |
| -0.40 | 0.144 | 0.0658 | 0.208 | 0.136 | 0.113 |
| -0.15 | 0.148 | 0.103 | 0.2 | 0.13 | 0.132 |
| +0.10 | 0.15 | 0.144 | 0.195 | 0.13 | 0.127 |
| +0.35 | 0.149 | 0.19 | 0.189 | 0.133 | 0.123 |
| +0.60 | 0.146 | 0.228 | 0.173 | 0.133 | 0.135 |
| +0.85 | 0.142 | 0.239 | 0.143 | 0.131 | 0.15 |
| +1.10 | 0.14 | 0.219 | 0.114 | 0.129 | 0.154 |
| +1.35 | 0.138 | 0.198 | 0.0984 | 0.129 | 0.144 |
| +1.60 | 0.135 | 0.194 | 0.0936 | 0.129 | 0.128 |
| +1.85 | 0.13 | 0.204 | 0.0896 | 0.127 | 0.112 |
| +2.10 | 0.121 | 0.211 | 0.0816 | 0.122 | 0.0994 |
| +2.35 | 0.11 | 0.201 | 0.0705 | 0.115 | 0.0873 |
| +2.60 | 0.1 | 0.175 | 0.0607 | 0.108 | 0.076 |
| +2.85 | 0.0916 | 0.145 | 0.0549 | 0.101 | 0.068 |
| +3.10 | 0.0851 | 0.121 | 0.0512 | 0.095 | 0.0664 |
| +3.35 | 0.0805 | 0.103 | 0.0474 | 0.0888 | 0.0724 |
| +3.60 | 0.077 | 0.0876 | 0.0451 | 0.0836 | 0.0839 |
| +3.85 | 0.0743 | 0.0714 | 0.0451 | 0.0799 | 0.0944 |
| +4.10 | 0.0726 | 0.0575 | 0.0445 | 0.0774 | 0.0969 |
| +4.35 | 0.0717 | 0.0481 | 0.0424 | 0.0754 | 0.0909 |
| +4.60 | 0.0713 | 0.0428 | 0.042 | 0.0739 | 0.0812 |
| +4.85 | 0.071 | 0.0416 | 0.0443 | 0.0732 | 0.0724 |
| +5.10 | 0.0704 | 0.044 | 0.0509 | 0.0736 | 0.0665 |
| +5.35 | 0.0696 | 0.047 | 0.0651 | 0.0739 | 0.0632 |
| +5.60 | 0.069 | 0.0484 | 0.0856 | 0.0729 | 0.0616 |
| +5.85 | 0.0686 | 0.0489 | 0.104 | 0.071 | 0.0602 |
| +6.10 | 0.0681 | 0.0511 | 0.112 | 0.0698 | 0.0589 |
| +6.35 | 0.0678 | 0.0562 | 0.105 | 0.0705 | 0.0581 |
| +6.60 | 0.0677 | 0.0636 | 0.084 | 0.0729 | 0.0576 |
| +6.85 | 0.0683 | 0.0723 | 0.0612 | 0.076 | 0.0571 |
| +7.10 | 0.0698 | 0.082 | 0.0479 | 0.0788 | 0.0574 |
| +7.35 | 0.0722 | 0.0903 | 0.0481 | 0.0807 | 0.0588 |
| +7.60 | 0.0752 | 0.0933 | 0.0586 | 0.0818 | 0.061 |
| +7.85 | 0.0787 | 0.0906 | 0.0724 | 0.0827 | 0.0635 |
| +8.10 | 0.0829 | 0.0857 | 0.0817 | 0.0844 | 0.0661 |
| +8.35 | 0.088 | 0.0816 | 0.0865 | 0.087 | 0.0693 |
| +8.60 | 0.094 | 0.0809 | 0.0922 | 0.0901 | 0.0746 |
| +8.85 | 0.101 | 0.085 | 0.1 | 0.0935 | 0.0815 |
| +9.10 | 0.107 | 0.0897 | 0.108 | 0.0971 | 0.0887 |
| +9.35 | 0.112 | 0.0903 | 0.112 | 0.102 | 0.0953 |
| +9.60 | 0.115 | 0.0898 | 0.109 | 0.107 | 0.1 |
| +9.85 | 0.117 | 0.0949 | 0.105 | 0.114 | 0.103 |
| +10.10 | 0.119 | 0.107 | 0.103 | 0.12 | 0.104 |
| +10.35 | 0.119 | 0.123 | 0.103 | 0.125 | 0.106 |
| +10.60 | 0.118 | 0.14 | 0.107 | 0.127 | 0.11 |
| +10.85 | 0.118 | 0.152 | 0.112 | 0.126 | 0.115 |
| +11.10 | 0.117 | 0.156 | 0.111 | 0.124 | 0.118 |
| +11.35 | 0.118 | 0.155 | 0.11 | 0.121 | 0.119 |
| +11.60 | 0.119 | 0.155 | 0.113 | 0.119 | 0.119 |
| +11.85 | 0.118 | 0.154 | 0.117 | 0.117 | 0.119 |
| +12.10 | 0.117 | 0.15 | 0.119 | 0.115 | 0.12 |
| +12.35 | 0.113 | 0.146 | 0.122 | 0.112 | 0.12 |
| +12.60 | 0.109 | 0.144 | 0.124 | 0.109 | 0.12 |
| +12.85 | 0.105 | 0.14 | 0.126 | 0.107 | 0.118 |
| +13.10 | 0.103 | 0.134 | 0.127 | 0.105 | 0.116 |
| +13.35 | 0.102 | 0.124 | 0.127 | 0.102 | 0.111 |
| +13.60 | 0.1 | 0.111 | 0.125 | 0.0996 | 0.108 |
| +13.85 | 0.0978 | 0.0982 | 0.126 | 0.0976 | 0.106 |
| +14.10 | 0.0953 | 0.0888 | 0.13 | 0.0965 | 0.105 |
| +14.35 | 0.0935 | 0.0827 | 0.127 | 0.0959 | 0.103 |
| +14.60 | 0.0921 | 0.0787 | 0.115 | 0.0951 | 0.1 |
| +14.85 | 0.0909 | 0.0759 | 0.103 | 0.094 | 0.1 |
| +15.10 | 0.0896 | 0.0733 | 0.0992 | 0.0932 | 0.101 |
| +15.35 | 0.0885 | 0.0689 | 0.104 | 0.0929 | 0.1 |
| +15.60 | 0.0871 | 0.0632 | 0.107 | 0.0924 |  |
| +15.85 |  | 0.0594 | 0.0994 | 0.0914 |  |
| +16.10 |  | 0.06 | 0.0849 | 0.0903 |  |
| +16.35 |  | 0.0644 | 0.0707 | 0.0891 |  |
| +16.60 |  | 0.0686 | 0.061 | 0.0875 |  |
| +16.85 |  | 0.068 |  |  |  |

#### Cu

The curves' zero, the half height of Cu's, lies at -46.30 eV on the scale with the file's constant. The cross-sections are in Mb per atom.

| Energy (eV) | Cs8Na8LiGaCuAgCl20 (F2) | Cu |
| --- | --- | --- |
| -11.80 | 0.000179 | 0.000226 |
| -11.55 | 0.000209 | 0.000269 |
| -11.30 | 0.000256 | 0.00032 |
| -11.05 | 0.000318 | 0.000384 |
| -10.80 | 0.000387 | 0.000464 |
| -10.55 | 0.000459 | 0.000572 |
| -10.30 | 0.000544 | 0.000727 |
| -10.05 | 0.000655 | 0.000972 |
| -9.80 | 0.0008 | 0.00142 |
| -9.55 | 0.000999 | 0.00235 |
| -9.30 | 0.00131 | 0.00424 |
| -9.05 | 0.00186 | 0.00733 |
| -8.80 | 0.00307 | 0.0112 |
| -8.55 | 0.00567 | 0.0147 |
| -8.30 | 0.0097 | 0.017 |
| -8.05 | 0.0128 | 0.0179 |
| -7.80 | 0.0126 | 0.0181 |
| -7.55 | 0.0115 | 0.0185 |
| -7.30 | 0.0141 | 0.0192 |
| -7.05 | 0.0224 | 0.0198 |
| -6.80 | 0.0325 | 0.0196 |
| -6.55 | 0.0386 | 0.0187 |
| -6.30 | 0.0404 | 0.0178 |
| -6.05 | 0.0403 | 0.0173 |
| -5.80 | 0.0394 | 0.0172 |
| -5.55 | 0.0406 | 0.0168 |
| -5.30 | 0.0434 | 0.0159 |
| -5.05 | 0.0429 | 0.0149 |
| -4.80 | 0.0383 | 0.0144 |
| -4.55 | 0.0339 | 0.0143 |
| -4.30 | 0.0317 | 0.0147 |
| -4.05 | 0.031 | 0.0155 |
| -3.80 | 0.0308 | 0.0165 |
| -3.55 | 0.0321 | 0.018 |
| -3.30 | 0.0353 | 0.0197 |
| -3.05 | 0.0398 | 0.021 |
| -2.80 | 0.0439 | 0.0213 |
| -2.55 | 0.0462 | 0.0206 |
| -2.30 | 0.0466 | 0.0198 |
| -2.05 | 0.0463 | 0.0198 |
| -1.80 | 0.0465 | 0.0208 |
| -1.55 | 0.0477 | 0.0221 |
| -1.30 | 0.049 | 0.0229 |
| -1.05 | 0.0486 | 0.0229 |
| -0.80 | 0.0468 | 0.0228 |
| -0.55 | 0.0453 | 0.023 |
| -0.30 | 0.0444 | 0.0235 |
| -0.05 | 0.0431 | 0.0243 |
| +0.20 | 0.041 | 0.026 |
| +0.45 | 0.039 | 0.0277 |
| +0.70 | 0.0373 | 0.0286 |
| +0.95 | 0.036 | 0.0287 |
| +1.20 | 0.0355 | 0.0287 |
| +1.45 | 0.0357 | 0.0293 |
| +1.70 | 0.036 | 0.0307 |
| +1.95 | 0.0365 | 0.0324 |
| +2.20 | 0.0372 | 0.0335 |
| +2.45 | 0.0377 | 0.0337 |
| +2.70 | 0.0377 | 0.034 |
| +2.95 | 0.0368 | 0.0353 |
| +3.20 | 0.0353 | 0.0375 |
| +3.45 | 0.0343 | 0.0394 |
| +3.70 | 0.0342 | 0.0409 |
| +3.95 | 0.035 | 0.042 |
| +4.20 | 0.0364 | 0.0425 |
| +4.45 | 0.0375 | 0.0428 |
| +4.70 | 0.0381 | 0.0441 |
| +4.95 | 0.0379 | 0.0464 |
| +5.20 | 0.0369 | 0.0484 |
| +5.45 | 0.0358 | 0.0488 |
| +5.70 | 0.0352 | 0.048 |
| +5.95 | 0.0351 | 0.0467 |
| +6.20 | 0.0355 | 0.0454 |
| +6.45 | 0.0363 | 0.0446 |
| +6.70 | 0.0373 | 0.0433 |
| +6.95 | 0.0381 | 0.0408 |
| +7.20 | 0.0384 | 0.0378 |
| +7.45 | 0.0383 | 0.0364 |
| +7.70 | 0.0376 | 0.0365 |
| +7.95 | 0.0365 | 0.0369 |
| +8.20 | 0.0351 | 0.0376 |
| +8.45 | 0.0341 | 0.0379 |
| +8.70 | 0.0334 | 0.0367 |
| +8.95 | 0.0328 | 0.0339 |
| +9.20 | 0.0319 | 0.031 |
| +9.45 | 0.031 | 0.0289 |
| +9.70 | 0.03 | 0.0276 |
| +9.95 | 0.0292 | 0.0273 |
| +10.20 | 0.0284 |  |
| +10.45 | 0.028 |  |
| +10.70 | 0.0281 |  |

#### Ga

The curves' zero, the half height of CsGaCl4's, lies at -128.07 eV on the scale with the file's constant. The cross-sections are in Mb per atom.

| Energy (eV) | Cs8Na8LiGaCuAgCl20 (F2) | CsGaCl4 |
| --- | --- | --- |
| -5.50 | 0.00187 | 0 |
| -5.25 | 0.00221 | 0.000533 |
| -5.00 | 0.00265 | 0.000704 |
| -4.75 | 0.00323 | 0.000836 |
| -4.50 | 0.00403 | 0.000938 |
| -4.25 | 0.00517 | 0.00104 |
| -4.00 | 0.00691 | 0.00117 |
| -3.75 | 0.0098 | 0.00132 |
| -3.50 | 0.0154 | 0.0015 |
| -3.25 | 0.0279 | 0.00173 |
| -3.00 | 0.0565 | 0.00205 |
| -2.75 | 0.11 | 0.00245 |
| -2.50 | 0.179 | 0.00292 |
| -2.25 | 0.224 | 0.00343 |
| -2.00 | 0.207 | 0.00407 |
| -1.75 | 0.14 | 0.00498 |
| -1.50 | 0.0743 | 0.00635 |
| -1.25 | 0.0377 | 0.00846 |
| -1.00 | 0.0245 | 0.012 |
| -0.75 | 0.0239 | 0.0186 |
| -0.50 | 0.0282 | 0.0337 |
| -0.25 | 0.0297 | 0.0701 |
| +0.00 | 0.0255 | 0.142 |
| +0.25 | 0.0216 | 0.233 |
| +0.50 | 0.0229 | 0.277 |
| +0.75 | 0.0272 | 0.24 |
| +1.00 | 0.0304 | 0.159 |
| +1.25 | 0.0318 | 0.0898 |
| +1.50 | 0.0332 | 0.048 |
| +1.75 | 0.0353 | 0.0281 |
| +2.00 | 0.0381 | 0.0204 |
| +2.25 | 0.0409 | 0.0184 |
| +2.50 | 0.0438 | 0.0196 |
| +2.75 | 0.0468 | 0.0222 |
| +3.00 | 0.0492 | 0.0247 |
| +3.25 | 0.0498 | 0.0263 |
| +3.50 | 0.0475 | 0.0272 |
| +3.75 | 0.0435 | 0.0278 |
| +4.00 | 0.0395 | 0.0281 |
| +4.25 | 0.0361 | 0.0278 |
| +4.50 | 0.0325 | 0.0268 |
| +4.75 | 0.0287 | 0.0265 |
| +5.00 | 0.0259 | 0.0281 |
| +5.25 | 0.0243 | 0.0317 |
| +5.50 | 0.0237 | 0.0352 |
| +5.75 | 0.0234 | 0.0355 |
| +6.00 | 0.023 | 0.0325 |
| +6.25 | 0.0222 | 0.0282 |
| +6.50 | 0.0212 | 0.0244 |
| +6.75 | 0.0202 | 0.0223 |
| +7.00 | 0.0194 | 0.022 |
| +7.25 | 0.0189 | 0.0232 |
| +7.50 | 0.0184 | 0.0257 |
| +7.75 | 0.0182 | 0.0283 |
| +8.00 | 0.0182 | 0.0297 |
| +8.25 | 0.0186 | 0.0293 |
| +8.50 | 0.0194 | 0.0277 |
| +8.75 | 0.0207 | 0.0259 |
| +9.00 | 0.022 | 0.0246 |
| +9.25 | 0.0227 | 0.0238 |
| +9.50 | 0.0229 | 0.0232 |
| +9.75 | 0.0231 | 0.0226 |
| +10.00 | 0.0236 | 0.0221 |
| +10.25 | 0.0243 | 0.0225 |
| +10.50 | 0.025 | 0.0241 |
| +10.75 | 0.0256 | 0.0262 |
| +11.00 | 0.0259 | 0.0288 |
| +11.25 | 0.0261 | 0.0314 |
| +11.50 | 0.0262 | 0.0331 |
| +11.75 | 0.0263 | 0.0337 |
| +12.00 | 0.0266 | 0.0341 |
| +12.25 | 0.0271 | 0.0342 |
| +12.50 | 0.0279 | 0.0336 |
| +12.75 | 0.0286 | 0.0323 |
| +13.00 | 0.0293 | 0.0306 |
| +13.25 | 0.0303 | 0.0289 |
| +13.50 | 0.0313 | 0.0277 |
| +13.75 | 0.032 | 0.0267 |
| +14.00 | 0.0323 | 0.0256 |
| +14.25 | 0.0321 | 0.0248 |
| +14.50 | 0.0316 | 0.0248 |
| +14.75 | 0.0311 | 0.0252 |
| +15.00 | 0.0305 | 0.0254 |
| +15.25 | 0.0296 | 0.0251 |
| +15.50 | 0.0286 | 0.0247 |
| +15.75 | 0.0281 | 0.0244 |
| +16.00 | 0.0279 | 0.0245 |
| +16.25 | 0.0276 | 0.0248 |

#### Ag

The curves' zero, the half height of Ag's, lies at 21.92 eV on the scale with the file's constant. The cross-sections are in Mb per atom.

| Energy (eV) | Cs8Na8LiGaCuAgCl20 (F2) | Ag |
| --- | --- | --- |
| -10.05 | 0.0000627 | 0.0000687 |
| -9.80 | 0.0000712 | 0.000082 |
| -9.55 | 0.0000805 | 0.0000974 |
| -9.30 | 0.0000965 | 0.000117 |
| -9.05 | 0.000113 | 0.000142 |
| -8.80 | 0.000134 | 0.000177 |
| -8.55 | 0.000159 | 0.000228 |
| -8.30 | 0.00019 | 0.00031 |
| -8.05 | 0.000229 | 0.000463 |
| -7.80 | 0.000281 | 0.000798 |
| -7.55 | 0.000353 | 0.00151 |
| -7.30 | 0.000463 | 0.00268 |
| -7.05 | 0.000653 | 0.00387 |
| -6.80 | 0.00102 | 0.0045 |
| -6.55 | 0.00171 | 0.00462 |
| -6.30 | 0.0028 | 0.00475 |
| -6.05 | 0.00451 | 0.00515 |
| -5.80 | 0.00726 | 0.00561 |
| -5.55 | 0.0104 | 0.00581 |
| -5.30 | 0.0122 | 0.00567 |
| -5.05 | 0.0122 | 0.00535 |
| -4.80 | 0.0114 | 0.00504 |
| -4.55 | 0.0105 | 0.00492 |
| -4.30 | 0.00891 | 0.005 |
| -4.05 | 0.00701 | 0.00503 |
| -3.80 | 0.00632 | 0.00486 |
| -3.55 | 0.00717 | 0.0046 |
| -3.30 | 0.00829 | 0.00446 |
| -3.05 | 0.0087 | 0.00454 |
| -2.80 | 0.00855 | 0.00472 |
| -2.55 | 0.00827 | 0.00487 |
| -2.30 | 0.00809 | 0.00506 |
| -2.05 | 0.00811 | 0.00542 |
| -1.80 | 0.00839 | 0.00581 |
| -1.55 | 0.00888 | 0.00599 |
| -1.30 | 0.00957 | 0.00595 |
| -1.05 | 0.0103 | 0.00582 |
| -0.80 | 0.0108 | 0.00574 |
| -0.55 | 0.011 | 0.00585 |
| -0.30 | 0.0114 | 0.00614 |
| -0.05 | 0.0117 | 0.00662 |
| +0.20 | 0.0118 | 0.00731 |
| +0.45 | 0.0117 | 0.00801 |
| +0.70 | 0.0118 | 0.00851 |
| +0.95 | 0.0123 | 0.00876 |
| +1.20 | 0.0128 | 0.00886 |
| +1.45 | 0.0129 | 0.00909 |
| +1.70 | 0.0128 | 0.00952 |
| +1.95 | 0.0126 | 0.00997 |
| +2.20 | 0.0125 | 0.0105 |
| +2.45 | 0.0122 | 0.0111 |
| +2.70 | 0.0117 | 0.0116 |
| +2.95 | 0.011 | 0.0119 |
| +3.20 | 0.0103 | 0.0122 |
| +3.45 | 0.00953 | 0.0126 |
| +3.70 | 0.00857 | 0.0127 |
| +3.95 | 0.00764 | 0.0126 |
| +4.20 | 0.00703 | 0.0126 |
| +4.45 | 0.00683 | 0.0128 |
| +4.70 | 0.00687 | 0.013 |
| +4.95 | 0.00689 | 0.0128 |
| +5.20 | 0.00682 | 0.0124 |
| +5.45 | 0.00684 | 0.0117 |
| +5.70 | 0.00708 | 0.011 |
| +5.95 | 0.00738 | 0.0104 |
| +6.20 | 0.00761 | 0.00994 |
| +6.45 | 0.00788 | 0.00965 |
| +6.70 | 0.00824 | 0.00969 |
| +6.95 | 0.00852 | 0.00998 |
| +7.20 | 0.00856 | 0.0101 |
| +7.45 | 0.00842 | 0.00959 |
| +7.70 | 0.00829 | 0.00873 |
| +7.95 | 0.00829 | 0.00795 |
| +8.20 | 0.00837 | 0.00741 |
| +8.45 | 0.00842 | 0.00706 |
| +8.70 | 0.00843 | 0.00692 |
| +8.95 | 0.00844 | 0.00714 |
| +9.20 | 0.00844 | 0.00749 |
| +9.45 | 0.00839 | 0.00759 |
| +9.70 | 0.00836 | 0.00762 |
| +9.95 | 0.00845 | 0.00815 |
| +10.20 | 0.00861 | 0.00928 |
| +10.45 | 0.00878 | 0.0107 |
| +10.70 | 0.00893 | 0.0123 |
| +10.95 | 0.00901 | 0.0133 |
| +11.20 | 0.00901 | 0.0133 |
| +11.45 | 0.00894 | 0.0122 |
| +11.70 | 0.00879 | 0.0109 |
| +11.95 | 0.00862 |  |
| +12.20 | 0.00864 |  |
| +12.45 | 0.0088 |  |
| +12.70 | 0.00881 |  |

#### Cs

The curves' zero, the half height of CsCl's, lies at 586.24 eV on the scale with the file's constant. The cross-sections are in Mb per atom.

| Energy (eV) | Cs8Na8LiGaCuAgCl20 (F2) | CsCl | Cs2LiCl3 | CsGaCl4 |
| --- | --- | --- | --- | --- |
| -5.35 | 0.000026 | 0.0000144 | 0.0000272 | 0 |
| -5.10 | 0.0000327 | 0.0000235 | 0.0000332 | 0 |
| -4.85 | 0.0000399 | 0.0000296 | 0.0000406 | 0.0000157 |
| -4.60 | 0.0000487 | 0.0000366 | 0.0000491 | 0.0000209 |
| -4.35 | 0.000059 | 0.0000429 | 0.000058 | 0.0000277 |
| -4.10 | 0.0000715 | 0.0000526 | 0.0000684 | 0.0000354 |
| -3.85 | 0.0000868 | 0.0000622 | 0.0000804 | 0.0000439 |
| -3.60 | 0.000107 | 0.0000741 | 0.0000952 | 0.0000553 |
| -3.35 | 0.000137 | 0.0000864 | 0.000114 | 0.0000696 |
| -3.10 | 0.000185 | 0.000103 | 0.00014 | 0.0000876 |
| -2.85 | 0.000271 | 0.000121 | 0.000179 | 0.00011 |
| -2.60 | 0.000428 | 0.000144 | 0.000246 | 0.000138 |
| -2.35 | 0.000682 | 0.000173 | 0.000365 | 0.000182 |
| -2.10 | 0.00102 | 0.000212 | 0.000545 | 0.000259 |
| -1.85 | 0.00137 | 0.000262 | 0.000749 | 0.000373 |
| -1.60 | 0.00163 | 0.000327 | 0.000941 | 0.000517 |
| -1.35 | 0.00178 | 0.000423 | 0.00117 | 0.000689 |
| -1.10 | 0.002 | 0.000576 | 0.0016 | 0.000903 |
| -0.85 | 0.00243 | 0.000853 | 0.00243 | 0.00111 |
| -0.60 | 0.0031 | 0.0014 | 0.00392 | 0.00122 |
| -0.35 | 0.00401 | 0.00251 | 0.00587 | 0.00128 |
| -0.10 | 0.00507 | 0.00455 | 0.00752 | 0.00157 |
| +0.15 | 0.00605 | 0.00743 | 0.00823 | 0.0024 |
| +0.40 | 0.00664 | 0.00999 | 0.00804 | 0.00392 |
| +0.65 | 0.00677 | 0.0107 | 0.00747 | 0.0057 |
| +0.90 | 0.0067 | 0.00974 | 0.00702 | 0.00704 |
| +1.15 | 0.0067 | 0.00842 | 0.00672 | 0.00777 |
| +1.40 | 0.00677 | 0.00783 | 0.00631 | 0.0083 |
| +1.65 | 0.00683 | 0.00787 | 0.00585 | 0.0089 |
| +1.90 | 0.00697 | 0.00795 | 0.00553 | 0.00969 |
| +2.15 | 0.0073 | 0.00783 | 0.00544 | 0.0108 |
| +2.40 | 0.00774 | 0.00772 | 0.0056 | 0.0121 |
| +2.65 | 0.00807 | 0.00784 | 0.006 | 0.0132 |
| +2.90 | 0.00814 | 0.00823 | 0.00653 | 0.0136 |
| +3.15 | 0.00806 | 0.00889 | 0.00714 | 0.0136 |
| +3.40 | 0.008 | 0.00967 | 0.00775 | 0.0137 |
| +3.65 | 0.00805 | 0.0102 | 0.00833 | 0.0135 |
| +3.90 | 0.00821 | 0.0102 | 0.00886 | 0.0121 |
| +4.15 | 0.00844 | 0.00943 | 0.00936 | 0.00998 |
| +4.40 | 0.00872 | 0.00848 | 0.00976 | 0.00808 |
| +4.65 | 0.00892 | 0.0077 | 0.00998 | 0.00685 |
| +4.90 | 0.00893 | 0.00686 | 0.01 | 0.00602 |
| +5.15 | 0.00877 | 0.00573 | 0.0099 | 0.00545 |
| +5.40 | 0.00852 | 0.00477 | 0.00963 | 0.00513 |
| +5.65 | 0.00825 | 0.0047 | 0.00925 | 0.00494 |
| +5.90 | 0.00794 | 0.0056 | 0.00879 | 0.00478 |
| +6.15 | 0.00758 | 0.00676 | 0.00826 | 0.00469 |
| +6.40 | 0.00717 | 0.00752 | 0.00767 | 0.00469 |
| +6.65 | 0.00676 | 0.00771 | 0.00705 | 0.00463 |
| +6.90 | 0.00638 | 0.00752 | 0.0065 | 0.00437 |
| +7.15 | 0.00603 | 0.00724 | 0.00604 | 0.00407 |
| +7.40 | 0.0057 | 0.00677 | 0.00561 | 0.004 |
| +7.65 | 0.00541 | 0.00585 | 0.00521 | 0.00413 |
| +7.90 | 0.00518 | 0.00467 | 0.0049 | 0.00426 |
| +8.15 | 0.00498 | 0.00372 | 0.0047 | 0.00421 |
| +8.40 | 0.00481 | 0.00328 | 0.00457 | 0.00406 |
| +8.65 | 0.00468 | 0.00348 | 0.0045 | 0.00395 |
| +8.90 | 0.00465 | 0.00416 | 0.00448 | 0.00392 |
| +9.15 | 0.00472 | 0.00485 | 0.0045 | 0.00397 |
| +9.40 | 0.00489 | 0.00516 | 0.00453 | 0.00407 |
| +9.65 | 0.00512 | 0.00519 | 0.00462 | 0.00422 |
| +9.90 | 0.00537 | 0.00512 | 0.00474 | 0.00445 |
| +10.15 | 0.00559 | 0.00505 | 0.00483 | 0.00478 |
| +10.40 | 0.00577 | 0.00513 | 0.00491 | 0.00517 |
| +10.65 | 0.00588 | 0.00534 | 0.00502 | 0.0056 |
| +10.90 | 0.00592 | 0.00554 | 0.00516 | 0.00603 |
| +11.15 | 0.00591 | 0.00575 | 0.00531 | 0.00645 |
| +11.40 | 0.00589 | 0.0059 | 0.00547 | 0.00677 |
| +11.65 | 0.00589 | 0.00581 | 0.00566 | 0.00694 |
| +11.90 | 0.00595 | 0.00547 | 0.00582 | 0.00699 |
| +12.15 | 0.00606 | 0.00507 | 0.0059 | 0.00704 |
| +12.40 | 0.0062 | 0.0049 | 0.00592 | 0.00719 |
| +12.65 | 0.00632 | 0.00497 | 0.00597 | 0.00747 |
| +12.90 | 0.00637 | 0.005 | 0.00609 | 0.00777 |
| +13.15 | 0.00638 | 0.0049 | 0.00622 | 0.00792 |
| +13.40 | 0.0064 | 0.00508 | 0.00632 | 0.00783 |
| +13.65 | 0.00645 | 0.00564 | 0.00646 | 0.00758 |
| +13.90 | 0.0065 | 0.00605 | 0.00659 | 0.00736 |
| +14.15 | 0.00652 | 0.00614 | 0.00665 | 0.00727 |
| +14.40 | 0.00653 | 0.00627 | 0.00669 | 0.00723 |
| +14.65 | 0.00657 | 0.00643 | 0.00679 | 0.00715 |
| +14.90 | 0.00664 | 0.00656 | 0.00694 | 0.00707 |
| +15.15 | 0.0067 | 0.00709 | 0.0071 | 0.00703 |
| +15.40 | 0.00674 | 0.00825 | 0.00726 | 0.00703 |
| +15.65 | 0.00677 | 0.00921 | 0.0074 | 0.00699 |
| +15.90 | 0.00681 | 0.00908 | 0.00748 | 0.00703 |
| +16.15 | 0.00684 | 0.00826 | 0.0075 | 0.0073 |
| +16.40 | 0.00684 | 0.0076 | 0.00745 | 0.00762 |
| +16.65 |  | 0.00736 | 0.00738 | 0.00765 |
| +16.90 |  | 0.0074 |  | 0.00733 |

| Element | Phase | Fitted shift (eV) | The fit's uncertainty (eV) | Difference of image energies (eV) |
| --- | --- | --- | --- | --- |
| Li | Cs8Na8LiGaCuAgCl20 (F2) | +0.09 | 0.08 | 0.02 |

| Element | Phase | Reference | Up to five most prominent maxima, in eV (height in Mb) | Misfit to the reference (%) | Shift that aligns them (eV) |
| --- | --- | --- | --- | --- | --- |
| Li | Cs8Na8LiGaCuAgCl20 (F2) | Cs2LiCl3 | +0.7 (19.9) | 14.0 | +0.09 ± 0.08 |
| Li | Cs2LiCl3 | Cs2LiCl3 | +0.6 (18.2), +9.4 (4) | the reference |  |
| Na | Cs8Na8LiGaCuAgCl20 (F2) | NaCl | +0.1 (0.296), +2.6 (0.286) | 21.9 | shapes differ |
| Na | NaCl | NaCl | +0.6 (0.441), +3.1 (0.351), +7.7 (0.131), +11.0 (0.225) | the reference |  |
| Cl | Cs8Na8LiGaCuAgCl20 (F2) | NaCl | +0.1 (0.15), +10.3 (0.119) | 22.1 | shapes differ |
| Cl | NaCl | NaCl | +0.8 (0.24), +2.1 (0.211), +7.6 (0.0933), +11.1 (0.156) | the reference |  |
| Cl | CsCl | NaCl | -0.6 (0.212), +6.1 (0.112), +9.3 (0.112), +14.1 (0.13), +15.5 (0.107) | 18.5 | shapes differ |
| Cl | Cs2LiCl3 | NaCl | -0.9 (0.157), +10.6 (0.127) | 26.3 | shapes differ |
| Cl | CsGaCl4 | NaCl | -3.3 (0.176), -0.1 (0.133), +1.0 (0.155), +4.0 (0.0972), +12.2 (0.12) | 43.9 | shapes differ |
| Cu | Cs8Na8LiGaCuAgCl20 (F2) | Cu | -5.2 (0.0438), -1.2 (0.0491), +2.5 (0.0378), +4.7 (0.0382), +7.2 (0.0384) | 35.5 | shapes differ |
| Cu | Cu | Cu | -7.0 (0.0199), -2.8 (0.0214), +5.4 (0.0489), +8.4 (0.038) | the reference |  |
| Ga | Cs8Na8LiGaCuAgCl20 (F2) | CsGaCl4 | -2.2 (0.226), -0.3 (0.0299), +3.2 (0.0499) | 16.1 | shapes differ |
| Ga | CsGaCl4 | CsGaCl4 | +0.5 (0.277), +5.6 (0.0358), +12.2 (0.0342) | the reference |  |
| Ag | Cs8Na8LiGaCuAgCl20 (F2) | Ag | -5.2 (0.0124), -3.0 (0.0087), +1.4 (0.0129), +11.1 (0.00902) | 32.9 | shapes differ |
| Ag | Ag | Ag | -5.5 (0.00581), +4.7 (0.013), +7.1 (0.0101), +11.0 (0.0135) | the reference |  |
| Cs | Cs8Na8LiGaCuAgCl20 (F2) | CsCl | +4.8 (0.00895) | 23.5 | shapes differ |
| Cs | CsCl | CsCl | +0.6 (0.0108), +3.8 (0.0103), +6.6 (0.00771), +11.4 (0.0059), +15.7 (0.0093) | the reference |  |
| Cs | Cs2LiCl3 | CsCl | +0.2 (0.00825), +4.8 (0.01) | 27.1 | shapes differ |
| Cs | CsGaCl4 | CsCl | +3.4 (0.0137), +13.1 (0.00792), +16.5 (0.00769) | 32.8 | shapes differ |

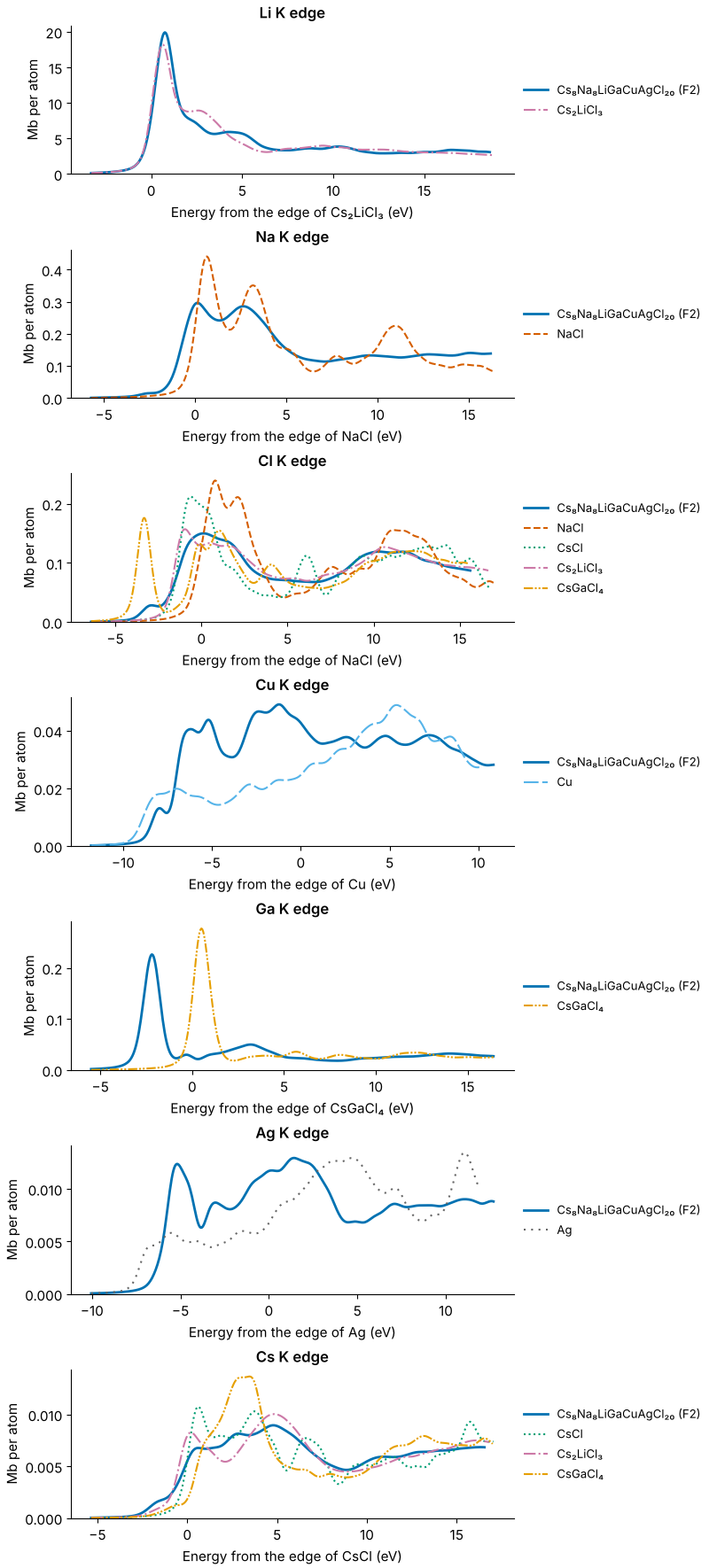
The K edges of a powder of Cs8Na8LiGaCuAgCl20 (F2) and of its competing phases, with a whole core hole, in r²SCAN. Lines are broadened by a Gaussian of 0.7 eV and a Lorentzian of 0.4 eV. The hole's lifetime isn't included, and would blur a heavy element's edge much more.

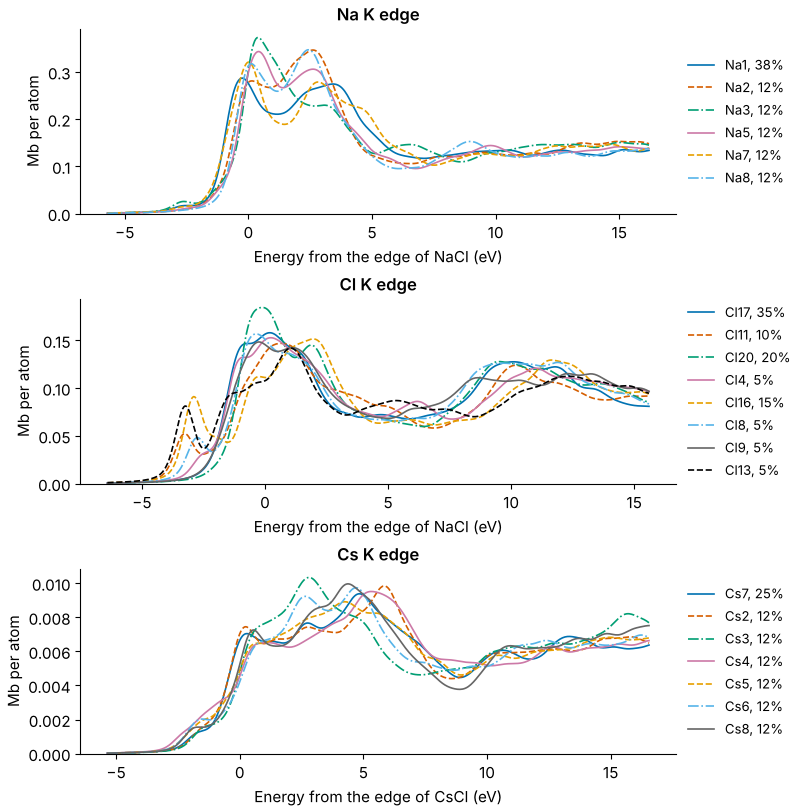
The K edges of single sites of Cs8Na8LiGaCuAgCl20 (F2-1), each with the share of the element's atoms that it stands for.

### Wall times

Each is the whole time from the start to the converged result. Like runs can differ several times over from one machine to another.

```
VASP, r²SCAN, ground state, a hole in Li1's 1s and its K edge, Cs8Na8LiGaCuAgCl20 (F2-1), 80 atoms, 450 eV, 2×2×2 k-points, then 1560 bands on 2×2×2: 89.2 min on 60 virtual CPU cores (Intel(R) Xeon(R) Processor)
VASP, r²SCAN, ground state, a hole in Na1's 1s and its K edge, Cs8Na8LiGaCuAgCl20 (F2-1), 80 atoms, 450 eV, 2×2×2 k-points, then 1560 bands on 2×2×2: 35.7 min on 60 virtual CPU cores (Intel(R) Xeon(R) Processor)
VASP, r²SCAN, ground state, a hole in Na2's 1s and its K edge, Cs8Na8LiGaCuAgCl20 (F2-1), 80 atoms, 450 eV, 2×2×2 k-points, then 1560 bands on 2×2×2: 24.9 min on 60 virtual CPU cores (Intel(R) Xeon(R) Processor)
VASP, r²SCAN, ground state, a hole in Na3's 1s and its K edge, Cs8Na8LiGaCuAgCl20 (F2-1), 80 atoms, 450 eV, 2×2×2 k-points, then 1560 bands on 2×2×2: 45.5 min on 60 virtual CPU cores (AMD EPYC)
VASP, r²SCAN, ground state, a hole in Na5's 1s and its K edge, Cs8Na8LiGaCuAgCl20 (F2-1), 80 atoms, 450 eV, 2×2×2 k-points, then 1560 bands on 2×2×2: 28.1 min on 60 virtual CPU cores (Intel(R) Xeon(R) Processor)
VASP, r²SCAN, ground state, a hole in Na7's 1s and its K edge, Cs8Na8LiGaCuAgCl20 (F2-1), 80 atoms, 450 eV, 2×2×2 k-points, then 1560 bands on 2×2×2: 51.2 min on 60 virtual CPU cores (Intel(R) Xeon(R) Processor)
VASP, r²SCAN, ground state, a hole in Na8's 1s and its K edge, Cs8Na8LiGaCuAgCl20 (F2-1), 80 atoms, 450 eV, 2×2×2 k-points, then 1560 bands on 2×2×2: 41.8 min on 60 virtual CPU cores (Intel(R) Xeon(R) Processor)
VASP, r²SCAN, ground state, a hole in Cl4's 1s and its K edge, Cs8Na8LiGaCuAgCl20 (F2-1), 80 atoms, 450 eV, 2×2×2 k-points, then 1560 bands on 2×2×2: 34.4 min on 60 virtual CPU cores (Intel(R) Xeon(R) Processor)
VASP, r²SCAN, ground state, a hole in Cl8's 1s and its K edge, Cs8Na8LiGaCuAgCl20 (F2-1), 80 atoms, 450 eV, 2×2×2 k-points, then 1560 bands on 2×2×2: 48.5 min on 60 virtual CPU cores (AMD EPYC)
VASP, r²SCAN, ground state, a hole in Cl9's 1s and its K edge, Cs8Na8LiGaCuAgCl20 (F2-1), 80 atoms, 450 eV, 2×2×2 k-points, then 1560 bands on 2×2×2: 35.5 min on 60 virtual CPU cores (Intel(R) Xeon(R) Processor)
VASP, r²SCAN, ground state, a hole in Cl11's 1s and its K edge, Cs8Na8LiGaCuAgCl20 (F2-1), 80 atoms, 450 eV, 2×2×2 k-points, then 1560 bands on 2×2×2: 21.5 min on 60 virtual CPU cores (Intel(R) Xeon(R) Processor)
VASP, r²SCAN, ground state, a hole in Cl13's 1s and its K edge, Cs8Na8LiGaCuAgCl20 (F2-1), 80 atoms, 450 eV, 2×2×2 k-points, then 1560 bands on 2×2×2: 61.5 min on 60 virtual CPU cores (Intel(R) Xeon(R) Processor)
VASP, r²SCAN, ground state, a hole in Cl16's 1s and its K edge, Cs8Na8LiGaCuAgCl20 (F2-1), 80 atoms, 450 eV, 2×2×2 k-points, then 1560 bands on 2×2×2: 23.1 min on 60 virtual CPU cores (Intel(R) Xeon(R) Processor)
VASP, r²SCAN, ground state, a hole in Cl17's 1s and its K edge, Cs8Na8LiGaCuAgCl20 (F2-1), 80 atoms, 450 eV, 2×2×2 k-points, then 1560 bands on 2×2×2: 34.8 min on 60 virtual CPU cores (Intel(R) Xeon(R) Processor)
VASP, r²SCAN, ground state, a hole in Cl20's 1s and its K edge, Cs8Na8LiGaCuAgCl20 (F2-1), 80 atoms, 450 eV, 2×2×2 k-points, then 1560 bands on 2×2×2: 29.9 min on 60 virtual CPU cores (Intel(R) Xeon(R) Processor)
VASP, r²SCAN, ground state, a hole in Cu1's 1s and its K edge, Cs8Na8LiGaCuAgCl20 (F2-1), 80 atoms, 450 eV, 2×2×2 k-points, then 1560 bands on 2×2×2: 73.7 min on 60 virtual CPU cores (AMD EPYC)
VASP, r²SCAN, ground state, a hole in Ga1's 1s and its K edge, Cs8Na8LiGaCuAgCl20 (F2-1), 80 atoms, 450 eV, 2×2×2 k-points, then 1560 bands on 2×2×2: 116.1 min on 60 virtual CPU cores (Intel(R) Xeon(R) Processor)
VASP, r²SCAN, ground state, a hole in Ag1's 1s and its K edge, Cs8Na8LiGaCuAgCl20 (F2-1), 80 atoms, 450 eV, 2×2×2 k-points, then 1560 bands on 2×2×2: 30.3 min on 60 virtual CPU cores (Intel(R) Xeon(R) Processor)
VASP, r²SCAN, ground state, a hole in Cs2's 1s and its K edge, Cs8Na8LiGaCuAgCl20 (F2-1), 80 atoms, 450 eV, 2×2×2 k-points, then 1560 bands on 2×2×2: 60.3 min on 60 virtual CPU cores (AMD EPYC)
VASP, r²SCAN, ground state, a hole in Cs3's 1s and its K edge, Cs8Na8LiGaCuAgCl20 (F2-1), 80 atoms, 450 eV, 2×2×2 k-points, then 1560 bands on 2×2×2: 50.3 min on 60 virtual CPU cores (Intel(R) Xeon(R) Processor)
VASP, r²SCAN, ground state, a hole in Cs4's 1s and its K edge, Cs8Na8LiGaCuAgCl20 (F2-1), 80 atoms, 450 eV, 2×2×2 k-points, then 1560 bands on 2×2×2: 47.1 min on 60 virtual CPU cores (Intel(R) Xeon(R) Processor)
VASP, r²SCAN, ground state, a hole in Cs5's 1s and its K edge, Cs8Na8LiGaCuAgCl20 (F2-1), 80 atoms, 450 eV, 2×2×2 k-points, then 1560 bands on 2×2×2: 130.2 min on 60 virtual CPU cores (Intel(R) Xeon(R) Processor)
VASP, r²SCAN, ground state, a hole in Cs6's 1s and its K edge, Cs8Na8LiGaCuAgCl20 (F2-1), 80 atoms, 450 eV, 2×2×2 k-points, then 1560 bands on 2×2×2: 56.8 min on 60 virtual CPU cores (Intel(R) Xeon(R) Processor)
VASP, r²SCAN, ground state, a hole in Cs7's 1s and its K edge, Cs8Na8LiGaCuAgCl20 (F2-1), 80 atoms, 450 eV, 2×2×2 k-points, then 1560 bands on 2×2×2: 41.2 min on 60 virtual CPU cores (Intel(R) Xeon(R) Processor)
VASP, r²SCAN, ground state, a hole in Cs8's 1s and its K edge, Cs8Na8LiGaCuAgCl20 (F2-1), 80 atoms, 450 eV, 2×2×2 k-points, then 1560 bands on 2×2×2: 58.9 min on 60 virtual CPU cores (Intel(R) Xeon(R) Processor)
VASP, r²SCAN, ground state, a hole in Na1's 1s and its K edge, NaCl, 26 atoms, 450 eV, 3×3×3 k-points, then 384 bands on 4×4×4: 5.2 min on 16 virtual CPU cores (Intel(R) Xeon(R) Processor)
VASP, r²SCAN, ground state, a hole in Cl1's 1s and its K edge, NaCl, 26 atoms, 450 eV, 3×3×3 k-points, then 368 bands on 4×4×4: 6.1 min on 16 virtual CPU cores (AMD EPYC)
VASP, r²SCAN, ground state, a hole in Cl1's 1s and its K edge, CsCl, 32 atoms, 450 eV, 2×2×2 k-points, then 752 bands on 3×3×3: 7.9 min on 16 virtual CPU cores (AMD EPYC)
VASP, r²SCAN, ground state, a hole in Cs1's 1s and its K edge, CsCl, 32 atoms, 450 eV, 2×2×2 k-points, then 752 bands on 3×3×3: 14.7 min on 16 virtual CPU cores (AMD EPYC)
VASP, r²SCAN, ground state, a hole in Li1's 1s and its K edge, Cs2LiCl3, 72 atoms, 450 eV, 2×2×1 k-points, then 1560 bands on 3×3×2: 38.1 min on 60 virtual CPU cores (Intel(R) Xeon(R) Processor)
VASP, r²SCAN, ground state, a hole in Cl1's 1s and its K edge, Cs2LiCl3, 72 atoms, 450 eV, 2×2×1 k-points, then 1560 bands on 3×3×2: 111.5 min on 60 virtual CPU cores (Intel(R) Xeon(R) Processor)
VASP, r²SCAN, ground state, a hole in Cl3's 1s and its K edge, Cs2LiCl3, 72 atoms, 450 eV, 2×2×1 k-points, then 1560 bands on 3×3×2: 33.6 min on 60 virtual CPU cores (Intel(R) Xeon(R) Processor)
VASP, r²SCAN, ground state, a hole in Cs1's 1s and its K edge, Cs2LiCl3, 72 atoms, 450 eV, 2×2×1 k-points, then 1560 bands on 3×3×2: 35.9 min on 60 virtual CPU cores (Intel(R) Xeon(R) Processor)
VASP, r²SCAN, ground state, a hole in Cs2's 1s and its K edge, Cs2LiCl3, 72 atoms, 450 eV, 2×2×1 k-points, then 1560 bands on 3×3×2: 59.3 min on 60 virtual CPU cores (Intel(R) Xeon(R) Processor)
VASP, r²SCAN, ground state, a hole in Cl2's 1s and its K edge, CsGaCl4, 48 atoms, 450 eV, 2×2×2 k-points, then 1020 bands on 3×3×2: 20.8 min on 60 virtual CPU cores (Intel(R) Xeon(R) Processor)
VASP, r²SCAN, ground state, a hole in Cl3's 1s and its K edge, CsGaCl4, 48 atoms, 450 eV, 2×2×2 k-points, then 1020 bands on 3×3×2: 10.4 min on 60 virtual CPU cores (AMD EPYC)
VASP, r²SCAN, ground state, a hole in Ga1's 1s and its K edge, CsGaCl4, 48 atoms, 450 eV, 2×2×2 k-points, then 1020 bands on 3×3×2: 84.3 min on 60 virtual CPU cores (AMD EPYC)
VASP, r²SCAN, ground state, a hole in Cs1's 1s and its K edge, CsGaCl4, 48 atoms, 450 eV, 2×2×2 k-points, then 1020 bands on 3×3×2: 23.4 min on 60 virtual CPU cores (Intel(R) Xeon(R) Processor)
VASP, r²SCAN, ground state, a hole in Cu1's 1s and its K edge, Cu, 27 atoms, 450 eV, 5×5×5 k-points, then 336 bands on 6×6×6: 11.3 min on 16 virtual CPU cores (AMD EPYC)
VASP, r²SCAN, ground state, a hole in Ag1's 1s and its K edge, Ag, 27 atoms, 450 eV, 5×5×5 k-points, then 416 bands on 5×5×5: 14.7 min on 16 virtual CPU cores (AMD EPYC)
```

Further known sources of error: the limited number of empty bands.

## Surface energies, cleavage and equilibrium shape of Cs₈Na₈LiGaCuAgCl₂₀, polymorph F2

### Set-up

The slabs are cut from F2-1, the ordering of polymorph F2 that stands for the most weight at 300 K, 95%. Miller indices refer to the conventional P1 cell with a = 9.187, b = 10.240 and c = 13.170 Å, α = 101.4°, β = 106.6° and γ = 91.7°.

A face's energy γ is what it costs to make a unit of its area, found from a slab with two faces: γ = (E_slab − N e_crystal)/2A, where the slab has N atoms and A is the area of one side. It sets which faces a crystal shows, where it cleaves, and how much small particles or thin films pay for their surface.

The many faces and cuts are ranked first in PET-MAD, an open machine-learned potential trained on r²SCAN, with the D3 dispersion correction added. The faces tried are the lattice's densest planes and those whose planes of atoms lie furthest apart. Each is cut between every two planes of atoms, through a plane whose atoms can be shared between the two sides, and along the path that breaks the weakest bonds, which needn't be flat. Every slab has the crystal's own composition. The lowest cuts are relaxed with their middle held, first in their own symmetry and then after a random shake of 0.1 Å.

### The ranking in PET-MAD

| Face | Spacing of lattice planes (Å) | Widest empty space between planes of atoms (Å) | Faces of its kind, with their opposites |
| --- | --- | --- | --- |
| (001) | 12.33 | 1.44 | 2 |
| (010) | 10.00 | 0.80 | 2 |
| (100) | 8.77 | 0.83 | 2 |
| (0 1 −1) | 8.73 | 0.61 | 2 |
| (1 0 −1) | 8.42 | 0.74 | 2 |
| (011) | 7.06 | 0.69 | 2 |
| (1 −1 0) | 6.91 | 0.79 | 2 |
| (1 1 −1) | 6.64 | 0.50 | 2 |
| (101) | 6.31 | 0.44 | 2 |
| (110) | 6.31 | 0.53 | 2 |
| (−1 1 1) | 6.26 | 1.29 | 2 |
| (−3 1 1) | 2.96 | 1.05 | 2 |

For the cuts that were relaxed the program returned the following, with energies in J/m². Each relaxation has at most 90 steps, and a shake is kept only if it gains over 0.02 J/m² and 4%. A result is rejected if an atom moves over 3 Å, atoms come too close, the slab swells by 2.4 Å or its surface energy falls below −0.03 J/m², which may also drop a real reconstruction. Broken bonds are counted for one surface cell, whose area is given. A bond's cutoff is put in the widest gap among that pair's distances in the crystal, between 1.15 and 1.4 times the shortest, which gives 3.33 Å for Ag–Cl, 2.93 Å for Li–Cl, 4.04 Å for Cs–Cl, 2.82 Å for Cu–Cl, 3.15 Å for Ag–Ga, 3.00 Å for Ga–Cl and 3.47 Å for Na–Cl.

| Face | Atoms | Area (Å²) | Like sides | Broken bonds | Largest move (Å) | As cut | Relaxed | Shaken |
| --- | --- | --- | --- | --- | --- | --- | --- | --- |
| (−3 1 1) | 160 | 392.1 | no | 29 Cs–Cl, 1 Ag–Cl, 17 Na–Cl, 1 Li–Cl, 1 Ga–Cl | 1.11 | 0.329 | 0.268 | 0.268 |
| (−3 1 1) | 160 | 392.1 | no | 1 Ag–Cl, 28 Cs–Cl, 17 Na–Cl, 1 Li–Cl, 1 Ga–Cl | 0.93 | 0.325 | 0.272 | 0.272 |
| (001) | 160 | 188.1 | no | 6 Na–Cl, 14 Cs–Cl, 2 Ga–Cl | 0.50 | 0.338 | 0.276 | 0.276 |
| (1 −1 0) | 80 | 167.7 | no | 9 Na–Cl, 16 Cs–Cl | 2.42 | 0.390 | 0.279 | 0.279 |
| (001) | 160 | 188.1 | no | 12 Cs–Cl, 10 Na–Cl | 0.41 | 0.335 | 0.279 | 0.279 |
| (1 0 −1) | 160 | 275.2 | no | 23 Cs–Cl, 14 Na–Cl, 3 Li–Cl | 1.53 | 0.428 | 0.289 | 0.289 |
| (−1 1 1) | 80 | 185.1 | no | 22 Cs–Cl, 5 Na–Cl | 1.00 | 0.364 | 0.293 | 0.293 |
| (1 0 −1) | 80 | 137.6 | no | 12 Cs–Cl, 8 Na–Cl, 1 Li–Cl | 1.16 | 0.392 | 0.294 | 0.294 |
| (100) | 160 | 264.4 | no | 25 Cs–Cl, 10 Na–Cl, 2 Ag–Cl | 0.93 | 0.406 | 0.296 | 0.296 |
| (1 0 −1) | 80 | 137.6 | no | 6 Na–Cl, 11 Cs–Cl, 1 Cu–Cl, 1 Ag–Cl | 1.25 | 0.448 | 0.298 | 0.298 |
| (100) | 80 | 132.2 | no | 12 Cs–Cl, 5 Na–Cl, 1 Ag–Cl | 0.86 | 0.408 | 0.298 | 0.298 |
| (1 −1 0) | 80 | 167.7 | no | 1 Ag–Ga, 7 Na–Cl, 14 Cs–Cl | 0.82 | 0.400 | 0.299 | 0.299 |
| (1 −1 0) | 80 | 167.7 | no | 13 Cs–Cl, 10 Na–Cl, 1 Ga–Cl | 0.76 | 0.381 | 0.301 | 0.301 |
| (1 −1 0) | 160 | 335.5 | no | 26 Cs–Cl, 20 Na–Cl, 2 Ga–Cl | 1.45 | 0.381 | 0.303 | 0.302 |
| (101) | 80 | 183.6 | no | 1 Cu–Cl, 17 Cs–Cl, 10 Na–Cl | 1.13 | 0.406 | 0.306 | 0.306 |
| (−1 1 1) | 160 | 370.2 | no | 12 Na–Cl, 43 Cs–Cl | 2.96 | 0.434 | 0.307 | 0.307 |
| (1 −1 0) | 160 | 335.5 | no | 19 Na–Cl, 25 Cs–Cl, 3 Ga–Cl | 2.41 | 0.408 | 0.308 | 0.307 |
| (1 1 −1) | 80 | 174.6 | no | 13 Cs–Cl, 11 Na–Cl | 0.75 | 0.386 | 0.310 | 0.310 |
| (−3 1 1) | 160 | 392.1 | no | 1 Ag–Cl, 38 Cs–Cl, 17 Na–Cl | 2.13 | 0.423 | 0.310 | 0.310 |
| (101) | 160 | 367.2 | no | 2 Cu–Cl, 35 Cs–Cl, 20 Na–Cl | 1.38 | 0.418 | 0.311 | 0.311 |
| (010) | 80 | 116.0 | no | 5 Na–Cl, 10 Cs–Cl, 1 Ga–Cl | 1.01 | 0.395 | 0.311 | 0.311 |
| (010) | 80 | 116.0 | no | 12 Cs–Cl, 2 Na–Cl, 1 Cu–Cl, 1 Ag–Ga | 1.36 | 0.442 | 0.313 | 0.313 |
| (1 0 −1) | 160 | 275.2 | no | 25 Cs–Cl, 14 Na–Cl, 3 Li–Cl | 1.57 | 0.448 | 0.313 | 0.313 |
| (1 1 −1) | 160 | 349.3 | no | 26 Na–Cl, 22 Cs–Cl | 0.98 | 0.432 | 0.315 | 0.315 |
| (101) | 80 | 183.6 | no | 18 Cs–Cl, 10 Na–Cl, 1 Cu–Cl | 1.39 | 0.427 | 0.315 | 0.315 |
| (011) | 80 | 164.2 | no | 24 Cs–Cl, 3 Na–Cl | 2.75 | 0.447 | 0.316 | 0.316 |
| (1 −1 0) | 80 | 167.7 | no | 10 Na–Cl, 13 Cs–Cl, 1 Ga–Cl | 0.74 | 0.391 | 0.316 | 0.316 |
| (101) | 80 | 183.6 | no | 18 Cs–Cl, 11 Na–Cl | 1.46 | 0.392 | 0.318 | 0.318 |
| (1 1 −1) | 80 | 174.6 | no | 13 Na–Cl, 11 Cs–Cl | 0.90 | 0.433 | 0.320 | 0.319 |
| (010) | 80 | 116.0 | no | 5 Na–Cl, 14 Cs–Cl | 1.41 | 0.463 | 0.321 | 0.321 |
| (011) | 80 | 164.2 | no | 23 Cs–Cl, 2 Na–Cl, 1 Cu–Cl | 1.96 | 0.461 | 0.321 | 0.321 |
| (−1 1 1) | 80 | 185.1 | no | 21 Cs–Cl, 6 Na–Cl | 0.88 | 0.407 | 0.322 | 0.322 |
| (−3 1 1) | 160 | 392.1 | no | 2 Ag–Cl, 36 Cs–Cl, 15 Na–Cl | 2.61 | 0.439 | 0.324 (cut to 40 steps, as more were rejected) | rejected |
| (110) | 80 | 183.6 | no | 16 Cs–Cl, 11 Na–Cl | 0.89 | 0.425 | 0.326 | 0.326 |
| (101) | 80 | 183.6 | no | 10 Na–Cl, 16 Cs–Cl, 1 Ag–Cl | 1.42 | 0.421 | 0.326 | 0.326 |
| (010) | 80 | 116.0 | no | 7 Na–Cl, 10 Cs–Cl | 0.67 | 0.415 | 0.337 | 0.337 |
| (−1 1 1) | 160 | 370.2 | no | 12 Na–Cl, 43 Cs–Cl | 1.13 | 0.441 | 0.338 | 0.338 |
| (0 1 −1) | 80 | 132.7 | no | 14 Cs–Cl, 7 Na–Cl, 1 Li–Cl | 1.05 | 0.468 | 0.339 | 0.339 |
| (011) | 80 | 164.2 | no | 23 Cs–Cl, 3 Na–Cl | 1.19 | 0.461 | 0.346 | 0.346 |
| (011) | 160 | 328.4 | no | 44 Cs–Cl, 2 Li–Cl, 6 Na–Cl | 1.53 | 0.451 | 0.350 (cut to 40 steps, as more were rejected) | 0.348 |
| (0 1 −1) | 80 | 132.7 | no | 12 Cs–Cl, 6 Na–Cl, 1 Ag–Ga | 1.07 | 0.504 | 0.351 | 0.351 |
| (001) | 80 | 94.0 | no | 5 Na–Cl, 10 Cs–Cl | 0.76 | 0.454 | 0.352 | 0.352 |
| (001) | 80 | 94.0 | no | 11 Cs–Cl, 2 Na–Cl, 1 Ag–Ga | 1.16 | 0.447 | 0.353 | 0.352 |
| (0 1 −1) | 160 | 265.4 | no | 27 Cs–Cl, 14 Na–Cl, 2 Li–Cl | 1.17 | 0.487 | 0.353 | 0.353 |
| (0 1 −1) | 80 | 132.7 | no | 9 Na–Cl, 13 Cs–Cl | 1.50 | 0.456 | 0.355 | 0.355 |
| (0 1 −1) | 160 | 265.4 | no | 12 Na–Cl, 24 Cs–Cl, 2 Ag–Ga | 1.58 | 0.517 | 0.359 | 0.359 |
| (110) | 160 | 367.3 | no | 31 Cs–Cl, 1 Li–Cl, 22 Na–Cl, 2 Ga–Cl, 2 Ag–Cl | 0.80 | 0.470 | 0.359 | 0.359 |
| (010) | 80 | 116.0 | no | 7 Na–Cl, 9 Cs–Cl, 1 Li–Cl | 1.00 | 0.438 | 0.360 | 0.360 |
| (101) | 80 | 183.6 | no | 19 Cs–Cl, 11 Na–Cl | 1.35 | 0.443 | 0.362 | 0.362 |
| (110) | 80 | 183.6 | no | 16 Cs–Cl, 1 Li–Cl, 11 Na–Cl, 1 Ga–Cl, 1 Ag–Cl | 0.68 | 0.470 | 0.365 | 0.365 |
| (100) | 80 | 132.2 | no | 12 Cs–Cl, 5 Na–Cl, 1 Ag–Cl | 1.42 | 0.584 | 0.426 | 0.426 |
| (1 0 −1) | 80 | 137.6 | no | 16 Cs–Cl, 6 Na–Cl | 1.20 | 0.598 | 0.447 | 0.446 |
| (110) | 80 | 183.6 | no | 23 Cs–Cl, 9 Na–Cl | 2.37 | 0.604 | 0.469 (cut to 40 steps, as more were rejected) | rejected |

A face's best cut is its lowest, though a tie within 5% goes to one with like sides, and then to the one with fewest atoms. The whole ranking took 16 minutes on a machine with 16 CPU cores.

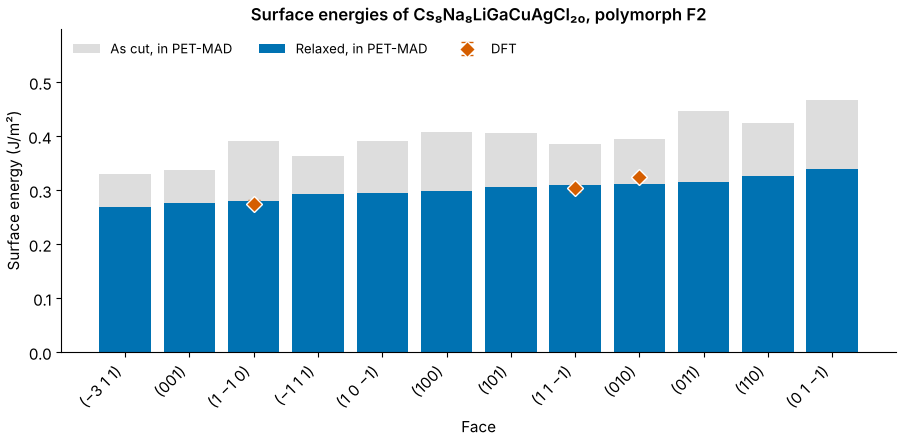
The energy of each face's best cut, before and after relaxing in PET-MAD, and in DFT for the faces that were run there, with their numerical errors where those are larger than the markers.

### The equilibrium shape

By Wulff's construction, the shape of least surface energy for its volume has each face at a distance from the centre in proportion to its γ. A face whose plane lies outside the others' doesn't appear. Where a slab's sides differ, both get their mean energy.

| Face | γ (J/m²) | Share of the area |
| --- | --- | --- |
| (−3 1 1) | 0.268 | 9% |
| (001) | 0.276 | 20% |
| (1 −1 0) | 0.279 | 11% |
| (−1 1 1) | 0.293 | 7% |
| (1 0 −1) | 0.294 | 7% |
| (100) | 0.298 | 4% |
| (101) | 0.306 | 7% |
| (1 1 −1) | 0.310 | 10% |
| (010) | 0.311 | 9% |
| (011) | 0.316 | 6% |
| (110) | 0.326 | 5% |
| (0 1 −1) | 0.339 | 7% |

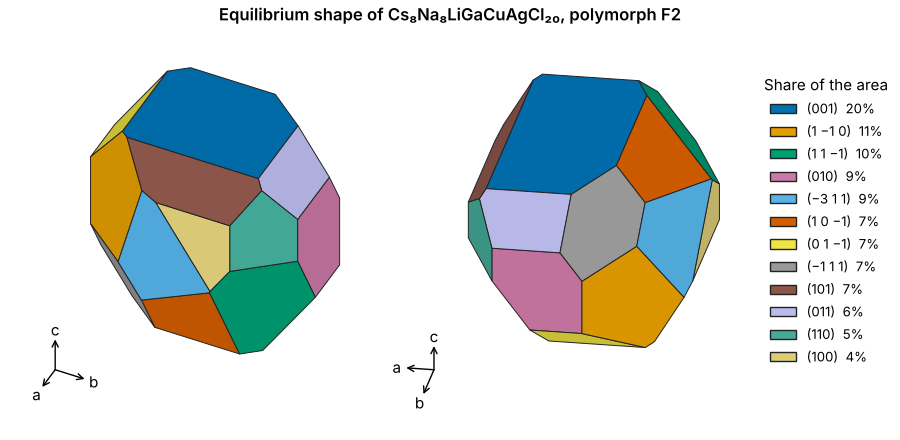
The equilibrium shape by Wulff's construction from PET-MAD's surface energies, seen from two directions. Faces that symmetry makes equal share a colour with their opposites, and the arrows are the cell's edges.

The mean over the area is Σ share × γ = 0.297 J/m², and the faces' spread about it is 7% of that. With the distances in units of γ, the shape has an area of 1.359 and a volume of 0.1344, so its shape factor A/V^(2/3) is 5.18, against (36π)^(1/3) = 4.84 for a sphere. The crystal has 28.98 Å³ an atom, so a particle whose volume is that of a cube of side L has a surface energy per atom of 18.51 meV/Å² × 5.18 × 28.98 Å³/L, which is 56 meV for 5 nm, 14 meV for 20 nm and 3 meV for 100 nm.

### Slabs in DFT

The faces (1 −1 0), (1 1 −1) and (010) are calculated in r²SCAN+rVV10, in VASP with a 600 eV cutoff. Each run starts from PET-MAD's slab. After each DFT point, the next geometry is the least of PET-MAD's energy with its slope corrected to DFT's forces, within 0.2 Å.

#### The (1 −1 0) face

The slab has 80 atoms in 2 repeats of the crystal, and as cut is 14.7 Å thick between its outermost atoms, with 16.4 Å of vacuum. Its surface cell is 13.170 by 13.555 Å at 70.0°, with an area of 167.74 Å², and its k-mesh is 2×2×1. The cut breaks 9 Na–Cl bonds and 16 Cs–Cl bonds in each surface cell. For speed the projectors are applied in real space, here and in the crystal's run. Its two sides differ, so a dipole correction is applied, and the energy is the mean of the two. The 32 atoms nearest the middle are held.

The crystal itself is calculated first, in a cell with the same surface vectors and a 2×2×3 mesh, so that errors of the mesh cancel. VASP printed:

```
  FREE ENERGIE OF THE ION-ELECTRON SYSTEM (eV)
  ---------------------------------------------------
  free  energy   TOTEN  =      -474.24409741 eV

  energy  without entropy=     -474.24409741  energy(sigma->0) =     -474.24409741

 POSITION                                       TOTAL-FORCE (eV/Angst)
 -----------------------------------------------------------------------------------
     13.45865      3.92657      4.47448        -0.001618      0.002207     -0.002369
      9.97031      1.98961      3.52826        -0.012804      0.000929     -0.001330
     14.99405      6.96805      3.42302        -0.003879     -0.008957      0.000298
      4.16673      6.24736      6.22515        -0.015979      0.012401     -0.003292
      6.79291      1.64069      5.84092         0.007648     -0.004189      0.006110
      7.90195      3.87025      0.60689         0.002539     -0.007576     -0.001895
      6.26034      0.45254      2.08398         0.012400      0.015852      0.020154
     12.97006      8.58832      0.55985        -0.005043      0.003205      0.002780
     11.38010      5.35307      1.90554         0.009646      0.002089      0.001516
     10.47696      2.88464      0.92768        -0.000242     -0.004512     -0.004220
     11.22619     -3.77610      5.16758         0.005793     -0.002541     -0.000082
      9.36835      1.00047      6.15186         0.001895     -0.005193     -0.002148
     10.94755     -0.50151      2.86939        -0.014330      0.023039      0.004159
      1.71381      5.34286      5.69070         0.000219      0.006323     -0.001519
     14.06562      4.59979      2.24617         0.002455     -0.004194     -0.000218
      5.03727      4.07635      0.39479        -0.003214     -0.009425     -0.000730
     15.51766      8.72375      1.35897        -0.009932     -0.019574     -0.006297
      1.05299      1.76744      4.67162         0.002891     -0.002110      0.000200
      3.84073      0.65040      0.89090         0.003698      0.008191      0.000010
      4.75357      6.48610      3.54329         0.007018      0.006536     -0.001568
      8.74784      6.28976      1.48592        -0.006151      0.005379      0.003549
      5.77242     10.72198      2.15898         0.015755     -0.014906      0.008713
      5.60864      3.98846      6.35498        -0.000932      0.002659      0.000589
      7.38621      2.60198      3.16533        -0.004567      0.005503     -0.003187
      4.40156     -3.96722      6.28026        -0.008868      0.003687     -0.002317
     12.19792      7.68954      3.12409        -0.003334      0.005206     -0.001356
      5.36872     -0.28822      4.64544         0.001966     -0.005500     -0.003818
     11.84930     10.93555      1.13043        -0.000727      0.002826     -0.000781
     11.10516      4.13449      4.66912         0.000923      0.004795      0.002957
      3.59178     10.34682      2.19904         0.003249     -0.000447     -0.000643
      2.10118     -3.30950      5.99439        -0.002675     -0.012482     -0.009672
      5.14398      8.99547      4.15946         0.018397     -0.007334      0.011370
     13.47999      1.28348      1.53369         0.001031      0.003921     -0.006487
      8.39763     -2.02482      4.44919        -0.003627      0.001076     -0.002440
      3.88935      3.17317      3.48661         0.004075      0.004636     -0.000115
     -0.74741     -0.61263      5.96723        -0.002159      0.000063      0.000189
      7.97717      5.70975      4.74710        -0.002230     -0.001519     -0.004254
      5.53983      7.60546      0.47658        -0.002274     -0.002154      0.000224
     11.97624      6.90845      6.51666         0.002053     -0.009137     -0.000352
      9.10300      9.60648      2.72573         0.000932      0.001227     -0.001727
 -----------------------------------------------------------------------------------
    total drift:                                0.014681     -0.029448      0.018842
```

Its 40 atoms have −474.2441 eV, or −11.85610 eV each, and its largest force is 0.028 eV/Å. Those leftover forces are taken off the slab's, and the work that they do is added back to its energy, so that only the face moves the atoms.

The slab's point 1:

```
       N       E                     dE             d eps       ncg     rms          rms(c)
DAV:   1    -0.942706257070E+03   -0.94271E+03   -0.79581E-05  3645   0.342E-02    0.382E-02
DAV:   2    -0.942706294783E+03   -0.37713E-04   -0.24666E-05  2595   0.204E-02    0.301E-02
DAV:   3    -0.942706402774E+03   -0.10799E-03   -0.40136E-05  2910   0.247E-02    0.139E-02
DAV:   4    -0.942706492737E+03   -0.89963E-04   -0.38969E-05  3060   0.162E-02    0.856E-03
DAV:   5    -0.942706515403E+03   -0.22666E-04   -0.75564E-06  2640   0.123E-02
   1 F= -.94270652E+03 E0= -.94270652E+03  d E =-.949614E-58

  FREE ENERGIE OF THE ION-ELECTRON SYSTEM (eV)
  ---------------------------------------------------
  free  energy   TOTEN  =      -942.70651540 eV

  energy  without entropy=     -942.70651540  energy(sigma->0) =     -942.70651540

 dipolmoment           0.000000      0.000000      0.872996 electrons x Angstroem

 POSITION                                       TOTAL-FORCE (eV/Angst)
 -----------------------------------------------------------------------------------
     13.64493      3.84935     12.04537        -0.006301     -0.018752      0.014198
     15.47117     11.13766     18.99824        -0.000596      0.005734      0.009077
     12.52835      9.10710      8.72800         0.019403     -0.021511     -0.016218
     11.50571      5.07617      9.85874         0.008407      0.010698     -0.031940
      8.53615      0.90242      9.01319        -0.014694     -0.007519     -0.035037
     15.35335      6.84754     10.99802        -0.028437     -0.021457     -0.025368
     10.07416      2.04144     11.38543         0.009007      0.000505      0.010174
      6.79291      1.64069     13.47107        -0.028697     -0.018499      0.102173
      4.16673      6.24736     13.85530         0.056658     -0.012941      0.028405
     10.34881      3.13352     15.10145        -0.016453     -0.012798      0.115399
      9.91832     11.15241     15.14849        -0.047703      0.060818      0.109783
     13.39647     12.63523     16.44714        -0.073527      0.006950      0.071626
      8.27671      7.73470     16.62558         0.047157      0.144838      0.002517
     12.37281      1.51325     17.96463         0.043094     -0.012251      0.112153
     11.98667      9.27176     18.06986        -0.065051      0.083639      0.183950
      8.77607      8.89537     20.68103         0.013981     -0.010812      0.031921
      1.50182      0.93043     20.75284         0.019948      0.049367     -0.015395
      6.67900      5.96801     21.42614        -0.056651     -0.064182     -0.018362
     10.42099      2.91056      8.73242         0.002368     -0.000650      0.043505
     11.59175     11.50270      8.79419        -0.031304      0.021870      0.016179
     15.05444      8.74397      9.10959        -0.007966     -0.012223     -0.004346
      5.41079     10.70127      9.67451         0.020283     -0.035901      0.029616
     14.12966      4.61874      9.81408         0.009898      0.000410      0.013944
     15.30974     12.32729     10.38324         0.004523      0.004032     -0.017613
     11.13619      7.68044     10.46905        -0.008852     -0.010109      0.016178
      7.48428      2.48350     10.91716        -0.034446     -0.005653      0.014432
      4.86783      6.47683     11.14501         0.017002      0.022593      0.006746
      9.77551     12.50985     12.60454         0.007218      0.007452      0.017835
     11.27212      4.12593     12.41046        -0.007307      0.000687      0.008087
      1.15832      1.65615     12.03539         0.023524     -0.008221     -0.013750
     15.77624      8.99792     12.73022         0.059029     -0.007860     -0.019376
     14.88338      5.34286     13.32086         0.071425      0.001943     -0.120495
      9.36835      1.00047     13.78201         0.086921     -0.048225      0.156265
      9.03917      8.76974     13.91042        -0.097782     -0.007790     -0.118619
      5.60864      3.98846     13.98513         0.010057      0.068161     -0.130952
      7.05364     11.35851     14.93639        -0.138655     -0.131542     -0.081979
      5.85709      7.93256     15.43250        -0.002023      0.054225     -0.177680
     12.49333     10.16680     15.46928         0.040548     -0.059347     -0.115853
      9.22806      5.48075     15.67203         0.046301     -0.024114     -0.145995
     12.89642      3.26895     15.90058        -0.019019     -0.032522     -0.009361
      6.12659      0.83496     16.02753         0.033149      0.049779      0.139221
      3.15117      5.26718     16.70058        -0.040270     -0.042216      0.002178
     16.08199     11.88195     16.78778         0.083775     -0.025643     -0.020697
     12.96392      6.78065     17.41100         0.103839     -0.091815     -0.124694
      9.57667      2.23474     17.66569         0.077841      0.059858     -0.050753
      9.40258      9.88414     17.70694        -0.072999      0.034570     -0.169203
      2.13232      1.03130     18.08489        -0.129624     -0.001956     -0.109927
      7.36183      7.04053     19.05781        -0.002366     -0.012216     -0.022466
     13.14993     11.54829     19.05993         0.025427     -0.032958     -0.020489
     16.22159      8.97518     19.35778        -0.012137      0.019760     -0.021191
     13.14013      3.37882     19.89656        -0.001654     -0.017158     -0.026551
     16.84191     12.50045     20.35221         0.033786      0.000713      0.009653
     11.31762      8.14886     20.47641         0.018064      0.006084     -0.031804
      6.52640      3.35901     20.65355         0.026358      0.041076     -0.012620
      7.36892     11.20762     20.93730         0.006927      0.058128     -0.008768
      4.11702      5.59847     22.12930         0.034550      0.024758      0.011091
      3.66414      2.01889     22.19717        -0.069277     -0.076578      0.020804
      7.61526      7.83838     22.85720         0.002452      0.007106     -0.029517
     16.43722     10.27701      9.87899        -0.015077      0.021649      0.018783
     14.14010      4.89203     16.74064         0.044828      0.039263      0.036957
      6.73879      9.42746     13.62454        -0.061160      0.021430      0.171664
      4.03618      3.71729     20.69737        -0.059389      0.047881     -0.100927
      5.15193      9.02124     11.76216        -0.005436      0.008867     -0.008472
      2.48696      3.55517     18.76281         0.015520      0.023550      0.052710
     13.31986      1.25290      8.87631        -0.031320     -0.008770      0.016559
      8.77403     10.27687     10.43593        -0.035758      0.004561      0.001582
      4.10906      3.09922     11.00817         0.018625     -0.018807      0.018135
     12.81793     10.82387     12.13685        -0.004494     -0.009046     -0.020337
      8.02005      5.69872     12.36834         0.008985     -0.002644     -0.014713
     17.05977     12.12432     13.59738         0.018057      0.039102     -0.102501
     11.97624      6.90845     14.14682         0.022378      0.102993      0.060004
      2.91858      2.15066     15.01818         0.017432     -0.082975     -0.050279
     15.49636      8.56564     16.07529         0.042732      0.014997      0.141752
      6.48175      4.15169     17.26734        -0.091787     -0.056566      0.014172
      5.90572     10.45533     18.02822        -0.004673     -0.072612      0.101428
     10.41711      5.28493     18.92201         0.000898      0.008406      0.062219
      5.23852      0.11067     19.35716         0.010113      0.032365      0.020461
     14.27165      6.57438     20.63202         0.020365     -0.027572      0.024078
      9.38463      1.44774     20.94399         0.026111     -0.004689      0.008326
      4.83123      9.53943     22.25765         0.013921     -0.041714     -0.001697
 -----------------------------------------------------------------------------------
    total drift:                               -0.071599      0.034896     -0.070596
```

The slab's point 2, which is its lowest:

```
       N       E                     dE             d eps       ncg     rms          rms(c)
DAV:   1    -0.940427209933E+03   -0.94043E+03   -0.23750E+02  3555   0.282E+01    0.575E+00
DAV:   2    -0.942625867181E+03   -0.21987E+01   -0.20535E+01  3945   0.999E+00    0.101E+00
DAV:   3    -0.942736914553E+03   -0.11105E+00   -0.10181E+00  4920   0.194E+00    0.119E+00
DAV:   4    -0.942737153017E+03   -0.23846E-03   -0.57728E-02  5070   0.545E-01    0.108E+00
DAV:   5    -0.942731349203E+03    0.58038E-02   -0.72290E-03  4545   0.183E-01    0.845E-01
DAV:   6    -0.942727810825E+03    0.35384E-02   -0.17410E-02  4185   0.287E-01    0.437E-01
DAV:   7    -0.942729683250E+03   -0.18724E-02   -0.11014E-02  4860   0.197E-01    0.177E-01
DAV:   8    -0.942730386162E+03   -0.70291E-03   -0.10602E-03  4335   0.726E-02    0.121E-01
DAV:   9    -0.942730642628E+03   -0.25647E-03   -0.19134E-04  4200   0.326E-02    0.113E-01
DAV:  10    -0.942730630380E+03    0.12248E-04   -0.60377E-04  4335   0.621E-02    0.512E-02
DAV:  11    -0.942730743437E+03   -0.11306E-03   -0.11943E-04  3750   0.229E-02    0.246E-02
DAV:  12    -0.942730827233E+03   -0.83796E-04   -0.19023E-05  2505   0.139E-02    0.145E-02
DAV:  13    -0.942730916449E+03   -0.89215E-04   -0.20074E-05  2595   0.138E-02    0.828E-03
DAV:  14    -0.942730986909E+03   -0.70461E-04   -0.17247E-05  2550   0.126E-02    0.552E-03
DAV:  15    -0.942731026629E+03   -0.39719E-04   -0.12195E-05  2610   0.116E-02    0.377E-03
DAV:  16    -0.942731076255E+03   -0.49626E-04   -0.12631E-05  2445   0.130E-02    0.308E-03
DAV:  17    -0.942731102801E+03   -0.26546E-04   -0.10113E-05  2700   0.911E-03    0.295E-03
DAV:  18    -0.942731115988E+03   -0.13187E-04   -0.63996E-06  2475   0.853E-03
   1 F= -.94273112E+03 E0= -.94273112E+03  d E =-.143248E-56

  FREE ENERGIE OF THE ION-ELECTRON SYSTEM (eV)
  ---------------------------------------------------
  free  energy   TOTEN  =      -942.73111599 eV

  energy  without entropy=     -942.73111599  energy(sigma->0) =     -942.73111599

 dipolmoment           0.000000      0.000000      0.851761 electrons x Angstroem

 POSITION                                       TOTAL-FORCE (eV/Angst)
 -----------------------------------------------------------------------------------
     13.64865      3.82294     12.06472        -0.013124      0.001268      0.017756
     15.48533     11.13564     19.00466         0.006695     -0.005220     -0.002976
     12.50089      9.10716      8.72501        -0.005782     -0.005885     -0.017015
     11.51521      5.08103      9.85680         0.013110     -0.003892     -0.000292
      8.50243      0.90039      8.99798         0.009861     -0.010872     -0.034580
     15.35096      6.82748     10.97933         0.001988     -0.000480      0.000384
     10.06242      2.03521     11.39277         0.001920      0.013920     -0.005422
      6.79291      1.64069     13.47107        -0.028412     -0.026141      0.119981
      4.16673      6.24736     13.85530         0.062119     -0.010879      0.018308
     10.34881      3.13352     15.10145        -0.019378     -0.007109      0.120598
      9.91832     11.15241     15.14849        -0.048765      0.059893      0.113437
     13.39647     12.63523     16.44714        -0.071551      0.003217      0.069815
      8.27671      7.73470     16.62558         0.049740      0.145756     -0.019118
     12.37281      1.51325     17.96463         0.037321     -0.028320      0.089743
     11.98667      9.27176     18.06986        -0.048957      0.094708      0.159886
      8.79781      8.89930     20.67344        -0.004016      0.003675     -0.014685
      1.51398      0.94070     20.73973        -0.021727      0.009094      0.025699
      6.65923      5.92443     21.38851         0.002748      0.009385     -0.004737
     10.39913      2.91893      8.76706        -0.004210     -0.004335      0.006457
     11.54377     11.50583      8.80584        -0.010754     -0.002879      0.009520
     15.02379      8.74001      9.11299        -0.001007     -0.008423      0.001877
      5.38481     10.67901      9.67747         0.001516     -0.024265      0.007643
     14.13159      4.59788      9.82600         0.007206     -0.006684      0.011279
     15.28021     12.32046     10.36771        -0.004864      0.014245      0.008503
     11.11212      7.67544     10.47455        -0.006871      0.001681      0.008005
      7.46509      2.46238     10.92284        -0.008823      0.004315      0.006679
      4.87456      6.47452     11.14763         0.010494      0.010979      0.001603
      9.77263     12.50980     12.61701         0.002361     -0.000788      0.009676
     11.27701      4.11355     12.41604        -0.003985      0.002123      0.008372
      1.18010      1.63123     12.02945         0.003228     -0.001397      0.005809
     15.79421      8.99533     12.71486         0.011244     -0.004398      0.001480
     14.88338      5.34286     13.32086         0.064890     -0.009105     -0.119512
      9.36835      1.00047     13.78201         0.082533     -0.063276      0.166533
      9.03917      8.76974     13.91042        -0.096632     -0.010298     -0.116924
      5.60864      3.98846     13.98513         0.017918      0.070788     -0.122656
      7.05364     11.35851     14.93639        -0.142444     -0.126909     -0.075199
      5.85709      7.93256     15.43250        -0.005561      0.058091     -0.179456
     12.49333     10.16680     15.46928         0.040307     -0.060550     -0.122062
      9.22806      5.48075     15.67203         0.052123     -0.025101     -0.126195
     12.89642      3.26895     15.90058        -0.011601     -0.037473     -0.014015
      6.12659      0.83496     16.02753         0.034701      0.052299      0.149319
      3.15117      5.26718     16.70058        -0.041135     -0.041738      0.002498
     16.08199     11.88195     16.78778         0.096493     -0.020724     -0.019985
     12.96392      6.78065     17.41100         0.089867     -0.113899     -0.105885
      9.57667      2.23474     17.66569         0.083260      0.082862     -0.041057
      9.40258      9.88414     17.70694        -0.068104      0.042160     -0.154928
      2.13232      1.03130     18.08489        -0.108452      0.036053     -0.109067
      7.34338      7.04270     19.04118         0.000454     -0.004936     -0.000333
     13.17062     11.53879     19.05443         0.002293     -0.000855      0.002093
     16.21756      8.96826     19.34659        -0.001134      0.000051     -0.004285
     13.11209      3.37264     19.88676         0.004857     -0.001043      0.000155
     16.87349     12.48162     20.35808         0.004354      0.004822     -0.003164
     11.34417      8.16677     20.46895         0.003650      0.000656     -0.002287
      6.50472      3.34576     20.63701        -0.005349      0.003184     -0.007510
      7.39575     11.22547     20.93240         0.002074      0.002238      0.000664
      4.12248      5.61376     22.14046        -0.000439      0.004007     -0.003411
      3.60223      2.03708     22.18873        -0.011448     -0.003923      0.001857
      7.65958      7.77544     22.80784         0.008980     -0.001664     -0.003665
     16.40188     10.27936      9.89949        -0.013441      0.001849      0.004309
     14.14010      4.89203     16.74064         0.035323      0.052034      0.024837
      6.73879      9.42746     13.62454        -0.066199      0.007319      0.179731
      3.99441      3.74391     20.68859        -0.000794     -0.015913     -0.034426
      5.15339      9.02262     11.76156         0.016292     -0.011733      0.014593
      2.44151      3.57245     18.76274         0.014677     -0.004162      0.014523
     13.28059      1.23258      8.89486        -0.002438     -0.000370     -0.000741
      8.72999     10.28739     10.45225        -0.003182     -0.000477     -0.001779
      4.11778      3.07843     11.02281         0.004134      0.000312     -0.000677
     12.80440     10.80668     12.12885        -0.006813     -0.000639     -0.006055
      8.03082      5.69200     12.35761        -0.001915     -0.000754     -0.008358
     17.05977     12.12432     13.59738         0.011755      0.032900     -0.098689
     11.97624      6.90845     14.14682         0.013821      0.094710      0.059279
      2.91858      2.15066     15.01818         0.026318     -0.088216     -0.045287
     15.49636      8.56564     16.07529         0.039377      0.019038      0.118963
      6.48175      4.15169     17.26734        -0.086746     -0.058857     -0.017075
      5.90572     10.45533     18.02822         0.007832     -0.067189      0.102496
     10.40469      5.30333     18.96571        -0.004770     -0.002479     -0.004385
      5.26095      0.13047     19.37003        -0.001096      0.002822     -0.008813
     14.27958      6.56598     20.64758        -0.002078     -0.002001     -0.000997
      9.42576      1.45237     20.93807         0.006444     -0.008955      0.000531
      4.88252      9.47517     22.22470        -0.002280     -0.007247     -0.007193
 -----------------------------------------------------------------------------------
    total drift:                               -0.036711      0.037284     -0.074955
```

The whole job in r²SCAN+rVV10, with the crystal's run, took 137 minutes on a machine with 60 CPU cores. For each point the relaxation's driver returned the following. Its force is the largest on a free atom, after the crystal's are taken off.

| Point | Energy (eV) | Work added back (eV) | Largest force (eV/Å) | Surface energy (J/m²) | Expected further fall (J/m²) | Electronic cycles |
| --- | --- | --- | --- | --- | --- | --- |
| 1 | −942.7065 | 0.0093 | 0.122 | 0.2766 | 0.0011 | 5 |
| 2 | −942.7311 | 0.0078 | 0.038 | 0.2753 | 0.0002 | 18 |

At the lowest point, γ = (E_slab + W − N e_crystal)/2A = (−942.7311 + (0.0078) − 80 × (−11.85610))/(2 × 167.74) = 0.01718 eV/Å², or 0.275 J/m². PET-MAD gave 0.279. The largest force on a held atom is 0.21 eV/Å. The relaxation ends here, since the forces on free atoms are under 0.04 eV/Å.

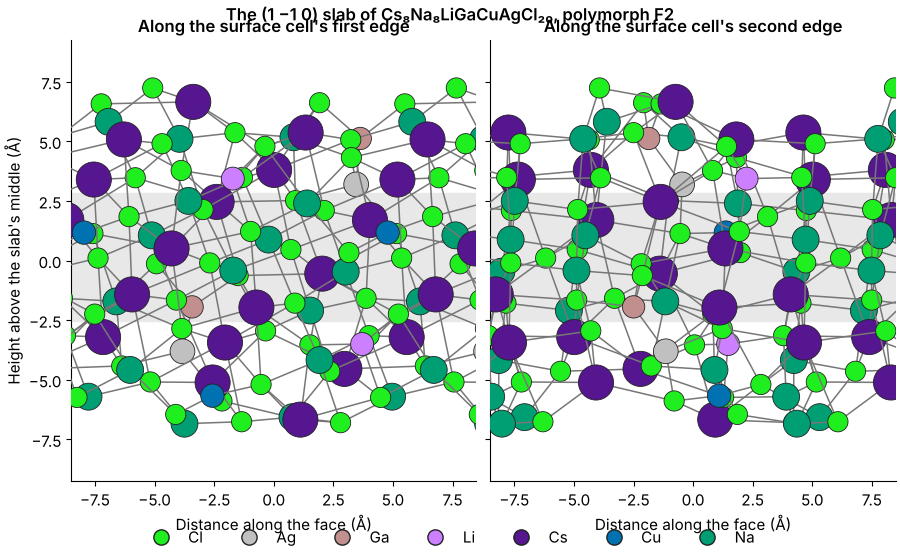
The (1 −1 0) slab at its lowest point in DFT, seen edge on from two directions, with vacuum above and below. The grey band spans the atoms that were held where the crystal has them.

To test the thickness, the same cut is relaxed in PET-MAD with more repeats and a deeper skin of free atoms, in the cut's own symmetry. It returned:

| Atoms | Thickness (Å) | Energy (eV) | Crystal's energy per atom (eV) | γ (J/m²) |
| --- | --- | --- | --- | --- |
| 80 | 14.75 | −296.3880 | −3.777926 | 0.2792 |
| 120 | 21.66 | −447.6298 | −3.777926 | 0.2732 |

To test the mesh, the first point is run again on 3×3×1, with the crystal on 3×3×4. The crystal's energy and then the slab's:

```
  FREE ENERGIE OF THE ION-ELECTRON SYSTEM (eV)
  ---------------------------------------------------
  free  energy   TOTEN  =      -474.24411237 eV

  energy  without entropy=     -474.24411237  energy(sigma->0) =     -474.24411237

  FREE ENERGIE OF THE ION-ELECTRON SYSTEM (eV)
  ---------------------------------------------------
  free  energy   TOTEN  =      -942.70693857 eV

  energy  without entropy=     -942.70693857  energy(sigma->0) =     -942.70693857
```

With 0.0099 eV of work added back, they give 0.2766 J/m² against 0.2766, a change of 0.0000.

Once relaxed it has Cl and Cs outermost on top and Na, Cl and Cs below. The atom that moved most is Na 5, by 2.40 Å. The atoms are numbered in the order of VASP's output. In the table x and y lie in the face and z is the height above the slab's middle, all in Å. The move is from the atom's place in the crystal, and a positive outward move is away from the middle. Neighbours are counted out to the bonds' cutoffs.

| Atom | x | y | z | Move | Outward | Neighbours in the crystal, as cut and relaxed |
| --- | --- | --- | --- | --- | --- | --- |
| Li 1 | 13.649 | 3.823 | −3.500 | 0.220 | +0.040 | 4, 4, 4 |
| Li 2 | 15.485 | 11.136 | 3.440 | 0.075 | −0.011 | 4, 4, 4 |
| Na 3 | 12.501 | 9.107 | −6.839 | 0.881 | −0.535 | 5, 3, 3 |
| Na 4 | 11.515 | 5.081 | −5.708 | 0.442 | −0.321 | 6, 4, 4 |
| Na 5 | 8.502 | 0.900 | −6.567 | 2.396 | +0.716 | 5, 3, 4 |
| Na 6 | 15.351 | 6.827 | −4.585 | 0.391 | +0.074 | 6, 6, 5 |
| Na 7 | 10.062 | 2.035 | −4.172 | 0.256 | −0.234 | 5, 5, 5 |
| Na 8 | 6.793 | 1.641 | −2.093 | held |  | 5, 5, 5 |
| Na 9 | 4.167 | 6.247 | −1.709 | held |  | 6, 6, 6 |
| Na 10 | 10.349 | 3.134 | −0.463 | held |  | 5, 5, 5 |
| Na 11 | 9.918 | 11.152 | −0.416 | held |  | 6, 6, 6 |
| Na 12 | 13.396 | 12.635 | 0.883 | held |  | 6, 6, 6 |
| Na 13 | 8.277 | 7.735 | 1.061 | held |  | 5, 5, 5 |
| Na 14 | 12.373 | 1.513 | 2.400 | held |  | 6, 6, 6 |
| Na 15 | 11.987 | 9.272 | 2.505 | held |  | 5, 5, 5 |
| Na 16 | 8.798 | 8.899 | 5.109 | 0.292 | +0.291 | 5, 5, 5 |
| Na 17 | 1.514 | 0.941 | 5.175 | 0.154 | −0.027 | 6, 5, 5 |
| Na 18 | 6.659 | 5.924 | 5.824 | 0.953 | −0.671 | 6, 4, 4 |
| Cl 19 | 10.399 | 2.919 | −6.797 | 0.226 | −0.209 | 6, 3, 4 |
| Cl 20 | 11.544 | 11.506 | −6.759 | 0.649 | −0.045 | 6, 4, 4 |
| Cl 21 | 15.024 | 8.740 | −6.451 | 0.509 | −0.124 | 4, 3, 3 |
| Cl 22 | 5.385 | 10.679 | −5.887 | 0.406 | +0.112 | 6, 4, 4 |
| Cl 23 | 14.132 | 4.598 | −5.738 | 0.083 | +0.050 | 6, 5, 5 |
| Cl 24 | 15.280 | 12.320 | −5.197 | 0.343 | +0.132 | 6, 5, 6 |
| Cl 25 | 11.112 | 7.675 | −5.090 | 1.121 | +0.280 | 6, 6, 5 |
| Cl 26 | 7.465 | 2.462 | −4.642 | 0.205 | −0.127 | 6, 5, 5 |
| Cl 27 | 4.875 | 6.475 | −4.417 | 0.124 | +0.026 | 6, 5, 5 |
| Cl 28 | 9.773 | 12.510 | −2.947 | 0.418 | −0.341 | 6, 6, 5 |
| Cl 29 | 11.277 | 4.114 | −3.148 | 0.209 | −0.117 | 6, 6, 6 |
| Cl 30 | 1.180 | 1.631 | −3.535 | 0.330 | +0.272 | 5, 5, 5 |
| Cl 31 | 15.794 | 8.995 | −2.850 | 0.114 | +0.083 | 6, 6, 6 |
| Cl 32 | 14.883 | 5.343 | −2.244 | held |  | 6, 6, 6 |
| Cl 33 | 9.368 | 1.000 | −1.782 | held |  | 6, 6, 6 |
| Cl 34 | 9.039 | 8.770 | −1.654 | held |  | 6, 6, 6 |
| Cl 35 | 5.609 | 3.988 | −1.579 | held |  | 6, 6, 6 |
| Cl 36 | 7.054 | 11.359 | −0.628 | held |  | 5, 5, 5 |
| Cl 37 | 5.857 | 7.933 | −0.132 | held |  | 5, 5, 5 |
| Cl 38 | 12.493 | 10.167 | −0.095 | held |  | 6, 6, 6 |
| Cl 39 | 9.228 | 5.481 | 0.108 | held |  | 6, 6, 6 |
| Cl 40 | 12.896 | 3.269 | 0.336 | held |  | 4, 4, 4 |
| Cl 41 | 6.127 | 0.835 | 0.463 | held |  | 6, 6, 6 |
| Cl 42 | 3.151 | 5.267 | 1.136 | held |  | 6, 6, 6 |
| Cl 43 | 16.082 | 11.882 | 1.223 | held |  | 6, 6, 6 |
| Cl 44 | 12.964 | 6.781 | 1.847 | held |  | 6, 6, 6 |
| Cl 45 | 9.577 | 2.235 | 2.101 | held |  | 6, 6, 6 |
| Cl 46 | 9.403 | 9.884 | 2.142 | held |  | 6, 6, 6 |
| Cl 47 | 2.132 | 1.031 | 2.520 | held |  | 6, 6, 6 |
| Cl 48 | 7.343 | 7.043 | 3.477 | 0.159 | −0.146 | 6, 6, 6 |
| Cl 49 | 13.171 | 11.539 | 3.490 | 0.204 | −0.156 | 6, 5, 5 |
| Cl 50 | 16.218 | 8.968 | 3.782 | 0.158 | +0.133 | 5, 5, 5 |
| Cl 51 | 13.112 | 3.373 | 4.322 | 0.258 | +0.178 | 6, 5, 5 |
| Cl 52 | 16.873 | 12.482 | 4.794 | 0.193 | +0.126 | 6, 6, 6 |
| Cl 53 | 11.344 | 8.167 | 4.904 | 0.256 | −0.225 | 6, 4, 4 |
| Cl 54 | 6.505 | 3.346 | 5.073 | 0.207 | −0.185 | 6, 5, 5 |
| Cl 55 | 7.396 | 11.225 | 5.368 | 0.236 | +0.036 | 6, 5, 5 |
| Cl 56 | 4.122 | 5.614 | 6.576 | 0.516 | +0.293 | 5, 4, 4 |
| Cl 57 | 3.602 | 2.037 | 6.624 | 0.594 | −0.155 | 5, 2, 3 |
| Cl 58 | 7.660 | 7.775 | 7.243 | 0.606 | −0.131 | 6, 3, 3 |
| Cu 59 | 16.402 | 10.279 | −5.665 | 0.372 | −0.070 | 3, 3, 3 |
| Cu 60 | 14.140 | 4.892 | 1.176 | held |  | 3, 3, 3 |
| Ga 61 | 6.739 | 9.427 | −1.940 | held |  | 4, 4, 4 |
| Ga 62 | 3.994 | 3.744 | 5.124 | 0.301 | +0.153 | 4, 4, 4 |
| Ag 63 | 5.153 | 9.023 | −3.803 | 0.040 | +0.028 | 4, 4, 4 |
| Ag 64 | 2.442 | 3.572 | 3.198 | 0.107 | +0.062 | 4, 4, 4 |
| Cs 65 | 13.281 | 1.233 | −6.670 | 0.339 | +0.269 | 7, 5, 5 |
| Cs 66 | 8.730 | 10.287 | −5.112 | 0.782 | −0.096 | 7, 5, 5 |
| Cs 67 | 4.118 | 3.078 | −4.542 | 0.265 | +0.094 | 9, 7, 7 |
| Cs 68 | 12.804 | 10.807 | −3.436 | 0.254 | −0.050 | 7, 7, 7 |
| Cs 69 | 8.031 | 5.692 | −3.207 | 0.060 | +0.020 | 7, 6, 6 |
| Cs 70 | 17.060 | 12.124 | −1.967 | held |  | 6, 6, 6 |
| Cs 71 | 11.976 | 6.908 | −1.418 | held |  | 7, 7, 7 |
| Cs 72 | 2.919 | 2.151 | −0.546 | held |  | 8, 8, 8 |
| Cs 73 | 15.496 | 8.566 | 0.511 | held |  | 7, 7, 7 |
| Cs 74 | 6.482 | 4.152 | 1.703 | held |  | 7, 7, 7 |
| Cs 75 | 5.906 | 10.455 | 2.464 | held |  | 9, 9, 9 |
| Cs 76 | 10.405 | 5.303 | 3.401 | 0.053 | −0.025 | 7, 6, 6 |
| Cs 77 | 5.261 | 0.130 | 3.806 | 0.176 | +0.081 | 7, 6, 7 |
| Cs 78 | 14.280 | 6.566 | 5.083 | 0.235 | +0.139 | 6, 5, 5 |
| Cs 79 | 9.426 | 1.452 | 5.374 | 0.139 | −0.120 | 7, 4, 4 |
| Cs 80 | 4.883 | 9.475 | 6.660 | 0.303 | +0.295 | 8, 5, 5 |

These are the cut slab's bonds that have an atom within 2 Å of the outermost ones, with the same pairs of atoms after relaxing.

| Bond | Count | Mean and range as cut (Å) | Relaxed (Å) |
| --- | --- | --- | --- |
| Ag–Cl | 1 | 2.716 (2.72) | 2.672 (2.67) |
| Li–Cl | 1 | 2.406 (2.41) | 2.418 (2.42) |
| Cs–Cl | 28 | 3.481 (3.26 to 3.81) | 3.515 (3.27 to 3.94) |
| Cu–Cl | 3 | 2.249 (2.21 to 2.32) | 2.262 (2.20 to 2.38) |
| Ga–Cl | 2 | 2.431 (2.36 to 2.51) | 2.338 (2.31 to 2.37) |
| Na–Cl | 23 | 2.793 (2.63 to 3.15) | 2.864 (2.54 to 5.07) |

The surface stress f is the face's pull on the crystal along it. VASP printed these stresses for the slab's lowest point and then for the crystal, where a negative one is tension. x and y are those of the coordinates above, in which the surface cell's edges are (13.170, 0.000) and (4.638, 12.737) Å.

```
  Direction    XX          YY          ZZ          XY          YZ          ZX
  in kB      -1.71169    -1.71536    -0.48805     0.18311     0.08231    -0.03322

  Direction    XX          YY          ZZ          XY          YZ          ZX
  in kB      -0.82078    -0.59350    -0.67020    -0.05522     0.02110    -0.00107
```

With the slab's cell of 5221.6 Å³, and the 2318.7 Å³ that its atoms fill in the crystal, f = −0.01 (σ_slab V_slab − σ_crystal V_crystal)/2A in N/m. So f_xx = −0.01 × (−1.712 × 5221.6 − (−0.821) × 2318.7)/(2 × 167.74) = 0.21 N/m, and likewise f_yy = 0.23 and f_xy = −0.03. Its principal values are 0.18 and 0.25 N/m. A positive value means that the face would shrink, and each is the mean of the slab's two sides.

At point 1, one step from the lowest, the slab's stress was:

```
  Direction    XX          YY          ZZ          XY          YZ          ZX
  in kB      -1.81363    -1.62590    -0.65376     0.20024     0.12191     0.02345
```

That step changes a principal value by at most 0.00 N/m.

At the starting geometry the slab's stress and the crystal's on the finer mesh were:

```
  Direction    XX          YY          ZZ          XY          YZ          ZX
  in kB      -1.81128    -1.62375    -0.61150     0.20084     0.12307     0.02524

  Direction    XX          YY          ZZ          XY          YZ          ZX
  in kB      -0.71589    -0.48414    -0.56512    -0.05474     0.02211    -0.00427
```

There f_xx, f_yy and f_xy are 0.23, 0.21 and −0.03 N/m on the usual mesh, and 0.23, 0.22 and −0.04 on the finer. The largest change of a principal value is 0.01 N/m.

The error bar of this face's principal stresses, in N/m, is 0.003 for the last step and 0.007 for the mesh, which combine as √(0.003² + 0.007²) = 0.008. It leaves out the thickness and the held atoms.

By Tersoff and Hamann's rule, an STM's current follows the density of the states between the Fermi level and the bias, at the tip. The tip is set to follow the density that those states have on average 2.5 Å above the outermost atom, or 8 times their largest near 5 Å if that is more. From VASP's partial densities the program returned:

| States | Window on the slab's zero (eV) | Levels in it | Density followed (e/Å³) | Lowest and highest tip (Å) | Corrugation (Å) |
| --- | --- | --- | --- | --- | --- |
| filled | −2.31 to −1.80 | 24 | 3.72e−06 | −1.83 and 3.27 | at least 5.10 |
| empty | 1.13 to 1.64 | 12 | 4.01e−06 | −1.41 and 3.45 | at least 4.86 |

The tip is kept between −2.0 and 5 Å. An image that rests on few levels depends on the k-mesh. A crystal with a gap would have to be doped, or be a thin film on a conductor, to be imaged.

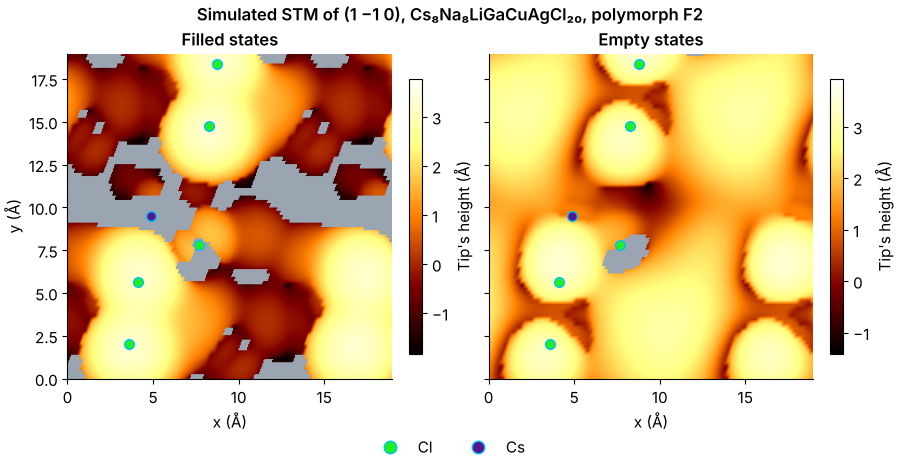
The (1 −1 0) slab's upper side in a simulated constant-current STM, from its filled and empty states within 0.5 eV of the gap. Heights are from the outermost atom, and the atoms within 1.2 Å of that are marked in the left half. In the grey areas the tip came within 1.5 Å of an atom, or within 0.15 Å of its lowest allowed height, before it reached that current, and gaps of under about 1 Å between such areas are grey too.

#### The (1 1 −1) face

The slab has 80 atoms in 2 repeats of the crystal, and as cut is 15.1 Å thick between its outermost atoms, with 16.4 Å of vacuum. Its surface cell is 13.740 by 13.956 Å at 65.6°, with an area of 174.65 Å², and its k-mesh is 2×2×1. The cut breaks 13 Cs–Cl bonds and 11 Na–Cl bonds in each surface cell. For speed the projectors are applied in real space, here and in the crystal's run. Its two sides differ, so a dipole correction is applied, and the energy is the mean of the two. The 35 atoms nearest the middle are held.

The crystal itself is calculated first, in a cell with the same surface vectors and a 2×2×3 mesh, so that errors of the mesh cancel. VASP printed:

```
  FREE ENERGIE OF THE ION-ELECTRON SYSTEM (eV)
  ---------------------------------------------------
  free  energy   TOTEN  =      -474.24393533 eV

  energy  without entropy=     -474.24393533  energy(sigma->0) =     -474.24393533

 POSITION                                       TOTAL-FORCE (eV/Angst)
 -----------------------------------------------------------------------------------
      4.00913      5.44566      4.89943        -0.003314      0.016626     -0.023170
     17.49774     12.88537      1.59653        -0.022008      0.011484      0.010048
      3.45151      4.91923      1.41726         0.011547     -0.001471      0.002312
      6.94528      6.16732      1.11191        -0.021993      0.002195      0.008179
     10.59698      3.30647      3.70931         0.004370     -0.008350     -0.004112
     13.69376     11.80198      0.75672        -0.002715     -0.012091     -0.006556
     14.53330     12.61442      4.65448         0.012571      0.011531     -0.006580
     13.55431      3.78400      0.78402         0.005082      0.010902      0.001457
     14.29498      4.52214      4.48703         0.000459      0.003564     -0.002124
     16.22324     10.73969      0.33458        -0.002045     -0.005351      0.003437
      7.83537     11.93055      6.06513         0.010572     -0.004677     -0.000848
     12.98473      2.34737      2.98943         0.002260     -0.003621      0.003026
     18.90553     11.12590      3.18308        -0.017349      0.016503     -0.011387
      5.15241      6.38573      3.07622        -0.000758      0.000501     -0.005636
      3.08697      3.50840      3.81148         0.003709     -0.003958      0.002710
     11.30602     12.81993      2.00426         0.001843     -0.002750      0.011296
      5.74799      8.71753      6.09484        -0.003604     -0.007414      0.020831
     11.31520     17.32448      6.38670         0.005466     -0.003083      0.003541
     11.99707     12.61052      5.59503        -0.001162      0.000862     -0.008795
      5.95200      3.70757      0.36575         0.003680     -0.001076     -0.010592
     11.69125      5.50633      4.97099        -0.003493      0.006168     -0.000530
      7.98598      8.69711      2.72587         0.022026     -0.002176      0.007479
      9.01433      4.97700      2.33697         0.000309      0.000989     -0.000388
     15.08825     13.79421      2.33993        -0.008136      0.001590     -0.001007
     13.34198     10.31437      3.13287        -0.009402      0.001890      0.003090
     14.60820      6.00229      2.17968        -0.002870      0.002890     -0.002353
     15.43133     14.92876      5.97439         0.003289     -0.007691      0.003955
     15.67882     10.68873      6.02345        -0.001024      0.002350     -0.000686
     15.95780      6.61148      5.92495        -0.001720      0.004570     -0.002957
      6.48098      9.47291      4.15088         0.004253     -0.001381     -0.000010
     11.17105     11.19184      3.70138         0.003397     -0.017159     -0.006445
      9.19522     10.10604      4.70838         0.009084     -0.001693      0.002977
      5.72908      9.55386      0.25144        -0.003259     -0.005691     -0.003445
     18.34736     12.99936      5.92113        -0.004340      0.000470      0.001470
      6.57527      2.92818      3.64137         0.002547     -0.001229     -0.004711
      7.89987     13.16880      2.81862        -0.000505      0.001087      0.002695
     12.97029      8.42621      6.15590        -0.002664     -0.002576      0.002807
      8.19840      6.33420      5.36573         0.000782      0.000629      0.004229
     16.45462      8.75277      3.27257         0.005231     -0.002541      0.007729
     11.27081      7.50518      2.05694        -0.000117     -0.000823     -0.000937
 -----------------------------------------------------------------------------------
    total drift:                                0.000767     -0.007351     -0.021672
```

Its 40 atoms have −474.2439 eV, or −11.85610 eV each, and its largest force is 0.029 eV/Å. Those leftover forces are taken off the slab's, and the work that they do is added back to its energy, so that only the face moves the atoms.

The slab's point 1:

```
       N       E                     dE             d eps       ncg     rms          rms(c)
DAV:   1    -0.941829807179E+03   -0.94183E+03   -0.15990E-05  2775   0.122E-02    0.113E-01
DAV:   2    -0.941829884248E+03   -0.77069E-04   -0.71729E-06  2475   0.122E-02    0.901E-02
DAV:   3    -0.941830237706E+03   -0.35346E-03   -0.97381E-05  3315   0.244E-02    0.114E-02
DAV:   4    -0.941830281123E+03   -0.43417E-04   -0.27158E-05  2925   0.135E-02    0.935E-03
DAV:   5    -0.941830310655E+03   -0.29533E-04   -0.49167E-06  2430   0.841E-03    0.760E-03
DAV:   6    -0.941830410347E+03   -0.99691E-04   -0.44421E-06  2475   0.882E-03    0.457E-03
DAV:   7    -0.941830540216E+03   -0.12987E-03   -0.78739E-06  2460   0.720E-03    0.306E-03
DAV:   8    -0.941830570431E+03   -0.30215E-04   -0.34541E-06  2745   0.795E-03    0.286E-03
DAV:   9    -0.941830589792E+03   -0.19362E-04   -0.14144E-06  2445   0.445E-03
   1 F= -.94183059E+03 E0= -.94183059E+03  d E =-.104299E-57

  FREE ENERGIE OF THE ION-ELECTRON SYSTEM (eV)
  ---------------------------------------------------
  free  energy   TOTEN  =      -941.83058979 eV

  energy  without entropy=     -941.83058979  energy(sigma->0) =     -941.83058979

 dipolmoment           0.000000      0.000000      1.757187 electrons x Angstroem

 POSITION                                       TOTAL-FORCE (eV/Angst)
 -----------------------------------------------------------------------------------
      3.93445      5.35841     12.76877         0.007045      0.002796      0.002361
      7.70153     10.69954     19.51829        -0.018759      0.017718      0.027363
     13.89851     11.93011      8.94211        -0.031273      0.019127      0.054794
      7.04540      6.72043      9.46914        -0.013420      0.002887     -0.064156
     11.60663      0.07897      9.60781         0.004454      0.019336      0.018726
     10.55500      3.27512     11.46702         0.006082      0.014288     -0.008049
     14.21701      4.15409     12.36920        -0.025064      0.007217      0.027689
     14.54637     12.67418     12.64414         0.022109      0.027767      0.028346
     11.56024      4.30219     15.25028        -0.010424      0.006656      0.191784
     17.18407      8.99493     15.27759        -0.029718     -0.016692      0.208895
     10.57504     11.37825     15.60547         0.028592      0.084357      0.320267
      7.08127     10.13016     15.91082         0.003592      0.034966      0.266697
     15.36422      5.38558     16.09009         0.014047      0.044777      0.213852
     14.22674      8.51740     18.20287         0.110924      0.076437      0.126505
     17.99929      9.96455     18.95461        -0.040192     -0.001925      0.036445
     12.41570      5.14432     19.25545        -0.007470     -0.032806      0.021901
      1.39011      1.35556     21.77114         0.014636      0.034298      0.055145
      5.00076      2.47604     22.17436         0.013702     -0.000379      0.009113
     16.14703     10.82708      8.29484        -0.039874      0.037780     -0.032297
      5.54888      0.00897      9.75388         0.013492     -0.066001      0.046059
      8.93454      5.04332     10.00803         0.024763     -0.032130     -0.012830
      9.23951      1.15959     10.31625        -0.001532     -0.022017     -0.027693
      8.00237      8.92463     10.46249         0.028524      0.085830      0.074843
     12.93392      2.25823     10.71903         0.013985     -0.041274     -0.018579
      5.04144      6.25686     10.88566        -0.020127     -0.037467      0.015960
     13.31997     10.20562     10.98628        -0.087644      0.024475     -0.006079
      5.23336     11.14806     11.00018         0.028874     -0.018907     -0.032485
      2.96859      3.41386     11.69743        -0.017414      0.009120     -0.027097
     11.76070      5.47106     12.65848         0.010812      0.008622     -0.027283
     11.99707     12.61052     13.45044        -0.038063     -0.043630     -0.271141
     15.95780      6.61148     13.78037        -0.053979      0.035744     -0.268319
      9.66805      2.21804     13.82981         0.079665      0.183604     -0.121790
     15.67882     10.68873     13.87886         0.007698     -0.055599     -0.179048
      7.83537     11.93055     13.92055        -0.026721      0.040551     -0.217610
      5.74799      8.71753     13.95026         0.153186      0.003970     -0.246209
      5.55192      4.61376     14.24212         0.022383     -0.016750     -0.269913
     14.08973      3.23989     14.82814        -0.082251     -0.091770     -0.004863
      9.58176      8.91850     14.85931         0.005595     -0.087519     -0.176492
      9.17250      5.32014     16.49782         0.008595      0.148959     -0.403048
     18.23796     11.21322     16.67324         0.083103      0.093169     -0.412820
     12.64409     10.18793     16.83053        -0.017075      0.017730     -0.175177
     12.95473      6.29442     16.83349        -0.037333     -0.084997     -0.255414
      5.85246      1.19732     17.21943         0.126539     -0.080131     -0.187008
     16.61449      7.55830     17.48299         0.049612      0.005875     -0.039419
      8.78217     11.59666     17.56978        -0.061809     -0.140892     -0.190231
     11.20846      2.81458     17.62643         0.055107     -0.087400     -0.110525
      3.03192      3.62611     17.67665        -0.068519      0.083730      0.021723
      6.71673      8.71933     18.30504        -0.044405     -0.013666      0.146814
     15.46549     10.80727     19.40859         0.017621     -0.008800     -0.068346
      9.84426      5.11744     19.96512         0.020268      0.039189     -0.035271
      5.79430     11.81426     20.47008         0.005015      0.020432     -0.038652
     13.10675      7.49103     20.31957        -0.040145     -0.001554     -0.037264
     13.53411      3.08534     20.50168        -0.014725     -0.010354     -0.011568
      5.52637      4.51383     20.47293         0.020023      0.008761     -0.027441
      3.65683      0.94936     20.44427        -0.044779     -0.073108     -0.019975
      9.16452      9.75179     21.00824         0.018198      0.019606     -0.047683
      7.40962      1.39647     21.52106        -0.025517      0.019471     -0.042272
      2.72323      3.10849     23.29969        -0.001439     -0.007683     -0.064471
      6.53135      9.55267     12.06275        -0.050554     -0.033707      0.032951
      4.34746      1.97311     18.64444        -0.009662      0.044278     -0.109820
     11.17137     11.19333     11.61207         0.102694      0.101179      0.026033
      9.03753      3.69205     18.19494        -0.168255     -0.101077      0.229471
      9.21069     10.13979     12.65160        -0.012704     -0.004025      0.064785
      7.08132      2.63672     19.28049        -0.002490     -0.031979      0.071288
     11.13936      7.54985     10.13221         0.010862     -0.011942     -0.002733
      2.12535      0.39460     10.53703        -0.030599      0.018037      0.049543
     16.59444      8.81982     11.07549         0.017727     -0.022166      0.061291
      6.42093      2.96918     11.41561         0.012343      0.011691      0.030596
      8.19840      6.33420     13.22114        -0.052114     -0.076127      0.207693
     12.58408      0.28864     13.77655        -0.013902     -0.014562      0.116656
     12.97029      8.42621     14.01131         0.061932     -0.031273      0.335769
      3.59556      2.05406     14.74500         0.032508     -0.013304      0.300069
      9.13729      0.00539     16.55050        -0.041067      0.028591      0.248237
      5.76635      5.66901     17.31218        -0.038822     -0.025402      0.114653
      0.58101      1.25297     17.76613         0.018002     -0.035270      0.148119
     10.20503      8.13911     18.13494         0.021800      0.025538      0.187194
     12.00331     11.26661     20.09004        -0.007563      0.063950      0.041801
     15.94371      5.41935     20.82604         0.021137     -0.042699      0.030892
     10.73502      1.07198     20.76879         0.003095     -0.001113      0.040205
      7.45352      7.08369     21.48432         0.007059     -0.054420      0.038543
 -----------------------------------------------------------------------------------
    total drift:                               -0.044819      0.023560      0.015351
```

The slab's point 2, which is its lowest:

```
       N       E                     dE             d eps       ncg     rms          rms(c)
DAV:   1    -0.940437492860E+03   -0.94044E+03   -0.21163E+02  3480   0.233E+01    0.133E+01
DAV:   2    -0.941821512134E+03   -0.13840E+01   -0.13094E+01  4215   0.887E+00    0.131E+00
DAV:   3    -0.941865959648E+03   -0.44448E-01   -0.41158E-01  5115   0.139E+00    0.255E+00
DAV:   4    -0.941863958530E+03    0.20011E-02   -0.17299E-02  4920   0.317E-01    0.223E+00
DAV:   5    -0.941859864373E+03    0.40942E-02   -0.69124E-03  4755   0.222E-01    0.158E+00
DAV:   6    -0.941859195143E+03    0.66923E-03   -0.16090E-02  4335   0.310E-01    0.551E-01
DAV:   7    -0.941860099796E+03   -0.90465E-03   -0.34481E-03  4695   0.134E-01    0.333E-01
DAV:   8    -0.941860340270E+03   -0.24047E-03   -0.51692E-04  4590   0.601E-02    0.133E-01
DAV:   9    -0.941860521618E+03   -0.18135E-03   -0.21570E-04  3945   0.481E-02    0.844E-02
DAV:  10    -0.941860689531E+03   -0.16791E-03   -0.17600E-04  3960   0.323E-02    0.729E-02
DAV:  11    -0.941860892895E+03   -0.20336E-03   -0.10639E-04  3735   0.290E-02    0.224E-02
DAV:  12    -0.941861095126E+03   -0.20223E-03   -0.41830E-05  3000   0.298E-02    0.114E-02
DAV:  13    -0.941861321254E+03   -0.22613E-03   -0.66040E-05  3315   0.265E-02    0.177E-02
DAV:  14    -0.941861412313E+03   -0.91059E-04   -0.45594E-05  3240   0.146E-02    0.166E-02
DAV:  15    -0.941861478298E+03   -0.65985E-04   -0.76102E-06  2430   0.104E-02    0.138E-02
DAV:  16    -0.941861717166E+03   -0.23887E-03   -0.47457E-05  2865   0.203E-02    0.899E-03
DAV:  17    -0.941861776939E+03   -0.59773E-04   -0.27357E-05  3030   0.101E-02    0.852E-03
DAV:  18    -0.941861821995E+03   -0.45056E-04   -0.63496E-06  2445   0.101E-02    0.708E-03
DAV:  19    -0.941861950284E+03   -0.12829E-03   -0.19976E-05  2685   0.110E-02    0.484E-03
DAV:  20    -0.941862018020E+03   -0.67737E-04   -0.10779E-05  2850   0.907E-03    0.544E-03
DAV:  21    -0.941862055649E+03   -0.37628E-04   -0.52505E-06  2505   0.784E-03    0.392E-03
DAV:  22    -0.941862096693E+03   -0.41045E-04   -0.51767E-06  2610   0.795E-03    0.189E-03
DAV:  23    -0.941862147214E+03   -0.50521E-04   -0.75986E-06  2535   0.725E-03    0.193E-03
DAV:  24    -0.941862168330E+03   -0.21116E-04   -0.41328E-06  2715   0.677E-03
   1 F= -.94186217E+03 E0= -.94186217E+03  d E =-.115121E-69

  FREE ENERGIE OF THE ION-ELECTRON SYSTEM (eV)
  ---------------------------------------------------
  free  energy   TOTEN  =      -941.86216833 eV

  energy  without entropy=     -941.86216833  energy(sigma->0) =     -941.86216833

 dipolmoment           0.000000      0.000000      1.552635 electrons x Angstroem

 POSITION                                       TOTAL-FORCE (eV/Angst)
 -----------------------------------------------------------------------------------
      3.93725      5.35872     12.77507         0.011639      0.020414     -0.037653
      7.67626     10.69302     19.53107         0.014420      0.022779     -0.007453
     13.85677     11.95224      8.98094         0.002979     -0.027390     -0.001412
      7.04890      6.74871      9.44415        -0.009535     -0.012708     -0.022110
     11.60643      0.06787      9.60169        -0.011626      0.012254     -0.006029
     10.55665      3.28520     11.45167         0.000229     -0.002774     -0.001157
     14.20105      4.15829     12.37724         0.018700     -0.000831      0.004110
     14.55358     12.68641     12.66351        -0.001505      0.001317     -0.016342
     11.56024      4.30219     15.25028        -0.009069      0.015023      0.181687
     17.18407      8.99493     15.27759        -0.026909     -0.014017      0.213319
     10.57504     11.37825     15.60547         0.021024      0.072609      0.319730
      7.08127     10.13016     15.91082         0.005564      0.033859      0.274229
     15.36422      5.38558     16.09009         0.009364      0.053407      0.208219
     14.22674      8.51740     18.20287         0.090359      0.071858      0.118427
     17.97828      9.95196     18.95879         0.010552      0.005554     -0.022552
     12.41188      5.11179     19.25206         0.020028      0.002761     -0.013786
      1.36883      1.35216     21.80298         0.001103      0.000155     -0.010917
      4.97266      2.46829     22.14089        -0.004516     -0.001681     -0.009515
     16.09221     10.84980      8.28642        -0.019352      0.007351      0.006323
      5.53476      0.01945      9.78082         0.002996     -0.003736      0.017341
      8.93807      5.04793      9.98023         0.000398     -0.007559      0.010288
      9.24530      1.15924     10.32692        -0.008713      0.001079      0.004756
      8.01999      8.94120     10.49014         0.019186      0.000546      0.014750
     12.93115      2.24027     10.71503         0.002675     -0.012420      0.010775
      5.06030      6.25253     10.88916        -0.002230     -0.011830      0.016370
     13.28947     10.20635     10.99179        -0.008987      0.003514      0.007586
      5.24345     11.12294     10.96758        -0.022708      0.019531     -0.009090
      2.95493      3.44254     11.68762         0.000954     -0.000396      0.010705
     11.76713      5.47290     12.63965        -0.005224      0.005289      0.008448
     11.99707     12.61052     13.45044         0.017644      0.041678     -0.174680
     15.95780      6.61148     13.78037        -0.054547      0.040276     -0.243343
      9.66805      2.21804     13.82981         0.095159      0.224041     -0.105923
     15.67882     10.68873     13.87886         0.007486     -0.053865     -0.167216
      7.83537     11.93055     13.92055        -0.063271      0.080869     -0.156741
      5.74799      8.71753     13.95026         0.110266     -0.032530     -0.174050
      5.55192      4.61376     14.24212         0.023676     -0.018772     -0.234144
     14.08973      3.23989     14.82814        -0.085914     -0.097498      0.010406
      9.58176      8.91850     14.85931         0.005089     -0.123409     -0.117388
      9.17250      5.32014     16.49782        -0.001455      0.119896     -0.389518
     18.23796     11.21322     16.67324         0.079584      0.087353     -0.398975
     12.64409     10.18793     16.83053        -0.023724      0.029499     -0.171275
     12.95473      6.29442     16.83349        -0.035291     -0.107053     -0.260821
      5.85246      1.19732     17.21943         0.130065     -0.054256     -0.146031
     16.61449      7.55830     17.48299         0.047410      0.000875     -0.030530
      8.78217     11.59666     17.56978        -0.069617     -0.150499     -0.182516
     11.20846      2.81458     17.62643         0.038047     -0.093935     -0.095002
      3.03192      3.62611     17.67665        -0.068432      0.091532      0.030811
      6.71673      8.71933     18.30504        -0.061795     -0.021891      0.163170
     15.45616     10.80990     19.36961        -0.003184      0.005651      0.001793
      9.85771      5.12911     19.95105        -0.004996     -0.001426     -0.011749
      5.77362     11.83307     20.45372        -0.004156     -0.002312      0.000972
     13.07220      7.47913     20.29535        -0.004416     -0.008215      0.004552
     13.51058      3.06334     20.51559        -0.003544      0.000931      0.005978
      5.53641      4.52733     20.47089         0.007394     -0.002363      0.001496
      3.60411      0.93119     20.41753        -0.012162     -0.006792      0.014897
      9.15407      9.73883     20.99683         0.004336     -0.000892      0.002561
      7.38370      1.40576     21.53512         0.000465      0.004739     -0.005881
      2.71385      3.11129     23.27395         0.000878     -0.002781      0.005544
      6.50789      9.53578     12.06257         0.005072     -0.000196      0.004376
      4.34746      1.97311     18.64444        -0.011507      0.016988     -0.117335
     11.16634     11.21494     11.63592         0.011240     -0.005264     -0.032642
      9.03753      3.69205     18.19494        -0.158588     -0.097461      0.212495
      9.21470     10.14136     12.66857         0.001159     -0.005366     -0.008410
      7.09003      2.63444     19.30150        -0.001841     -0.005047      0.002096
     11.14744      7.55009     10.11791         0.001069      0.006409     -0.009531
      2.11223      0.41109     10.59870        -0.001674     -0.001792      0.000369
     16.59072      8.81201     11.10050         0.004172     -0.002019      0.001803
      6.43536      2.98133     11.43603         0.004987      0.002030     -0.009970
      8.19840      6.33420     13.22114        -0.044746     -0.064215      0.178381
     12.58408      0.28864     13.77655        -0.009266     -0.040097      0.083821
     12.97029      8.42621     14.01131         0.052031     -0.031375      0.331306
      3.59556      2.05406     14.74500         0.024085     -0.005786      0.276056
      9.13729      0.00539     16.55050        -0.039171      0.030220      0.231630
      5.76635      5.66901     17.31218        -0.031666     -0.003522      0.113651
      0.58101      1.25297     17.76613         0.019982     -0.044894      0.144428
     10.20503      8.13911     18.13494         0.015981      0.037231      0.169763
     11.96985     11.30731     20.08196        -0.001612      0.005912     -0.005219
     15.94133      5.39113     20.82257        -0.002472     -0.002501     -0.010714
     10.72490      1.05259     20.80130        -0.002359     -0.001288     -0.001271
      7.54304      7.00149     21.57367        -0.007665      0.009222     -0.000525
 -----------------------------------------------------------------------------------
    total drift:                               -0.018758     -0.016956     -0.061047
```

The whole job in r²SCAN+rVV10, with the crystal's run, took 127 minutes on a machine with 60 CPU cores. For each point the relaxation's driver returned the following. Its force is the largest on a free atom, after the crystal's are taken off.

| Point | Energy (eV) | Work added back (eV) | Largest force (eV/Å) | Surface energy (J/m²) | Expected further fall (J/m²) | Electronic cycles |
| --- | --- | --- | --- | --- | --- | --- |
| 1 | −941.8306 | −0.0083 | 0.158 | 0.3050 | 0.0015 | 9 |
| 2 | −941.8622 | −0.0095 | 0.030 | 0.3035 | 0.0001 | 24 |

At the lowest point, γ = (E_slab + W − N e_crystal)/2A = (−941.8622 + (−0.0095) − 80 × (−11.85610))/(2 × 174.65) = 0.01894 eV/Å², or 0.303 J/m². PET-MAD gave 0.310. The largest force on a held atom is 0.42 eV/Å. The relaxation ends here, since the forces on free atoms are under 0.04 eV/Å.

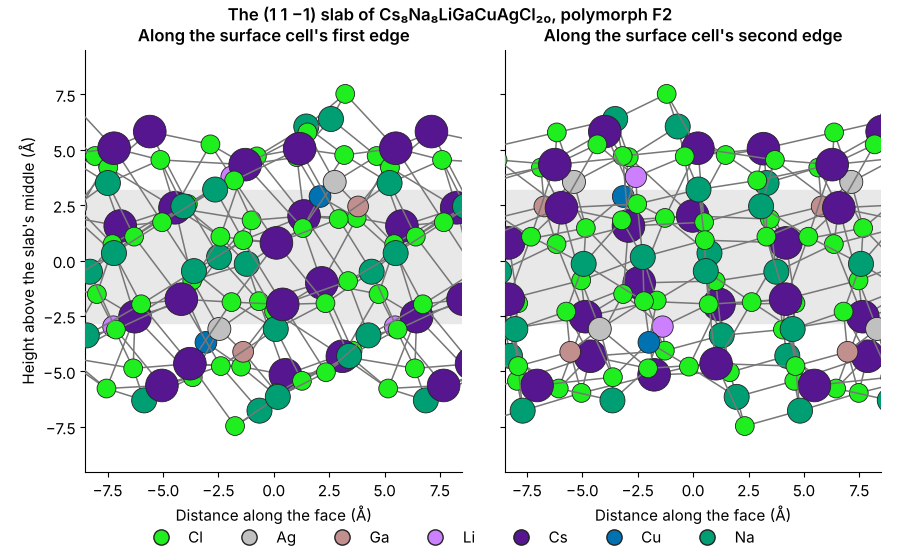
The (1 1 −1) slab at its lowest point in DFT, seen edge on from two directions, with vacuum above and below. The grey band spans the atoms that were held where the crystal has them.

To test the thickness, the same cut is relaxed in PET-MAD with more repeats and a deeper skin of free atoms, in the cut's own symmetry. It returned:

| Atoms | Thickness (Å) | Energy (eV) | Crystal's energy per atom (eV) | γ (J/m²) |
| --- | --- | --- | --- | --- |
| 80 | 15.12 | −295.4939 | −3.778128 | 0.3099 |
| 120 | 21.76 | −446.7620 | −3.778128 | 0.3033 |

Once relaxed it has Cl outermost. The atom that moved most is Na 4, by 0.76 Å. The atoms are numbered in the order of VASP's output. In the table x and y lie in the face and z is the height above the slab's middle, all in Å. The move is from the atom's place in the crystal, and a positive outward move is away from the middle. Neighbours are counted out to the bonds' cutoffs.

| Atom | x | y | z | Move | Outward | Neighbours in the crystal, as cut and relaxed |
| --- | --- | --- | --- | --- | --- | --- |
| Li 1 | 3.937 | 5.359 | −2.976 | 0.115 | −0.020 | 4, 4, 4 |
| Li 2 | 7.676 | 10.693 | 3.780 | 0.148 | +0.138 | 4, 4, 4 |
| Na 3 | 13.857 | 11.952 | −6.770 | 0.430 | −0.369 | 6, 4, 4 |
| Na 4 | 7.049 | 6.749 | −6.307 | 0.759 | −0.477 | 6, 3, 3 |
| Na 5 | 11.606 | 0.068 | −6.149 | 0.224 | −0.150 | 5, 4, 4 |
| Na 6 | 10.557 | 3.285 | −4.299 | 0.122 | +0.113 | 5, 5, 5 |
| Na 7 | 14.201 | 4.158 | −3.373 | 0.377 | −0.035 | 6, 5, 5 |
| Na 8 | 14.554 | 12.686 | −3.087 | 0.171 | −0.154 | 5, 5, 5 |
| Na 9 | 11.560 | 4.302 | −0.500 | held |  | 6, 6, 6 |
| Na 10 | 17.184 | 8.995 | −0.473 | held |  | 5, 5, 5 |
| Na 11 | 10.575 | 11.378 | −0.145 | held |  | 6, 6, 6 |
| Na 12 | 7.081 | 10.130 | 0.160 | held |  | 6, 6, 6 |
| Na 13 | 15.364 | 5.386 | 0.339 | held |  | 5, 5, 5 |
| Na 14 | 14.227 | 8.517 | 2.452 | held |  | 5, 5, 5 |
| Na 15 | 17.978 | 9.952 | 3.208 | 0.226 | −0.022 | 6, 5, 5 |
| Na 16 | 12.412 | 5.112 | 3.501 | 0.105 | +0.104 | 5, 5, 5 |
| Na 17 | 1.369 | 1.352 | 6.052 | 0.191 | −0.113 | 5, 4, 4 |
| Na 18 | 4.973 | 2.468 | 6.390 | 0.440 | −0.408 | 6, 4, 4 |
| Cl 19 | 16.092 | 10.850 | −7.464 | 0.196 | −0.096 | 6, 3, 3 |
| Cl 20 | 5.535 | 0.019 | −5.970 | 0.120 | +0.079 | 5, 4, 4 |
| Cl 21 | 8.938 | 5.048 | −5.770 | 0.236 | +0.212 | 6, 5, 5 |
| Cl 22 | 9.245 | 1.159 | −5.424 | 0.171 | −0.132 | 6, 5, 5 |
| Cl 23 | 8.020 | 8.941 | −5.261 | 0.263 | +0.091 | 6, 5, 5 |
| Cl 24 | 12.931 | 2.240 | −5.036 | 0.177 | +0.130 | 6, 5, 5 |
| Cl 25 | 5.060 | 6.253 | −4.862 | 0.167 | +0.042 | 6, 5, 5 |
| Cl 26 | 13.289 | 10.206 | −4.759 | 0.120 | −0.004 | 6, 6, 6 |
| Cl 27 | 5.243 | 11.123 | −4.783 | 0.105 | +0.071 | 6, 5, 5 |
| Cl 28 | 2.955 | 3.443 | −4.063 | 0.149 | −0.021 | 6, 5, 5 |
| Cl 29 | 11.767 | 5.473 | −3.111 | 0.204 | +0.187 | 6, 6, 6 |
| Cl 30 | 11.997 | 12.611 | −2.300 | held |  | 5, 5, 5 |
| Cl 31 | 15.958 | 6.611 | −1.970 | held |  | 6, 6, 6 |
| Cl 32 | 9.668 | 2.218 | −1.921 | held |  | 6, 6, 5 |
| Cl 33 | 15.679 | 10.689 | −1.872 | held |  | 6, 6, 6 |
| Cl 34 | 7.835 | 11.931 | −1.830 | held |  | 6, 6, 6 |
| Cl 35 | 5.748 | 8.718 | −1.800 | held |  | 4, 4, 4 |
| Cl 36 | 5.552 | 4.614 | −1.509 | held |  | 5, 5, 5 |
| Cl 37 | 14.090 | 3.240 | −0.923 | held |  | 6, 6, 6 |
| Cl 38 | 9.582 | 8.918 | −0.891 | held |  | 6, 6, 6 |
| Cl 39 | 9.172 | 5.320 | 0.747 | held |  | 5, 5, 5 |
| Cl 40 | 18.238 | 11.213 | 0.923 | held |  | 6, 6, 6 |
| Cl 41 | 12.644 | 10.188 | 1.080 | held |  | 6, 6, 6 |
| Cl 42 | 12.955 | 6.294 | 1.083 | held |  | 6, 6, 6 |
| Cl 43 | 5.852 | 1.197 | 1.469 | held |  | 6, 6, 6 |
| Cl 44 | 16.614 | 7.558 | 1.732 | held |  | 6, 6, 6 |
| Cl 45 | 8.782 | 11.597 | 1.819 | held |  | 6, 6, 5 |
| Cl 46 | 11.208 | 2.815 | 1.876 | held |  | 6, 6, 6 |
| Cl 47 | 3.032 | 3.626 | 1.926 | held |  | 6, 6, 6 |
| Cl 48 | 6.717 | 8.719 | 2.554 | held |  | 6, 6, 6 |
| Cl 49 | 15.456 | 10.810 | 3.619 | 0.189 | −0.095 | 6, 5, 5 |
| Cl 50 | 9.858 | 5.129 | 4.200 | 0.139 | −0.138 | 5, 4, 4 |
| Cl 51 | 5.774 | 11.833 | 4.703 | 0.083 | +0.035 | 6, 5, 5 |
| Cl 52 | 13.072 | 7.479 | 4.545 | 0.288 | −0.173 | 6, 4, 5 |
| Cl 53 | 13.511 | 3.063 | 4.765 | 0.130 | −0.001 | 6, 5, 5 |
| Cl 54 | 5.536 | 4.527 | 4.720 | 0.211 | −0.088 | 6, 5, 5 |
| Cl 55 | 3.604 | 0.931 | 4.667 | 0.334 | −0.171 | 4, 4, 5 |
| Cl 56 | 9.154 | 9.739 | 5.246 | 0.147 | +0.117 | 5, 4, 4 |
| Cl 57 | 7.384 | 1.406 | 5.784 | 0.076 | +0.038 | 6, 4, 4 |
| Cl 58 | 2.714 | 3.111 | 7.523 | 0.697 | −0.037 | 6, 3, 3 |
| Cu 59 | 6.508 | 9.536 | −3.688 | 0.089 | −0.056 | 3, 3, 3 |
| Cu 60 | 4.347 | 1.973 | 2.894 | held |  | 3, 3, 3 |
| Ga 61 | 11.166 | 11.215 | −4.115 | 0.083 | −0.079 | 4, 4, 4 |
| Ga 62 | 9.038 | 3.692 | 2.444 | held |  | 4, 4, 4 |
| Ag 63 | 9.215 | 10.141 | −3.082 | 0.112 | −0.105 | 4, 4, 4 |
| Ag 64 | 7.090 | 2.634 | 3.551 | 0.107 | +0.100 | 4, 4, 4 |
| Cs 65 | 11.147 | 7.550 | −5.633 | 0.244 | −0.206 | 7, 4, 4 |
| Cs 66 | 2.112 | 0.411 | −5.152 | 0.092 | +0.075 | 6, 5, 5 |
| Cs 67 | 16.591 | 8.812 | −4.650 | 0.151 | +0.027 | 7, 6, 6 |
| Cs 68 | 6.435 | 2.981 | −4.315 | 0.162 | +0.061 | 9, 8, 7 |
| Cs 69 | 8.198 | 6.334 | −2.530 | held |  | 8, 8, 8 |
| Cs 70 | 12.584 | 0.289 | −1.974 | held |  | 7, 7, 7 |
| Cs 71 | 12.970 | 8.426 | −1.739 | held |  | 7, 7, 7 |
| Cs 72 | 3.596 | 2.054 | −1.006 | held |  | 7, 7, 7 |
| Cs 73 | 9.137 | 0.005 | 0.800 | held |  | 7, 7, 7 |
| Cs 74 | 5.766 | 5.669 | 1.561 | held |  | 6, 6, 6 |
| Cs 75 | 0.581 | 1.253 | 2.015 | held |  | 7, 7, 8 |
| Cs 76 | 10.205 | 8.139 | 2.384 | held |  | 9, 9, 9 |
| Cs 77 | 11.970 | 11.307 | 4.331 | 0.355 | +0.223 | 8, 7, 7 |
| Cs 78 | 15.941 | 5.391 | 5.072 | 0.502 | +0.408 | 7, 6, 6 |
| Cs 79 | 10.725 | 1.053 | 5.051 | 0.227 | +0.152 | 7, 5, 5 |
| Cs 80 | 7.543 | 7.001 | 5.823 | 0.455 | +0.191 | 7, 4, 4 |

These are the cut slab's bonds that have an atom within 2 Å of the outermost ones, with the same pairs of atoms after relaxing.

| Bond | Count | Mean and range as cut (Å) | Relaxed (Å) |
| --- | --- | --- | --- |
| Ag–Cl | 1 | 2.613 (2.61) | 2.566 (2.57) |
| Cs–Cl | 16 | 3.468 (3.26 to 3.65) | 3.456 (3.23 to 3.78) |
| Ga–Cl | 1 | 2.356 (2.36) | 2.399 (2.40) |
| Na–Cl | 20 | 2.817 (2.66 to 3.18) | 2.685 (2.51 to 2.94) |

The surface stress f is the face's pull on the crystal along it. VASP printed these stresses for the slab's lowest point and then for the crystal, where a negative one is tension. x and y are those of the coordinates above, in which the surface cell's edges are (13.740, 0.000) and (5.763, 12.711) Å.

```
  Direction    XX          YY          ZZ          XY          YZ          ZX
  in kB      -0.13092    -0.93025    -0.15324     0.69505    -0.11757    -0.02990

  Direction    XX          YY          ZZ          XY          YZ          ZX
  in kB      -0.60971    -0.49672    -0.54569    -0.00280    -0.06357     0.08520
```

With the slab's cell of 5501.6 Å³, and the 2318.7 Å³ that its atoms fill in the crystal, f = −0.01 (σ_slab V_slab − σ_crystal V_crystal)/2A in N/m. So f_xx = −0.01 × (−0.131 × 5501.6 − (−0.610) × 2318.7)/(2 × 174.65) = −0.02 N/m, and likewise f_yy = 0.11 and f_xy = −0.11. Its principal values are −0.08 and 0.18 N/m. A positive value means that the face would shrink, and each is the mean of the slab's two sides.

At point 1, one step from the lowest, the slab's stress was:

```
  Direction    XX          YY          ZZ          XY          YZ          ZX
  in kB      -0.24989    -1.08718    -0.40162     0.75985    -0.18891    -0.02197
```

That step changes a principal value by at most 0.03 N/m.

The error bar of this face's principal stresses, in N/m, is 0.032 for the last step and 0.007 for the mesh, as tested on (1 −1 0), which combine as √(0.032² + 0.007²) = 0.033. It leaves out the thickness and the held atoms.

#### The (010) face

The slab has 80 atoms in 2 repeats of the crystal, and as cut is 19.8 Å thick between its outermost atoms, with 16.4 Å of vacuum. Its surface cell is 9.187 by 13.170 Å at 73.4°, with an area of 115.95 Å², and its k-mesh is 2×2×1. The cut breaks 5 Na–Cl bonds, 10 Cs–Cl bonds and 1 Ga–Cl bond in each surface cell. For speed the projectors are applied in real space, here and in the crystal's run. Its two sides differ, so a dipole correction is applied, and the energy is the mean of the two. The 32 atoms nearest the middle are held.

The crystal itself is calculated first, in a cell with the same surface vectors and a 2×2×2 mesh, so that errors of the mesh cancel. VASP printed:

```
  FREE ENERGIE OF THE ION-ELECTRON SYSTEM (eV)
  ---------------------------------------------------
  free  energy   TOTEN  =      -474.24095694 eV

  energy  without entropy=     -474.24095694  energy(sigma->0) =     -474.24095694

 POSITION                                       TOTAL-FORCE (eV/Angst)
 -----------------------------------------------------------------------------------
      3.04358      0.89611      0.81230        -0.001496     -0.007510     -0.003341
      4.47716      4.10896      2.91898         0.005172      0.007503     -0.003563
      8.89464      2.39096      9.07439         0.006499     -0.003450      0.002488
      5.33349     12.01315      7.90411        -0.001239      0.017662     -0.008180
      7.33086      6.57460      1.76010         0.007132      0.005180      0.007482
     10.93941      7.07810      3.25261         0.001673      0.001697      0.018682
      5.36183      7.71648      5.02031        -0.006527     -0.014916     -0.010950
      6.35599      5.25852      9.57635        -0.005286      0.000922     -0.022076
     10.04354      3.71580      1.28408        -0.009156      0.014457     -0.016572
      1.84463      4.36406      3.82754         0.000487      0.000879      0.007055
      8.77569      1.51889      6.42928        -0.000507     -0.009341      0.004841
      7.21009      3.92341      2.07002        -0.001021     -0.001498      0.004832
      5.18180      2.87955      5.28262        -0.004641      0.017261     -0.021176
      6.16838     14.32392      8.94522        -0.004815     -0.000853     -0.002287
      0.79421      0.93246      1.66435         0.000791     -0.000854      0.004152
     11.47485      9.90763      3.22222         0.003565      0.000809      0.008265
      6.14988      2.66178      8.97496         0.008331      0.007518      0.019018
      8.01368     12.36021      2.38502         0.002282     -0.003892      0.004771
      5.03714     10.33770      5.60414        -0.006341     -0.002986     -0.005383
      3.00662     12.09360      9.37820        -0.008567     -0.005344     -0.005444
      9.92273      6.49820      0.80877         0.001659      0.004112     -0.004458
      8.34589     12.17594      6.91077         0.011135     -0.017185      0.008920
      6.36103     10.20280      9.59685        -0.000759      0.000103     -0.002063
      4.57784      6.77517      2.66313        -0.000533      0.005138     -0.000992
      2.48696      7.77681      5.88996        -0.001005      0.010936     -0.001547
      9.03917      5.26534      8.69324        -0.002235      0.003958     -0.003964
      7.98317      7.86637      4.01488        -0.001179     -0.003086      0.006580
      5.71132      6.61981      7.38035        -0.001268      0.000360     -0.000795
      3.73809      3.14492      0.52850        -0.000070      0.000581     -0.006147
      9.22099     14.19064      7.18044         0.001365     -0.003777      0.001203
      2.53772     10.16186      5.55078         0.005739     -0.013655      0.003059
     11.05541     12.02499      7.02667         0.006403     -0.011666      0.002028
      2.39442      1.06709      4.70897        -0.006891     -0.000173      0.002475
      8.00243      4.70035      5.49964        -0.001699      0.004684      0.000791
      5.47816     10.15567      2.01572        -0.004528     -0.004603     -0.002689
     10.91537     13.37484      3.45064         0.001994      0.001245      0.000932
      3.45348      8.59713      9.24181        -0.000659      0.002550      0.004151
      9.29749     10.03150      0.40131         0.003036      0.000828      0.002281
      2.93196      4.57987      7.20457         0.005311     -0.003375      0.007442
      8.48431      8.65969      7.43529        -0.002153     -0.000219      0.000177
 -----------------------------------------------------------------------------------
    total drift:                                0.003595      0.001742     -0.010713
```

Its 40 atoms have −474.2410 eV, or −11.85602 eV each, and its largest force is 0.028 eV/Å. Those leftover forces are taken off the slab's, and the work that they do is added back to its energy, so that only the face moves the atoms.

The slab's point 1:

```
       N       E                     dE             d eps       ncg     rms          rms(c)
DAV:   1    -0.943766947526E+03   -0.94377E+03   -0.34560E-05  3000   0.272E-02    0.184E-01
DAV:   2    -0.943767282681E+03   -0.33516E-03   -0.11269E-03  3630   0.114E-01    0.226E-01
DAV:   3    -0.943766937369E+03    0.34531E-03   -0.35991E-04  3450   0.721E-02    0.136E-01
DAV:   4    -0.943768319988E+03   -0.13826E-02   -0.16937E-03  4140   0.144E-01    0.702E-01
DAV:   5    -0.943766419431E+03    0.19006E-02   -0.86993E-04  3720   0.891E-02    0.750E-02
DAV:   6    -0.943767010998E+03   -0.59157E-03   -0.93774E-04  3390   0.770E-02    0.827E-02
DAV:   7    -0.943766954145E+03    0.56852E-04   -0.13334E-04  3510   0.382E-02    0.253E-02
DAV:   8    -0.943766964893E+03   -0.10748E-04   -0.20376E-05  2445   0.142E-02
   1 F= -.94376696E+03 E0= -.94376622E+03  d E =-.148884E-02

  FREE ENERGIE OF THE ION-ELECTRON SYSTEM (eV)
  ---------------------------------------------------
  free  energy   TOTEN  =      -943.76696489 eV

  energy  without entropy=     -943.76547605  energy(sigma->0) =     -943.76622047

 dipolmoment           0.000000      0.000000      2.085329 electrons x Angstroem

 POSITION                                       TOTAL-FORCE (eV/Angst)
 -----------------------------------------------------------------------------------
      2.74314      3.08938     14.98557         0.038982      0.099310      0.324910
      2.38286      5.25011     25.14914         0.005706      0.010659      0.038630
      4.89964      7.85710      9.42105        -0.051748      0.009649      0.061128
      5.54560     12.17999     12.09305        -0.022619     -0.004926      0.082691
      9.05021      2.45200     13.19217         0.028805      0.028535      0.116227
      6.16947      5.14121     13.81347        -0.019243      0.029386      0.124691
      9.74309      5.90907     15.45736        -0.054849      0.028252      0.167504
      7.03042      8.76787     15.93338        -0.005921     -0.029533      0.192048
      4.17672      6.30223     17.09225        -0.010129      0.001082      0.227407
     10.63896      9.27137     17.42588        -0.005897      0.017815      0.254346
      5.06138      9.90975     19.19359        -0.007167     -0.008146      0.223953
      1.27533      1.58433     22.07738         0.039654      0.030035      0.185489
      8.64358      4.60546     23.25104        -0.000518     -0.003041      0.035511
      6.02451      7.40005     23.76402         0.013613     -0.025018      0.042521
      9.42679      8.03285     25.56995        -0.009383     -0.002518      0.053516
      6.74653     10.70063     25.74394         0.017818      0.013214      0.046001
      3.86511      8.47763     26.98881         0.010091      0.010767      0.012037
     10.83668     11.43811     27.24382        -0.006429     -0.024998      0.040385
      7.20730      7.54360      8.39717         0.029958     -0.010320     -0.044580
      4.48694      2.73708      9.32306         0.024554     -0.000501     -0.025535
      4.88130     10.45815     10.09382        -0.074129     -0.008992     -0.059679
     11.34536      8.37423      9.98837         0.082869      0.032202     -0.020232
      9.41530      1.75102     10.35341         0.030423     -0.037153     -0.056174
      8.18832     11.99495     10.99462         0.058481     -0.006028     -0.051990
      5.34239      6.54406     11.65931         0.004431     -0.017486     -0.081284
      8.82728      5.24965     12.86194        -0.012143     -0.018046     -0.117266
      2.64481      1.82605     13.08750         0.020256     -0.011546     -0.127782
      6.27574      2.57097     12.68870        -0.017177     -0.022350     -0.078195
     12.28820     12.26813     13.39761        -0.085996     -0.010182     -0.254844
      6.34503     10.25602     13.81455         0.006791      0.003150     -0.142851
      3.43764      5.33819     14.70178        -0.097673     -0.066730     -0.218563
      9.62228      8.69147     14.98204        -0.058508      0.014667     -0.200394
      9.68038      3.12573     15.83763         0.062292     -0.038786     -0.348704
      6.90964      6.11668     16.24329        -0.029730     -0.045917     -0.230407
      3.95552      1.93139     16.55829         0.030762     -0.028932     -0.249057
      4.27739      8.96844     16.83640        -0.002453      0.012275     -0.180339
     11.17440     12.10090     17.39550        -0.019349     -0.063518     -0.541853
     10.73080      6.55733     18.00082         0.004665     -0.003541     -0.250306
      7.68272     10.05964     18.18815        -0.009339      0.010539     -0.249352
      4.88136      5.07282     19.45590        -0.017214      0.038334     -0.281565
      4.73669     12.53097     19.77742         0.030892     -0.014867     -0.185897
     11.37313      9.97008     20.06324         0.021299      0.029644     -0.138826
      8.47524      3.71216     20.60256         0.061649      0.020822     -0.232134
      4.28773      1.74712     21.08405         0.028497     -0.000207     -0.138541
      5.41088      8.81308     21.55362         0.017135     -0.003550     -0.153323
      8.73832      7.51724     22.82862         0.004112     -0.016484     -0.076429
      2.14350      3.89948     23.12068        -0.005587      0.000477     -0.076823
      5.91107      4.83929     23.10539        -0.000176      0.003330     -0.041408
      8.12765      1.61489     23.49300        -0.017420     -0.003155     -0.051083
      6.08862     12.42238     23.75044         0.011142     -0.005295     -0.050561
      3.17025      7.45600     24.60449         0.001126      0.016111     -0.055524
      9.30597     10.90208     24.96943        -0.005473      0.009230     -0.042141
      9.27674      5.26107     25.76327        -0.004872      0.022152     -0.001264
      6.57496      8.08331     26.25331        -0.011062      0.015469     -0.005145
      3.56141      4.14984     26.77286         0.001494      0.009596     -0.041258
      4.31135     11.12067     26.73884        -0.021209      0.014325     -0.034330
      6.94636      1.47774     27.40527        -0.007781     -0.017217     -0.008922
     10.58313      8.85224     27.86528         0.053064      0.000112     -0.050804
      4.97643      1.51742     11.20843        -0.044345      0.042310      0.045673
      5.16283      3.76182     21.35372        -0.032840     -0.101677      0.084306
     11.64911     10.75039      9.87239        -0.008078      0.037847      0.103958
     11.42389     12.35513     19.72406        -0.018551      0.072903      0.422861
      7.34665      0.30269     11.14986         0.050191     -0.084139      0.026925
      6.99725      1.59616     21.19995        -0.051495     -0.014961      0.042487
      2.59712      0.28961      8.27828         0.027607      0.009935      0.056743
      7.35584      4.45929      9.75231        -0.010785      0.009636      0.082468
      2.56465      4.67379     11.29957        -0.002857      0.024766      0.084486
      8.19606      8.50094     11.59420        -0.006151     -0.010732      0.090319
      3.41800      8.70401     13.49793        -0.005513     -0.015145      0.119332
      8.99704     12.22477     14.57458         0.167645     -0.007626      0.116274
      5.17772     12.34894     16.18899        -0.055725      0.013052      0.298314
      6.85721      2.94602     17.62392         0.013535      0.007236      0.325029
      2.09398      3.26036     18.88224        -0.003423      0.016713      0.284054
      7.70198      6.89362     19.67292        -0.016543     -0.000485      0.245063
      2.63152      6.77314     21.37784        -0.030571     -0.032322      0.192073
      8.18386     10.85296     21.60856         0.012356      0.026522      0.182575
     12.36620     10.75011     23.48595        -0.019286      0.023920      0.042827
      4.93671      1.87909     24.67683         0.001256      0.007968      0.050183
      0.91422      1.93569     26.31044         0.003742     -0.010486      0.045152
      6.64499      4.84738     27.75206        -0.019535      0.002612      0.025266
 -----------------------------------------------------------------------------------
    total drift:                               -0.003651     -0.015187      0.120773
```

For each point the relaxation's driver returned the following. Its force is the largest on a free atom, after the crystal's are taken off.

| Point | Energy (eV) | Work added back (eV) | Largest force (eV/Å) | Surface energy (J/m²) | Expected further fall (J/m²) | Electronic cycles |
| --- | --- | --- | --- | --- | --- | --- |
| 1 | −943.7662 | −0.0145 | 0.262 | 0.3248 | 0.0046 | 8 |

At the lowest point, γ = (E_slab + W − N e_crystal)/2A = (−943.7662 + (−0.0145) − 80 × (−11.85602))/(2 × 115.95) = 0.02027 eV/Å², or 0.325 J/m². PET-MAD gave 0.311. The largest force on a held atom is 0.55 eV/Å. No step was taken in DFT, so this is its energy at PET-MAD's geometry, and a step is expected to gain 0.0046 J/m².

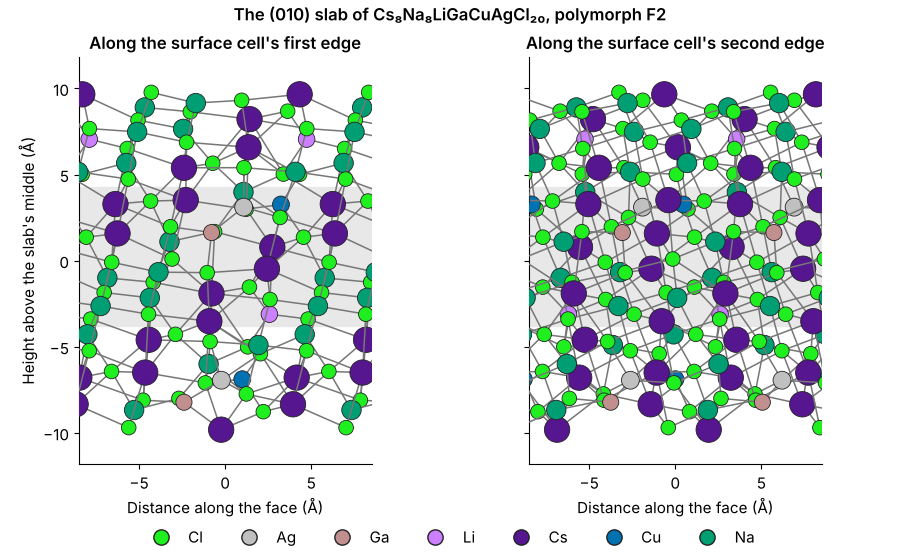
The (010) slab as PET-MAD relaxed it, seen edge on from two directions, with vacuum above and below. The grey band spans the atoms that were held where the crystal has them.

The crystal has a gap of 3.08 eV, but this slab has only 0.10 eV, from −0.536 to −0.440 eV. The vacuum levels of its two sides differ by 3.26 eV, so it is polar, and charge can cross it by an amount that depends on the thickness. PET-MAD has no long-range field and can't test that, so this γ is rough and has no error bar.

Once relaxed it has Cl and Cs outermost on top and Cs and Cl below. The atom that moved most is Cs 65, by 1.01 Å. The atoms are numbered in the order of VASP's output. In the table x and y lie in the face and z is the height above the slab's middle, all in Å. The move is from the atom's place in the crystal, and a positive outward move is away from the middle. Neighbours are counted out to the bonds' cutoffs.

| Atom | x | y | z | Move | Outward | Neighbours in the crystal, as cut and relaxed |
| --- | --- | --- | --- | --- | --- | --- |
| Li 1 | 2.743 | 3.089 | −3.109 | held |  | 4, 4, 4 |
| Li 2 | 2.383 | 5.250 | 7.055 | 0.179 | +0.165 | 4, 4, 4 |
| Na 3 | 4.900 | 7.857 | −8.673 | 0.533 | −0.226 | 5, 4, 4 |
| Na 4 | 5.546 | 12.180 | −6.001 | 0.270 | −0.014 | 6, 6, 6 |
| Na 5 | 9.050 | 2.452 | −4.902 | 0.177 | +0.057 | 6, 6, 6 |
| Na 6 | 6.169 | 5.141 | −4.281 | 0.229 | −0.062 | 5, 5, 5 |
| Na 7 | 9.743 | 5.909 | −2.637 | held |  | 6, 6, 6 |
| Na 8 | 7.030 | 8.768 | −2.161 | held |  | 5, 5, 5 |
| Na 9 | 4.177 | 6.302 | −1.002 | held |  | 5, 5, 5 |
| Na 10 | 10.639 | 9.271 | −0.669 | held |  | 6, 6, 6 |
| Na 11 | 5.061 | 9.910 | 1.099 | held |  | 5, 5, 5 |
| Na 12 | 1.275 | 1.584 | 3.983 | held |  | 6, 6, 6 |
| Na 13 | 8.644 | 4.605 | 5.157 | 0.054 | +0.003 | 6, 6, 6 |
| Na 14 | 6.025 | 7.400 | 5.670 | 0.062 | +0.014 | 5, 5, 5 |
| Na 15 | 9.427 | 8.033 | 7.475 | 0.135 | +0.114 | 6, 6, 6 |
| Na 16 | 6.747 | 10.701 | 7.649 | 0.321 | −0.188 | 5, 4, 4 |
| Na 17 | 3.865 | 8.478 | 8.894 | 0.104 | −0.102 | 5, 4, 4 |
| Na 18 | 10.837 | 11.438 | 9.149 | 0.530 | −0.180 | 6, 4, 4 |
| Cl 19 | 7.207 | 7.544 | −9.697 | 0.865 | −0.207 | 6, 3, 3 |
| Cl 20 | 4.487 | 2.737 | −8.771 | 0.722 | +0.135 | 6, 4, 4 |
| Cl 21 | 4.881 | 10.458 | −8.001 | 0.371 | −0.315 | 5, 4, 4 |
| Cl 22 | 2.159 | 8.374 | −8.106 | 0.686 | +0.077 | 6, 5, 5 |
| Cl 23 | 9.415 | 1.751 | −7.741 | 0.725 | +0.251 | 6, 5, 6 |
| Cl 24 | 8.188 | 11.995 | −7.100 | 0.257 | +0.091 | 6, 6, 6 |
| Cl 25 | 5.342 | 6.544 | −6.435 | 0.391 | −0.104 | 6, 6, 6 |
| Cl 26 | 8.827 | 5.250 | −5.233 | 0.213 | +0.006 | 6, 6, 6 |
| Cl 27 | 2.645 | 1.826 | −5.007 | 0.267 | +0.033 | 6, 6, 6 |
| Cl 28 | 6.276 | 2.571 | −5.406 | 0.487 | +0.461 | 4, 4, 6 |
| Cl 29 | 12.288 | 12.268 | −4.697 | 0.252 | +0.156 | 6, 6, 6 |
| Cl 30 | 6.345 | 10.256 | −4.280 | 0.070 | −0.043 | 6, 6, 6 |
| Cl 31 | 3.438 | 5.338 | −3.393 | held |  | 6, 6, 6 |
| Cl 32 | 9.622 | 8.691 | −3.112 | held |  | 6, 6, 6 |
| Cl 33 | 9.680 | 3.126 | −2.257 | held |  | 6, 6, 6 |
| Cl 34 | 6.910 | 6.117 | −1.851 | held |  | 6, 6, 6 |
| Cl 35 | 3.956 | 1.931 | −1.536 | held |  | 5, 5, 5 |
| Cl 36 | 4.277 | 8.968 | −1.258 | held |  | 6, 6, 6 |
| Cl 37 | 11.174 | 12.101 | −0.699 | held |  | 5, 5, 5 |
| Cl 38 | 10.731 | 6.557 | −0.094 | held |  | 6, 6, 6 |
| Cl 39 | 7.683 | 10.060 | 0.094 | held |  | 6, 6, 6 |
| Cl 40 | 4.881 | 5.073 | 1.361 | held |  | 6, 6, 6 |
| Cl 41 | 4.737 | 12.531 | 1.683 | held |  | 5, 5, 5 |
| Cl 42 | 11.373 | 9.970 | 1.969 | held |  | 6, 6, 6 |
| Cl 43 | 8.475 | 3.712 | 2.508 | held |  | 6, 6, 6 |
| Cl 44 | 4.288 | 1.747 | 2.990 | held |  | 6, 6, 6 |
| Cl 45 | 5.411 | 8.813 | 3.459 | held |  | 6, 6, 6 |
| Cl 46 | 8.738 | 7.517 | 4.734 | 0.070 | −0.038 | 6, 6, 6 |
| Cl 47 | 2.143 | 3.899 | 5.026 | 0.034 | +0.002 | 6, 6, 6 |
| Cl 48 | 5.911 | 4.839 | 5.011 | 0.077 | −0.043 | 4, 4, 4 |
| Cl 49 | 8.128 | 1.615 | 5.399 | 0.077 | −0.058 | 6, 6, 6 |
| Cl 50 | 6.089 | 12.422 | 5.656 | 0.043 | −0.020 | 6, 6, 6 |
| Cl 51 | 3.170 | 7.456 | 6.510 | 0.126 | −0.095 | 6, 6, 6 |
| Cl 52 | 9.306 | 10.902 | 6.875 | 0.026 | −0.011 | 6, 6, 6 |
| Cl 53 | 9.277 | 5.261 | 7.669 | 0.139 | −0.073 | 6, 5, 5 |
| Cl 54 | 6.575 | 8.083 | 8.159 | 0.230 | +0.012 | 6, 5, 5 |
| Cl 55 | 3.561 | 4.150 | 8.678 | 0.237 | +0.216 | 5, 4, 4 |
| Cl 56 | 4.311 | 11.121 | 8.644 | 0.350 | −0.096 | 6, 5, 5 |
| Cl 57 | 6.946 | 1.478 | 9.311 | 0.258 | +0.012 | 5, 4, 4 |
| Cl 58 | 10.583 | 8.852 | 9.771 | 0.227 | −0.134 | 6, 3, 3 |
| Cu 59 | 4.976 | 1.517 | −6.886 | 0.511 | +0.147 | 3, 3, 3 |
| Cu 60 | 5.163 | 3.762 | 3.259 | held |  | 3, 3, 3 |
| Ga 61 | 11.649 | 10.750 | −8.222 | 0.611 | −0.146 | 4, 3, 3 |
| Ga 62 | 11.424 | 12.355 | 1.630 | held |  | 4, 4, 4 |
| Ag 63 | 11.104 | 12.925 | −6.945 | 0.903 | +0.052 | 4, 4, 5 |
| Ag 64 | 6.997 | 1.596 | 3.105 | held |  | 4, 4, 4 |
| Cs 65 | 2.597 | 0.290 | −9.816 | 1.006 | +0.606 | 7, 4, 4 |
| Cs 66 | 7.356 | 4.459 | −8.342 | 0.694 | −0.078 | 7, 5, 6 |
| Cs 67 | 2.565 | 4.674 | −6.795 | 0.388 | +0.080 | 7, 6, 7 |
| Cs 68 | 8.196 | 8.501 | −6.500 | 0.329 | +0.016 | 7, 7, 7 |
| Cs 69 | 3.418 | 8.704 | −4.597 | 0.139 | −0.081 | 7, 7, 7 |
| Cs 70 | 8.997 | 12.225 | −3.520 | held |  | 8, 8, 8 |
| Cs 71 | 5.178 | 12.349 | −1.905 | held |  | 9, 9, 9 |
| Cs 72 | 6.857 | 2.946 | −0.471 | held |  | 6, 6, 6 |
| Cs 73 | 2.094 | 3.260 | 0.788 | held |  | 7, 7, 7 |
| Cs 74 | 7.702 | 6.894 | 1.578 | held |  | 7, 7, 7 |
| Cs 75 | 2.632 | 6.773 | 3.283 | held |  | 7, 7, 7 |
| Cs 76 | 8.184 | 10.853 | 3.514 | held |  | 7, 7, 7 |
| Cs 77 | 12.366 | 10.750 | 5.391 | 0.086 | +0.071 | 7, 7, 7 |
| Cs 78 | 4.937 | 1.879 | 6.582 | 0.133 | +0.104 | 8, 8, 8 |
| Cs 79 | 0.914 | 1.936 | 8.216 | 0.240 | +0.123 | 9, 7, 7 |
| Cs 80 | 6.645 | 4.847 | 9.658 | 0.332 | +0.130 | 6, 4, 4 |

These are the cut slab's bonds that have an atom within 2 Å of the outermost ones, with the same pairs of atoms after relaxing.

| Bond | Count | Mean and range as cut (Å) | Relaxed (Å) |
| --- | --- | --- | --- |
| Li–Cl | 1 | 2.299 (2.30) | 2.288 (2.29) |
| Cs–Cl | 28 | 3.472 (3.25 to 3.78) | 3.482 (3.26 to 3.95) |
| Cu–Cl | 1 | 2.324 (2.32) | 2.298 (2.30) |
| Ag–Ga | 1 | 2.469 (2.47) | 2.580 (2.58) |
| Ga–Cl | 2 | 2.458 (2.41 to 2.51) | 2.422 (2.40 to 2.45) |
| Na–Cl | 18 | 2.796 (2.63 to 3.00) | 2.709 (2.54 to 2.93) |

No surface stress is taken from this slab, since a held atom is under more than 0.5 eV/Å or has lost a neighbour.

### What the slabs give

| Face | DFT (J/m²) | PET-MAD (J/m²) | Ratio | 2γ in DFT (meV/Å²) |
| --- | --- | --- | --- | --- |
| (1 −1 0) | 0.275 | 0.279 | 0.99 | 34.4 |
| (1 1 −1) | 0.303 | 0.310 | 0.98 | 37.9 |
| (010) | 0.325 | 0.311 | 1.04 | 40.5 |

The errors of (1 −1 0) in J/m² are 0.000 for further relaxation, 0.006 for the thickness and 0.000 for the mesh, which combine as √(0.000² + 0.006² + 0.000²) = 0.006. The errors of (1 1 −1) in J/m² are 0.000 for further relaxation, 0.007 for the thickness and 0.000 for the mesh, which combine as √(0.000² + 0.007² + 0.000²) = 0.007. The mesh's was found on (1 −1 0), and is taken for every face. The error bars cover further relaxation, the thickness and the mesh. They don't cover the functional's own error.

The least work that parts the crystal along (1 −1 0) is that of making two faces, 2γ = 0.551 J/m². A real crack takes more.

### Result

Of the 3 faces calculated in r²SCAN+rVV10, the lowest is (1 −1 0) at 0.28 ± 0.01 J/m², with Cl and Cs outermost on top and Na, Cl and Cs below. Its cut breaks 9 Na–Cl bonds and 16 Cs–Cl bonds in each surface cell. Making two such faces takes 2γ = 0.55 J/m², or 34 meV/Å². Next come (1 1 −1) at 0.30 ± 0.01 and (010) at roughly 0.32 J/m². PET-MAD gives 0.28, 0.31 and 0.31 for these. The error bars cover further relaxation, the thickness and the mesh. They don't cover the functional's own error. In PET-MAD the 12 faces run from 0.27 to 0.34 J/m².

By PET-MAD's energies the equilibrium crystal has the most area on (001) (20% of its area), (1 −1 0) (11%) and (1 1 −1) (10%), with a mean of 0.30 J/m².

### Limits

The faces are clean, in vacuum and at 0 K, and have the crystal's own composition. A rearrangement that one shake missed, a reconstruction in a larger cell, another termination or adsorbed molecules could lower them. The relaxation of (010) ended with forces of up to 0.26 eV/Å. Its next step was expected to gain 0.005 J/m², and later ones could gain more. (010) has one DFT point, at PET-MAD's geometry. The two sides of (1 −1 0) differ, so its energy is their mean. The two sides of (1 1 −1) differ, so its energy is their mean. The two sides of (010) differ, so its energy is their mean. In PET-MAD an atom moves over 2 Å on (011), which may be a reaction. DFT didn't check that, and the ranking depends on it. PET-MAD's lowest face, (−3 1 1), has no DFT value, so the lowest in DFT may not be the lowest. The (010) slab is polar and has lost the crystal's gap, so its γ may change with the thickness, and a real face would probably reconstruct or take up ions.

On (1 1 −1) the slab's unlike sides leave an electric field in its middle, so γ in DFT may change with the thickness by more than PET-MAD's test and the ± show.

Further known sources of error: the slab's atoms that were held still; the cell's limited size.

## Band edges against the vacuum of Cs₈Na₈LiGaCuAgCl₂₀, polymorph F2

### Set-up

The slabs are cut from F2-1, the ordering of polymorph F2 that stands for the most weight at 300 K, 95%. The slabs are those of the surface energies, with the same indices.

A crystal's levels have no zero of their own, so a slab ties them to the vacuum. A thin slab's own levels are moved by its faces and by confinement, so the crystal's edges are carried into it instead, by the potential at the cores of the atoms in its middle. The ionisation energy runs from the valence top to the vacuum, and the electron affinity from the conduction bottom. Both depend on the face, through its dipole.

### The crystal

In r²SCAN+rVV10 on a 3×3×2 mesh, VASP printed the potential at each atom's core, and the levels at the k-points of the two edges:

```
 average (electrostatic) potential at core
       1 -42.9284       2 -51.6760       3 -51.4418       4 -51.9014       5 -51.4781
       6 -51.7024       7 -51.8403       8 -51.6233       9 -51.4356      10-151.0222
      11-151.2691      12-151.2389      13-151.5586      14-151.0196      15-151.0746
      16-151.9584      17-151.4960      18-150.7745      19-151.9951      20-151.3033
      21-150.9747      22-151.8332      23-151.0157      24-151.2191      25-152.1105
      26-150.8599      27-150.9521      28-151.0616      29-151.2200      30 -61.3456
      31-119.1915      32 -96.9683      33 -75.9525      34 -75.9696      35 -75.9847
      36 -75.9638      37 -76.0600      38 -75.8352      39 -76.0171      40 -76.1650

 k-point     4 :       0.3333    0.3333    0.0000
  band No.  band energies     occupation 
    155       1.1508      2.00000
    156       1.5055      2.00000
    157       1.6312      2.00000
    158       4.7273      0.00000
    159       5.1433      0.00000
    160       5.4035      0.00000

 k-point     5 :      -0.3333    0.3333    0.0000
  band No.  band energies     occupation 
    155       1.1499      2.00000
    156       1.5054      2.00000
    157       1.6310      2.00000
    158       4.7091      0.00000
    159       5.1536      0.00000
    160       5.4191      0.00000
```

The highest filled level is 1.631 eV and the lowest empty one 4.709, on the crystal's own zero. The band structure of this state, which has more k-points and is given with its DFT results, found its top 0.000 eV above the mesh's, so at 1.631 eV, and a gap of 3.078.

### The (1 −1 0) face

The slab has 80 atoms in 2 repeats of the crystal, and as cut is 14.7 Å thick. No thicker one was run in DFT.

This is VASP's electrostatic energy of an electron, averaged over planes, on the slab's own zero. Each pair is a height above the slab's middle in Å and the energy in eV.

```
−15.06 2.344; −14.56 2.344; −14.06 2.344; −13.56 2.344; −13.06 2.344; −12.56 2.344; −12.06 2.344; −11.56 2.344; −11.06 2.344; −10.56 2.344; −10.06 2.343; −9.56 2.342; −9.06 2.335; −8.56 2.306; −8.06 2.164; −7.56 1.451; −7.06 −1.186; −6.56 −3.012; −6.06 −2.666; −5.56 −3.154; −5.06 −3.836; −4.56 −3.750; −4.06 −2.917; −3.56 −3.654; −3.06 −4.350; −2.56 −3.296; −2.06 −4.500; −1.56 −4.747; −1.06 −2.160; −0.56 −2.735; −0.06 −4.389; 0.44 −3.668; 0.94 −2.842; 1.44 −2.806; 1.94 −3.694; 2.44 −3.402; 2.94 −2.448; 3.44 −3.770; 3.94 −2.800; 4.44 −2.695; 4.94 −5.183; 5.44 −3.759; 5.94 −0.724; 6.44 −1.043; 6.94 −0.519; 7.44 1.347; 7.94 2.818; 8.44 3.173; 8.94 3.245; 9.44 3.260; 9.94 3.263; 10.44 3.264; 10.94 3.264; 11.44 3.264; 11.94 3.264; 12.44 3.264; 12.94 3.263; 13.44 3.263; 13.94 3.263; 14.44 3.263; 14.94 3.263
```

The vacuum level, read 1.5 Å from the cell's edge, is 2.344 eV below the slab and 3.263 above it. It changes by 0.000 eV over the next 0.7 Å inward.

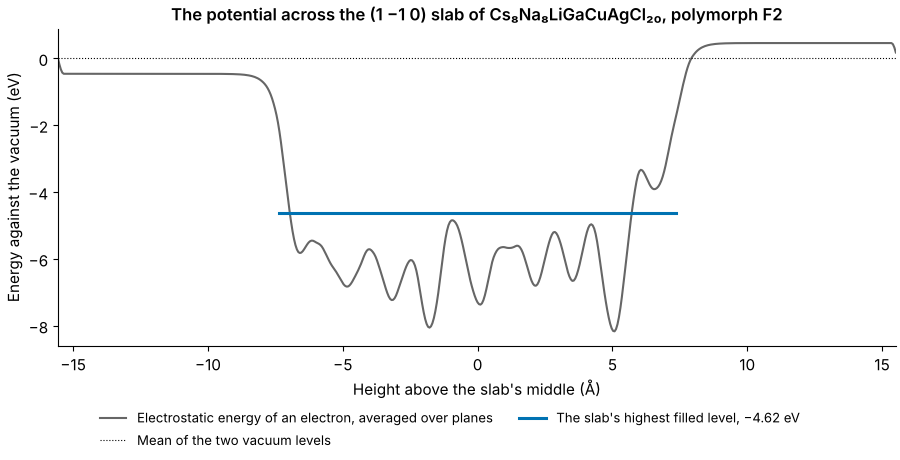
The potential across the (1 −1 0) slab in r²SCAN+rVV10, with the slab's own highest filled level. The step at the cell's edge is the dipole correction.

VASP printed the potential at each atom's core, and the levels at the k-points of the slab's highest filled one and its lowest empty one:

```
 average (electrostatic) potential at core
       1 -46.7287       2 -46.2804       3 -55.9796       4 -55.6084       5 -55.7941
       6 -55.2396       7 -55.2756       8 -54.8114       9 -55.5101      10 -55.2387
      11 -54.8812      12 -54.7099      13 -55.1116      14 -54.9493      15 -54.6805
      16 -54.3937      17 -54.9531      18 -54.7930      19-154.5429      20-154.6130
      21-155.1039      22-155.4109      23-154.7660      24-155.2023      25-154.9661
      26-154.5467      27-154.8500      28-154.2316      29-155.1693      30-154.5441
      31-154.9044      32-154.7386      33-154.8983      34-155.6259      35-154.5286
      36-155.3708      37-155.4775      38-154.4612      39-154.6094      40-155.0451
      41-154.1662      42-155.1776      43-154.5432      44-154.9317      45-154.3188
      46-154.2366      47-154.5330      48-154.3119      49-154.3043      50-154.1111
      51-154.4056      52-154.4071      53-153.5961      54-155.0479      55-153.8235
      56-154.9059      57-154.6286      58-153.2466      59 -64.7528      60 -64.8255
      61-122.7754      62-122.1332      63-100.4921      64-100.1072      65 -80.2144
      66 -80.1914      67 -80.0120      68 -79.9004      69 -80.0204      70 -79.7232
      71 -79.7513      72 -79.3109      73 -79.5196      74 -79.3843      75 -79.1580
      76 -79.4942      77 -79.3688      78 -79.4441      79 -80.1757      80 -79.6734

 k-point     2 :       0.5000    0.0000    0.0000
  band No.  band energies     occupation 
    312      -1.9451      2.00000
    313      -1.8216      2.00000
    314      -1.8126      2.00000
    315       1.1916      0.00000
    316       1.2926      0.00000
    317       1.4784      0.00000

 k-point     1 :       0.0000    0.0000    0.0000
  band No.  band energies     occupation 
    312      -1.9425      2.00000
    313      -1.8221      2.00000
    314      -1.8134      2.00000
    315       1.1376      0.00000
    316       1.3098      0.00000
    317       1.5068      0.00000
```

The potential at each atom's core, in eV, is compared with that at the same site of the crystal. The atoms marked as inner give the shift between the two zeros, and the others show how far the face's influence reaches.

| Atom | Height (Å) | In the slab | In the crystal | Shift | Inner |
| --- | --- | --- | --- | --- | --- |
| Na 3 | −6.84 | −55.980 | −51.623 | −4.356 |  |
| Cl 19 | −6.80 | −154.543 | −151.022 | −3.521 |  |
| Cl 20 | −6.76 | −154.613 | −151.062 | −3.551 |  |
| Cs 65 | −6.67 | −80.214 | −75.953 | −4.262 |  |
| Na 5 | −6.57 | −55.794 | −51.840 | −3.954 |  |
| Cl 21 | −6.45 | −155.104 | −151.496 | −3.608 |  |
| Cl 22 | −5.89 | −155.411 | −151.833 | −3.578 |  |
| Cl 23 | −5.74 | −154.766 | −151.075 | −3.691 |  |
| Na 4 | −5.71 | −55.608 | −51.436 | −4.173 |  |
| Cu 59 | −5.66 | −64.753 | −61.346 | −3.407 |  |
| Cl 24 | −5.20 | −155.202 | −151.559 | −3.644 |  |
| Cs 66 | −5.11 | −80.191 | −76.165 | −4.026 |  |
| Cl 25 | −5.09 | −154.966 | −150.860 | −4.106 |  |
| Cl 26 | −4.64 | −154.547 | −151.219 | −3.328 |  |
| Na 6 | −4.59 | −55.240 | −51.442 | −3.798 |  |
| Cs 67 | −4.54 | −80.012 | −75.985 | −4.027 |  |
| Cl 27 | −4.42 | −154.850 | −151.303 | −3.547 |  |
| Na 7 | −4.17 | −55.276 | −51.676 | −3.600 |  |
| Ag 63 | −3.80 | −100.492 | −96.968 | −3.524 |  |
| Cl 30 | −3.54 | −154.544 | −150.774 | −3.770 |  |
| Li 1 | −3.50 | −46.729 | −42.928 | −3.800 |  |
| Cs 68 | −3.44 | −79.900 | −75.970 | −3.931 |  |
| Cs 69 | −3.21 | −80.020 | −76.060 | −3.960 |  |
| Cl 29 | −3.15 | −155.169 | −151.220 | −3.949 |  |
| Cl 28 | −2.95 | −154.232 | −150.952 | −3.279 |  |
| Cl 31 | −2.85 | −154.904 | −151.269 | −3.635 |  |
| Cl 32 | −2.24 | −154.739 | −151.020 | −3.719 | yes |
| Na 8 | −2.09 | −54.811 | −51.478 | −3.333 | yes |
| Cs 70 | −1.97 | −79.723 | −75.964 | −3.759 | yes |
| Ga 61 | −1.94 | −122.775 | −119.192 | −3.584 | yes |
| Cl 33 | −1.78 | −154.898 | −151.239 | −3.659 | yes |
| Na 9 | −1.71 | −55.510 | −51.901 | −3.609 | yes |
| Cl 34 | −1.65 | −155.626 | −152.111 | −3.515 | yes |
| Cl 35 | −1.58 | −154.529 | −151.016 | −3.513 | yes |
| Cs 71 | −1.42 | −79.751 | −76.017 | −3.734 | yes |
| Cl 36 | −0.63 | −155.371 | −151.958 | −3.412 | yes |
| Cs 72 | −0.55 | −79.311 | −75.835 | −3.476 | yes |
| Na 10 | −0.46 | −55.239 | −51.623 | −3.615 | yes |
| Na 11 | −0.42 | −54.881 | −51.702 | −3.179 | yes |
| Cl 37 | −0.13 | −155.477 | −151.995 | −3.482 | yes |
| Cl 38 | −0.10 | −154.461 | −151.022 | −3.439 | yes |
| Cl 39 | 0.11 | −154.609 | −151.062 | −3.548 | yes |
| Cl 40 | 0.34 | −155.045 | −151.496 | −3.549 | yes |
| Cl 41 | 0.46 | −154.166 | −150.975 | −3.191 | yes |
| Cs 73 | 0.51 | −79.520 | −75.953 | −3.567 | yes |
| Na 12 | 0.88 | −54.710 | −51.436 | −3.274 | yes |
| Na 13 | 1.06 | −55.112 | −51.840 | −3.271 | yes |
| Cl 42 | 1.14 | −155.178 | −151.833 | −3.344 | yes |
| Cu 60 | 1.18 | −64.826 | −61.346 | −3.480 | yes |
| Cl 43 | 1.22 | −154.543 | −151.075 | −3.469 | yes |
| Cs 74 | 1.70 | −79.384 | −76.165 | −3.219 | yes |
| Cl 44 | 1.85 | −154.932 | −151.559 | −3.373 | yes |
| Cl 45 | 2.10 | −154.319 | −150.860 | −3.459 | yes |
| Cl 46 | 2.14 | −154.237 | −151.219 | −3.018 | yes |
| Na 14 | 2.40 | −54.949 | −51.442 | −3.508 | yes |
| Cs 75 | 2.46 | −79.158 | −75.985 | −3.173 | yes |
| Na 15 | 2.51 | −54.681 | −51.676 | −3.005 | yes |
| Cl 47 | 2.52 | −154.533 | −151.303 | −3.230 | yes |
| Ag 64 | 3.20 | −100.107 | −96.968 | −3.139 |  |
| Cs 76 | 3.40 | −79.494 | −75.970 | −3.525 |  |
| Li 2 | 3.44 | −46.280 | −42.928 | −3.352 |  |
| Cl 48 | 3.48 | −154.312 | −150.952 | −3.360 |  |
| Cl 49 | 3.49 | −154.304 | −151.220 | −3.084 |  |
| Cl 50 | 3.78 | −154.111 | −150.774 | −3.337 |  |
| Cs 77 | 3.81 | −79.369 | −76.060 | −3.309 |  |
| Cl 51 | 4.32 | −154.406 | −151.269 | −3.136 |  |
| Cl 52 | 4.79 | −154.407 | −151.020 | −3.388 |  |
| Cl 53 | 4.90 | −153.596 | −151.239 | −2.357 |  |
| Cl 54 | 5.07 | −155.048 | −152.111 | −2.937 |  |
| Cs 78 | 5.08 | −79.444 | −75.964 | −3.480 |  |
| Na 16 | 5.11 | −54.394 | −51.478 | −2.916 |  |
| Ga 62 | 5.12 | −122.133 | −119.192 | −2.942 |  |
| Na 17 | 5.18 | −54.953 | −51.901 | −3.052 |  |
| Cl 55 | 5.37 | −153.823 | −151.016 | −2.808 |  |
| Cs 79 | 5.37 | −80.176 | −76.017 | −4.159 |  |
| Na 18 | 5.82 | −54.793 | −51.702 | −3.091 |  |
| Cl 56 | 6.58 | −154.906 | −151.958 | −2.947 |  |
| Cl 57 | 6.62 | −154.629 | −151.995 | −2.633 |  |
| Cs 80 | 6.66 | −79.673 | −75.835 | −3.838 |  |
| Cl 58 | 7.24 | −153.247 | −150.975 | −2.272 |  |

The 32 inner atoms' mean shift is −3.428 eV, with a scatter of 0.144 about a slope that, if it went on, would drop 0.61 eV from the middle to a side.

No band edges are taken from this face, since its two sides differ, and its middle holds a field of about 0.08 V/Å, in a slab 15 Å thick. Its own highest filled level lies 4.16 and 5.08 eV under the vacuum below and above.

### The (1 1 −1) face

The slab has 80 atoms in 2 repeats of the crystal, and as cut is 15.1 Å thick. No thicker one was run in DFT.

This is VASP's electrostatic energy of an electron, averaged over planes, on the slab's own zero. Each pair is a height above the slab's middle in Å and the energy in eV.

```
−15.25 1.834; −14.75 1.834; −14.25 1.835; −13.75 1.835; −13.25 1.835; −12.75 1.835; −12.25 1.835; −11.75 1.835; −11.25 1.835; −10.75 1.835; −10.25 1.835; −9.75 1.833; −9.25 1.824; −8.75 1.782; −8.25 1.585; −7.75 0.767; −7.25 0.303; −6.75 0.259; −6.25 −1.556; −5.75 −4.256; −5.25 −6.454; −4.75 −6.894; −4.25 −4.614; −3.75 −2.960; −3.25 −2.638; −2.75 −2.959; −2.25 −5.623; −1.75 −7.204; −1.25 −3.929; −0.75 −2.272; −0.25 −0.401; 0.25 −0.576; 0.75 −3.295; 1.25 −4.933; 1.75 −6.006; 2.25 −4.544; 2.75 −2.194; 3.25 −0.982; 3.75 −1.615; 4.25 −3.582; 4.75 −5.843; 5.25 −3.082; 5.75 −1.192; 6.25 0.751; 6.75 2.081; 7.25 2.097; 7.75 2.289; 8.25 3.153; 8.75 3.376; 9.25 3.425; 9.75 3.435; 10.25 3.438; 10.75 3.439; 11.25 3.439; 11.75 3.439; 12.25 3.439; 12.75 3.440; 13.25 3.440; 13.75 3.440; 14.25 3.440; 14.75 3.440; 15.25 3.440
```

The vacuum level, read 1.5 Å from the cell's edge, is 1.834 eV below the slab and 3.440 above it. It changes by 0.001 eV over the next 0.7 Å inward.

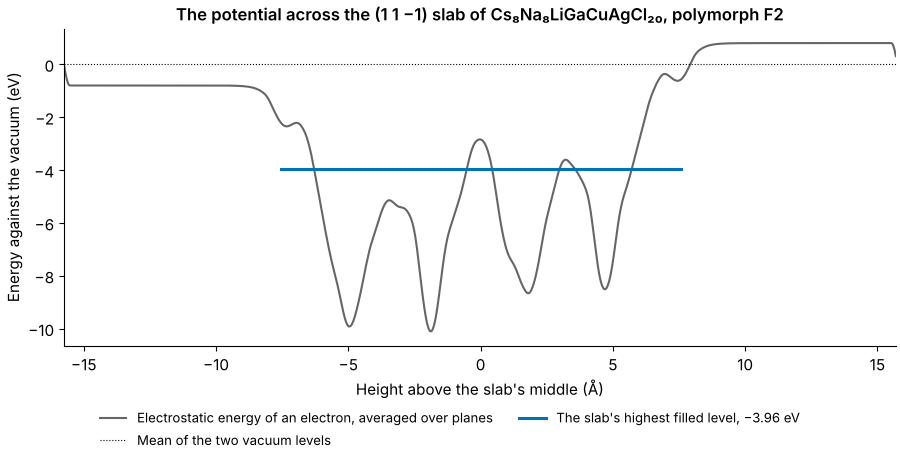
The potential across the (1 1 −1) slab in r²SCAN+rVV10, with the slab's own highest filled level. The step at the cell's edge is the dipole correction.

VASP printed the potential at each atom's core, and the levels at the k-points of the slab's highest filled one and its lowest empty one:

```
 average (electrostatic) potential at core
       1 -46.7923       2 -46.0711       3 -56.1953       4 -56.5834       5 -55.9469
       6 -55.6130       7 -55.6836       8 -55.7719       9 -55.4466      10 -55.2209
      11 -55.4504      12 -54.9938      13 -55.0516      14 -54.4119      15 -54.7941
      16 -54.6349      17 -54.7459      18 -54.5070      19-154.4454      20-156.2458
      21-155.2832      22-155.3493      23-156.2236      24-155.0170      25-154.9555
      26-156.3564      27-155.4289      28-154.8655      29-155.3246      30-156.1899
      31-154.9855      32-154.7661      33-154.8878      34-155.2591      35-155.4694
      36-154.5470      37-154.7847      38-155.2371      39-155.1900      40-154.2530
      41-154.2920      42-154.3897      43-154.7603      44-154.3600      45-154.0906
      46-155.2139      47-154.6446      48-154.2039      49-153.7010      50-154.8492
      51-154.0048      52-153.4076      53-153.9093      54-154.2765      55-154.4130
      56-153.4626      57-154.0972      58-153.0825      59 -65.4361      60 -64.2925
      61-123.4053      62-122.1841      63-101.1679      64 -99.8635      65 -81.2974
      66 -80.4803      67 -80.1172      68 -80.3100      69 -80.0752      70 -79.8092
      71 -79.9571      72 -79.5754      73 -79.4209      74 -79.1139      75 -79.1487
      76 -78.9979      77 -78.9397      78 -79.2322      79 -79.5302      80 -79.7873

 k-point     1 :       0.0000    0.0000    0.0000
  band No.  band energies     occupation 
    312      -1.8518      2.00000
    313      -1.3928      2.00000
    314      -1.3203      2.00000
    315       0.5421      0.00000
    316       0.8687      0.00000
    317       0.9490      0.00000

 k-point     4 :       0.5000    0.5000    0.0000
  band No.  band energies     occupation 
    312      -1.8480      2.00000
    313      -1.3931      2.00000
    314      -1.3203      2.00000
    315       0.5248      0.00000
    316       0.9169      0.00000
    317       1.0597      0.00000
```

The potential at each atom's core, in eV, is compared with that at the same site of the crystal. The atoms marked as inner give the shift between the two zeros, and the others show how far the face's influence reaches.

| Atom | Height (Å) | In the slab | In the crystal | Shift | Inner |
| --- | --- | --- | --- | --- | --- |
| Cl 19 | −7.46 | −154.445 | −151.022 | −3.423 |  |
| Na 3 | −6.77 | −56.195 | −51.702 | −4.493 |  |
| Na 4 | −6.31 | −56.583 | −51.901 | −4.682 |  |
| Na 5 | −6.15 | −55.947 | −51.676 | −4.271 |  |
| Cl 20 | −5.97 | −156.246 | −151.958 | −4.287 |  |
| Cl 21 | −5.77 | −155.283 | −151.016 | −4.267 |  |
| Cs 65 | −5.63 | −81.297 | −76.165 | −5.132 |  |
| Cl 22 | −5.42 | −155.349 | −151.219 | −4.130 |  |
| Cl 23 | −5.26 | −156.224 | −151.833 | −4.390 |  |
| Cs 66 | −5.15 | −80.480 | −75.964 | −4.516 |  |
| Cl 24 | −5.04 | −155.017 | −151.239 | −3.778 |  |
| Cl 25 | −4.86 | −154.956 | −151.020 | −3.936 |  |
| Cl 27 | −4.78 | −155.429 | −151.559 | −3.870 |  |
| Cl 26 | −4.76 | −156.356 | −152.111 | −4.246 |  |
| Cs 67 | −4.65 | −80.117 | −76.017 | −4.100 |  |
| Cs 68 | −4.31 | −80.310 | −75.985 | −4.325 |  |
| Na 6 | −4.30 | −55.613 | −51.478 | −4.135 |  |
| Ga 61 | −4.11 | −123.405 | −119.192 | −4.214 |  |
| Cl 28 | −4.06 | −154.865 | −151.075 | −3.791 |  |
| Cu 59 | −3.69 | −65.436 | −61.346 | −4.090 |  |
| Na 7 | −3.37 | −55.684 | −51.436 | −4.248 |  |
| Cl 29 | −3.11 | −155.325 | −150.975 | −4.350 |  |
| Na 8 | −3.09 | −55.772 | −51.840 | −3.932 |  |
| Ag 63 | −3.08 | −101.168 | −96.968 | −4.200 |  |
| Li 1 | −2.98 | −46.792 | −42.928 | −3.864 |  |
| Cs 69 | −2.53 | −80.075 | −75.835 | −4.240 | yes |
| Cl 30 | −2.30 | −156.190 | −151.995 | −4.195 | yes |
| Cs 70 | −1.97 | −79.809 | −75.970 | −3.840 | yes |
| Cl 31 | −1.97 | −154.986 | −151.220 | −3.766 | yes |
| Cl 32 | −1.92 | −154.766 | −150.952 | −3.814 | yes |
| Cl 33 | −1.87 | −154.888 | −151.062 | −3.826 | yes |
| Cl 34 | −1.83 | −155.259 | −151.269 | −3.990 | yes |
| Cl 35 | −1.80 | −155.469 | −151.496 | −3.973 | yes |
| Cs 71 | −1.74 | −79.957 | −76.060 | −3.897 | yes |
| Cl 36 | −1.51 | −154.547 | −150.774 | −3.773 | yes |
| Cs 72 | −1.01 | −79.575 | −75.953 | −3.623 | yes |
| Cl 37 | −0.92 | −154.785 | −151.022 | −3.762 | yes |
| Cl 38 | −0.89 | −155.237 | −151.303 | −3.934 | yes |
| Na 9 | −0.50 | −55.447 | −51.702 | −3.744 | yes |
| Na 10 | −0.47 | −55.221 | −51.623 | −3.598 | yes |
| Na 11 | −0.15 | −55.450 | −51.901 | −3.549 | yes |
| Na 12 | 0.16 | −54.994 | −51.442 | −3.552 | yes |
| Na 13 | 0.34 | −55.052 | −51.676 | −3.376 | yes |
| Cl 39 | 0.75 | −155.190 | −151.958 | −3.232 | yes |
| Cs 73 | 0.80 | −79.421 | −76.165 | −3.256 | yes |
| Cl 40 | 0.92 | −154.253 | −150.860 | −3.393 | yes |
| Cl 41 | 1.08 | −154.292 | −151.016 | −3.276 | yes |
| Cl 42 | 1.08 | −154.390 | −151.219 | −3.171 | yes |
| Cl 43 | 1.47 | −154.760 | −151.833 | −2.927 | yes |
| Cs 74 | 1.56 | −79.114 | −75.964 | −3.150 | yes |
| Cl 44 | 1.73 | −154.360 | −151.239 | −3.121 | yes |
| Cl 45 | 1.82 | −154.091 | −151.020 | −3.071 | yes |
| Cl 46 | 1.88 | −155.214 | −152.111 | −3.103 | yes |
| Cl 47 | 1.93 | −154.645 | −151.559 | −3.086 | yes |
| Cs 75 | 2.02 | −79.149 | −76.017 | −3.132 | yes |
| Cs 76 | 2.38 | −78.998 | −75.985 | −3.013 | yes |
| Ga 62 | 2.44 | −122.184 | −119.192 | −2.993 | yes |
| Na 14 | 2.45 | −54.412 | −51.478 | −2.934 | yes |
| Cl 48 | 2.55 | −154.204 | −151.075 | −3.129 | yes |
| Cu 60 | 2.89 | −64.293 | −61.346 | −2.947 | yes |
| Na 15 | 3.21 | −54.794 | −51.436 | −3.358 |  |
| Na 16 | 3.50 | −54.635 | −51.840 | −2.795 |  |
| Ag 64 | 3.55 | −99.864 | −96.968 | −2.895 |  |
| Cl 49 | 3.62 | −153.701 | −150.975 | −2.726 |  |
| Li 2 | 3.78 | −46.071 | −42.928 | −3.143 |  |
| Cl 50 | 4.20 | −154.849 | −151.995 | −2.854 |  |
| Cs 77 | 4.33 | −78.940 | −75.835 | −3.105 |  |
| Cl 52 | 4.54 | −153.408 | −150.952 | −2.456 |  |
| Cl 55 | 4.67 | −154.413 | −151.496 | −2.917 |  |
| Cl 51 | 4.70 | −154.005 | −151.220 | −2.785 |  |
| Cl 54 | 4.72 | −154.276 | −151.269 | −3.007 |  |
| Cl 53 | 4.76 | −153.909 | −151.062 | −2.848 |  |
| Cs 79 | 5.05 | −79.530 | −76.060 | −3.470 |  |
| Cs 78 | 5.07 | −79.232 | −75.970 | −3.263 |  |
| Cl 56 | 5.25 | −153.463 | −150.774 | −2.688 |  |
| Cl 57 | 5.78 | −154.097 | −151.303 | −2.794 |  |
| Cs 80 | 5.82 | −79.787 | −75.953 | −3.835 |  |
| Na 17 | 6.05 | −54.746 | −51.623 | −3.123 |  |
| Na 18 | 6.39 | −54.507 | −51.442 | −3.065 |  |
| Cl 58 | 7.52 | −153.083 | −150.860 | −2.223 |  |

The 35 inner atoms' mean shift is −3.468 eV, with a scatter of 0.105 about a slope that, if it went on, would drop 1.67 eV from the middle to a side.

No band edges are taken from this face, since its two sides differ, and its middle holds a field of about 0.2 V/Å, in a slab 15 Å thick. Its own highest filled level lies 3.15 and 4.76 eV under the vacuum below and above.

### The (010) face

The slab has 80 atoms in 2 repeats of the crystal, and as cut is 19.8 Å thick. No thicker one was run in DFT.

This is VASP's electrostatic energy of an electron, averaged over planes, on the slab's own zero. Each pair is a height above the slab's middle in Å and the energy in eV.

```
−17.59 1.779; −17.09 1.779; −16.59 1.779; −16.09 1.779; −15.59 1.779; −15.09 1.779; −14.59 1.779; −14.09 1.779; −13.59 1.779; −13.09 1.779; −12.59 1.778; −12.09 1.774; −11.59 1.751; −11.09 1.631; −10.59 1.017; −10.09 −0.604; −9.59 −1.703; −9.09 −1.934; −8.59 −4.115; −8.09 −6.218; −7.59 −4.985; −7.09 −5.194; −6.59 −5.252; −6.09 −2.851; −5.59 −2.833; −5.09 −5.120; −4.59 −4.524; −4.09 −2.768; −3.59 −2.514; −3.09 −2.807; −2.59 −1.879; −2.09 −3.356; −1.59 −3.898; −1.09 −3.037; −0.59 −2.529; −0.09 −2.680; 0.41 −1.190; 0.91 −1.403; 1.41 −4.164; 1.91 −3.675; 2.41 −2.046; 2.91 −3.689; 3.41 −3.930; 3.91 −0.749; 4.41 0.127; 4.91 −3.234; 5.41 −3.482; 5.91 −0.898; 6.41 −0.533; 6.91 −0.751; 7.41 −0.193; 7.91 −1.172; 8.41 −2.096; 8.91 −1.697; 9.41 −0.637; 9.91 1.191; 10.41 3.787; 10.91 4.785; 11.41 4.987; 11.91 5.026; 12.41 5.033; 12.91 5.035; 13.41 5.035; 13.91 5.035; 14.41 5.035; 14.91 5.035; 15.41 5.035; 15.91 5.035; 16.41 5.035; 16.91 5.035; 17.41 5.035
```

The vacuum level, read 1.5 Å from the cell's edge, is 1.779 eV below the slab and 5.035 above it. It changes by 0.000 eV over the next 0.7 Å inward.

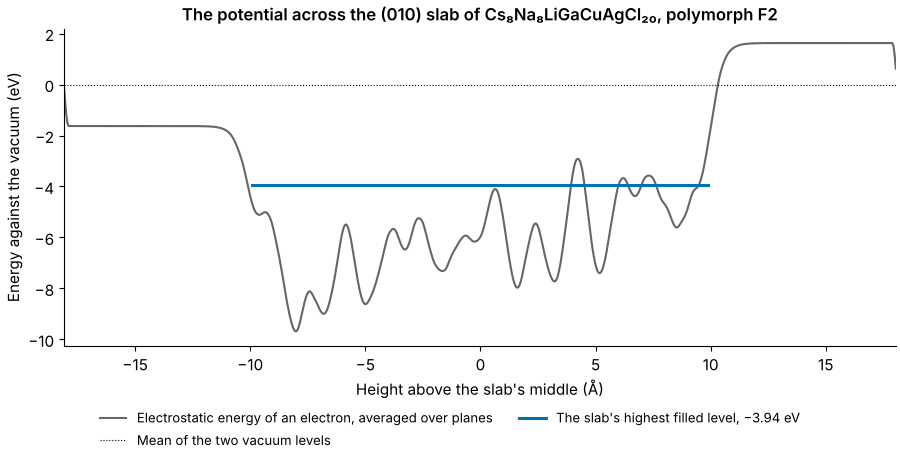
The potential across the (010) slab in r²SCAN+rVV10, with the slab's own highest filled level. The step at the cell's edge is the dipole correction.

VASP printed the potential at each atom's core, and the levels at the k-points of the slab's highest filled one and its lowest empty one:

```
 average (electrostatic) potential at core
       1 -46.3221       2 -44.4559       3 -55.8991       4 -55.4860       5 -55.4449
       6 -55.3552       7 -54.8045       8 -54.6490       9 -54.6518      10 -54.5942
      11 -54.3830      12 -53.8269      13 -53.1838      14 -53.3256      15 -52.8567
      16 -53.4055      17 -53.1599      18 -52.9075      19-154.0605      20-155.3304
      21-156.2198      22-156.1552      23-155.2834      24-155.6917      25-154.9068
      26-154.6999      27-154.9448      28-155.6557      29-155.2184      30-154.5743
      31-154.7253      32-154.3539      33-154.4353      34-154.3569      35-153.9701
      36-154.2721      37-154.7319      38-153.7950      39-153.6932      40-154.0032
      41-154.4109      42-154.4607      43-153.5143      44-153.9684      45-153.1455
      46-152.6647      47-152.7515      48-153.4068      49-153.1608      50-152.7015
      51-152.7651      52-152.6165      53-152.3869      54-152.6277      55-151.9368
      56-152.4148      57-151.7879      58-151.6119      59 -65.4705      60 -63.5447
      61-123.5221      62-121.5586      63-101.0630      64 -99.1467      65 -81.0300
      66 -80.0839      67 -80.0724      68 -79.8099      69 -79.6350      70 -79.4757
      71 -79.2277      72 -78.8569      73 -78.5798      74 -78.3766      75 -78.0533
      76 -78.1990      77 -77.8710      78 -77.3772      79 -77.5183      80 -77.8208

 k-point     2 :       0.5000    0.0000    0.0000
  band No.  band energies     occupation 
    312      -1.0487      2.00000
    313      -0.6766      2.00000
    314      -0.5358      1.98404
    315      -0.4346      0.01821
    316       0.5312      0.00000
    317       1.2359      0.00000

 k-point     4 :       0.5000    0.5000    0.0000
  band No.  band energies     occupation 
    312      -1.0520      2.00000
    313      -0.6780      2.00000
    314      -0.5368      1.98598
    315      -0.4398      0.03412
    316       0.5369      0.00000
    317       1.1837      0.00000
```

The potential at each atom's core, in eV, is compared with that at the same site of the crystal. The atoms marked as inner give the shift between the two zeros, and the others show how far the face's influence reaches.

| Atom | Height (Å) | In the slab | In the crystal | Shift | Inner |
| --- | --- | --- | --- | --- | --- |
| Cs 65 | −9.82 | −81.030 | −75.953 | −5.078 |  |
| Cl 19 | −9.70 | −154.060 | −150.952 | −3.108 |  |
| Cl 20 | −8.77 | −155.330 | −151.559 | −3.772 |  |
| Na 3 | −8.67 | −55.899 | −51.840 | −4.059 |  |
| Cs 66 | −8.34 | −80.084 | −75.970 | −4.114 |  |
| Ga 61 | −8.22 | −123.522 | −119.192 | −4.331 |  |
| Cl 22 | −8.11 | −156.155 | −152.111 | −4.045 |  |
| Cl 21 | −8.00 | −156.220 | −151.995 | −4.225 |  |
| Cl 23 | −7.74 | −155.283 | −151.269 | −4.014 |  |
| Cl 24 | −7.10 | −155.692 | −151.833 | −3.858 |  |
| Ag 63 | −6.94 | −101.063 | −96.968 | −4.095 |  |
| Cu 59 | −6.89 | −65.471 | −61.346 | −4.125 |  |
| Cs 67 | −6.79 | −80.072 | −76.017 | −4.055 |  |
| Cs 68 | −6.50 | −79.810 | −76.165 | −3.645 |  |
| Cl 25 | −6.44 | −154.907 | −151.062 | −3.845 |  |
| Na 4 | −6.00 | −55.486 | −51.901 | −3.585 |  |
| Cl 28 | −5.41 | −155.656 | −151.496 | −4.160 |  |
| Cl 26 | −5.23 | −154.700 | −150.860 | −3.840 |  |
| Cl 27 | −5.01 | −154.945 | −151.020 | −3.925 |  |
| Na 5 | −4.90 | −55.445 | −51.442 | −4.003 |  |
| Cl 29 | −4.70 | −155.218 | −151.303 | −3.915 |  |
| Cs 69 | −4.60 | −79.635 | −76.060 | −3.575 |  |
| Na 6 | −4.28 | −55.355 | −51.623 | −3.732 |  |
| Cl 30 | −4.28 | −154.574 | −151.016 | −3.559 |  |
| Cs 70 | −3.52 | −79.476 | −75.835 | −3.641 | yes |
| Cl 31 | −3.39 | −154.725 | −151.220 | −3.505 | yes |
| Cl 32 | −3.11 | −154.354 | −150.975 | −3.379 | yes |
| Li 1 | −3.11 | −46.322 | −42.928 | −3.394 | yes |
| Na 7 | −2.64 | −54.804 | −51.436 | −3.369 | yes |
| Cl 33 | −2.26 | −154.435 | −151.075 | −3.361 | yes |
| Na 8 | −2.16 | −54.649 | −51.478 | −3.171 | yes |
| Cs 71 | −1.91 | −79.228 | −75.985 | −3.243 | yes |
| Cl 34 | −1.85 | −154.357 | −151.239 | −3.118 | yes |
| Cl 35 | −1.54 | −153.970 | −150.774 | −3.196 | yes |
| Cl 36 | −1.26 | −154.272 | −151.219 | −3.053 | yes |
| Na 9 | −1.00 | −54.652 | −51.676 | −2.976 | yes |
| Cl 37 | −0.70 | −154.732 | −151.958 | −2.773 | yes |
| Na 10 | −0.67 | −54.594 | −51.702 | −2.892 | yes |
| Cs 72 | −0.47 | −78.857 | −75.964 | −2.893 | yes |
| Cl 38 | −0.09 | −153.795 | −151.022 | −2.773 | yes |
| Cl 39 | 0.09 | −153.693 | −150.952 | −2.741 | yes |
| Cs 73 | 0.79 | −78.580 | −75.953 | −2.627 | yes |
| Na 11 | 1.10 | −54.383 | −51.840 | −2.543 | yes |
| Cl 40 | 1.36 | −154.003 | −151.559 | −2.445 | yes |
| Cs 74 | 1.58 | −78.377 | −75.970 | −2.407 | yes |
| Ga 62 | 1.63 | −121.559 | −119.192 | −2.367 | yes |
| Cl 41 | 1.68 | −154.411 | −151.995 | −2.416 | yes |
| Cl 42 | 1.97 | −154.461 | −152.111 | −2.350 | yes |
| Cl 43 | 2.51 | −153.514 | −151.269 | −2.245 | yes |
| Cl 44 | 2.99 | −153.968 | −151.833 | −2.135 | yes |
| Ag 64 | 3.11 | −99.147 | −96.968 | −2.178 | yes |
| Cu 60 | 3.26 | −63.545 | −61.346 | −2.199 | yes |
| Cs 75 | 3.28 | −78.053 | −76.017 | −2.036 | yes |
| Cl 45 | 3.46 | −153.145 | −151.062 | −2.084 | yes |
| Cs 76 | 3.51 | −78.199 | −76.165 | −2.034 | yes |
| Na 12 | 3.98 | −53.827 | −51.901 | −1.925 | yes |
| Cl 46 | 4.73 | −152.665 | −150.860 | −1.805 |  |
| Cl 48 | 5.01 | −153.407 | −151.496 | −1.911 |  |
| Cl 47 | 5.03 | −152.751 | −151.020 | −1.732 |  |
| Na 13 | 5.16 | −53.184 | −51.442 | −1.742 |  |
| Cs 77 | 5.39 | −77.871 | −76.060 | −1.811 |  |
| Cl 49 | 5.40 | −153.161 | −151.303 | −1.857 |  |
| Cl 50 | 5.66 | −152.702 | −151.016 | −1.686 |  |
| Na 14 | 5.67 | −53.326 | −51.623 | −1.702 |  |
| Cl 51 | 6.51 | −152.765 | −151.220 | −1.545 |  |
| Cs 78 | 6.58 | −77.377 | −75.835 | −1.542 |  |
| Cl 52 | 6.87 | −152.617 | −150.975 | −1.642 |  |
| Li 2 | 7.05 | −44.456 | −42.928 | −1.527 |  |
| Na 15 | 7.48 | −52.857 | −51.436 | −1.421 |  |
| Na 16 | 7.65 | −53.406 | −51.478 | −1.927 |  |
| Cl 53 | 7.67 | −152.387 | −151.075 | −1.312 |  |
| Cl 54 | 8.16 | −152.628 | −151.239 | −1.389 |  |
| Cs 79 | 8.22 | −77.518 | −75.985 | −1.534 |  |
| Cl 56 | 8.64 | −152.415 | −151.219 | −1.196 |  |
| Cl 55 | 8.68 | −151.937 | −150.774 | −1.162 |  |
| Na 17 | 8.89 | −53.160 | −51.676 | −1.484 |  |
| Na 18 | 9.15 | −52.907 | −51.702 | −1.205 |  |
| Cl 57 | 9.31 | −151.788 | −151.958 | +0.171 |  |
| Cs 80 | 9.66 | −77.821 | −75.964 | −1.857 |  |
| Cl 58 | 9.77 | −151.612 | −151.022 | −0.590 |  |

The 32 inner atoms' mean shift is −2.733 eV, with a scatter of 0.057 about a slope that, if it went on, would drop 2.11 eV from the middle to a side.

No band edges are taken from this face, since its two sides differ, and its middle holds a field of about 0.2 V/Å, in a slab 20 Å thick. Its own highest filled level lies 2.31 and 5.57 eV under the vacuum below and above.

### Limits

The faces are clean and in vacuum. Water, adsorbates or another termination add dipoles, which would move these levels. Spin–orbit coupling is left out, and would move an edge that lies on a heavy element. (1 −1 0) gives no band edges, since its two sides differ, and its middle holds a field of about 0.08 V/Å, in a slab 15 Å thick. (1 1 −1) gives no band edges, since its two sides differ, and its middle holds a field of about 0.2 V/Å, in a slab 15 Å thick. (010) gives no band edges, since its two sides differ, and its middle holds a field of about 0.2 V/Å, in a slab 20 Å thick.

## Adsorption of small molecules on Cs₈Na₈LiGaCuAgCl₂₀, polymorph F2

### Set-up

The slabs are cut from F2-1, the ordering of polymorph F2 that stands for the most weight at 300 K, 95%. Its indices are those of the surface energies.

The adsorption energy is E = E_both − E_slab − E_molecule, which is negative where the molecule binds. It bears on how the crystal takes to air, and on its use as a sensor or a catalyst.

The face is (1 −1 0), on its best cut. It is the upper side of the (1 −1 0) slab, whose other side differs and isn't searched. It is in a slab of 80 atoms whose surface cell is 13.17 by 13.55 Å at 70.0°, with one molecule in it. The sites are searched in PET-MAD, an open machine-learned potential trained on r²SCAN, with the D3 dispersion correction added. In each try the molecule is turned at random, lowered at a random place until it touches, and relaxed together with 21 of the slab's atoms. Those over 4 Å under the top are held. Water is also started split, as OH and H. A molecule counts as split if its own bonds have changed. After each try the molecule is taken away and the face relaxed again. If that lies over 0.05 eV under the clean face, the molecule has also set off a change of the face, and E_slab is the changed face's energy. A try doesn't count if it gains over 6 eV, if it only swaps an H with the slab, or if the molecule or a piece of it ends over 4.5 Å from the slab.

### The search

PET-MAD returned −296.3650 eV for the clean slab, and the following for the molecules alone.

| Molecule | Energy (eV) | Bonds (Å) |
| --- | --- | --- |
| H₂O | −15.3019 | O–H 0.96, O–H 0.96 |
| CO₂ | −24.7570 | C–O 1.16, C–O 1.16 |
| CO | −16.0395 | O–C 1.13 |
| NH₃ | −20.7768 | N–H 1.01, N–H 1.01, N–H 1.01 |

#### H₂O

The contacts are the shortest distance from each of the molecule's elements to the slab, and name the molecule's atom first. The height is its mean above the face's outermost atom.

| Started | Ended | Energy (eV) | E_slab (eV) | Adsorption energy (eV) | Its bonds (Å) | Closest contacts (Å) | Height (Å) | Face's largest move (Å) | Counts |
| --- | --- | --- | --- | --- | --- | --- | --- | --- | --- |
| split | whole | −312.4177 | −296.3650 | −0.751 | O–H 0.96, O–H 0.99 | H–Cl 2.14, O–Na 2.55 | −0.42 | 0.41 | yes |
| whole | whole | −312.4167 | −296.3650 | −0.750 | O–H 0.96, O–H 0.98 | H–Cl 2.19, O–Na 2.53 | −0.41 | 0.27 | yes |
| split | whole | −312.4052 | −296.3650 | −0.738 | O–H 0.96, O–H 0.98 | H–Cl 2.21, O–Na 2.51 | −0.28 | 0.38 | yes |
| whole | whole | −312.4023 | −296.3650 | −0.735 | O–H 0.96, O–H 0.98 | H–Cl 2.21, O–Na 2.51 | −0.24 | 0.26 | yes |
| whole | whole | −312.4018 | −296.3650 | −0.735 | O–H 0.96, O–H 0.98 | H–Cl 2.23, O–Na 2.52 | −0.34 | 0.26 | yes |
| whole | whole | −312.3882 | −296.3650 | −0.721 | O–H 0.96, O–H 0.97 | H–Cl 2.42, O–Cs 3.22 | −0.96 | 0.50 | yes |
| whole | whole | −312.3514 | −296.3650 | −0.685 | O–H 0.96, O–H 0.97 | H–Cl 2.36, O–Cs 3.16 | −0.40 | 0.31 | yes |
| whole | whole | −312.3512 | −296.3650 | −0.684 | O–H 0.96, O–H 0.97 | H–Cl 2.35, O–Cs 3.14 | −0.43 | 0.29 | yes |
| split | whole | −312.3508 | −296.3650 | −0.684 | O–H 0.96, O–H 0.97 | H–Cl 2.38, O–Cs 3.13 | −0.45 | 0.30 | yes |
| split | whole | −312.3493 | −296.3650 | −0.682 | O–H 0.96, O–H 0.97 | H–Cl 2.33, O–Cs 3.17 | −0.40 | 0.38 | yes |
| whole | whole | −312.3077 | −296.3650 | −0.641 | O–H 0.97, O–H 0.97 | H–Cl 2.44, O–Cs 3.25 | −1.32 | 0.24 | yes |
| split | whole | −312.3076 | −296.3650 | −0.641 | O–H 0.96, O–H 0.98 | H–Cl 2.17, O–Na 2.54 | 0.36 | 0.28 | yes |
| whole | whole | −312.3062 | −296.3650 | −0.639 | O–H 0.96, O–H 0.98 | H–Cl 2.18, O–Na 2.53 | 0.37 | 0.27 | yes |
| split | whole | −312.2016 | −296.3650 | −0.535 | O–H 0.96, O–H 0.97 | H–Cl 2.21, O–Na 2.38 | −0.54 | 0.24 | yes |
| whole | whole | −312.1986 | −296.3650 | −0.532 | O–H 0.96, O–H 0.97 | H–Cl 2.27, O–Na 2.38 | −0.41 | 0.28 | yes |
| whole | whole | −312.1945 | −296.3650 | −0.528 | O–H 0.96, O–H 0.97 | H–Cl 2.29, O–Cs 3.05 | 1.64 | 0.32 | yes |
| whole | whole | −312.1901 | −296.3650 | −0.523 | O–H 0.96, O–H 0.98 | H–Cl 2.13, O–Cs 3.04 | −0.38 | 0.34 | yes |
| split | whole | −312.1661 | −296.3650 | −0.499 | O–H 0.96, O–H 0.97 | H–Cl 2.20, O–Cs 3.10 | 0.12 | 0.14 | yes |
| whole | whole | −312.1254 | −296.3650 | −0.459 | O–H 0.96, O–H 0.97 | H–Cl 2.26, O–Cl 3.14 | 0.97 | 0.14 | yes |
| whole | whole | −312.1173 | −296.3650 | −0.450 | O–H 0.96, O–H 0.97 | H–Cl 2.40, O–Cs 3.11 | 0.41 | 0.45 | yes |
| split | whole | −312.0757 | −296.3650 | −0.409 | O–H 0.97, O–H 0.97 | H–Cl 2.16, O–Na 2.46 | −0.81 | 0.24 | yes |
| split | whole | −311.9588 | −296.3650 | −0.292 | O–H 0.97, O–H 1.07 | H–Cl 1.75, O–Ga 2.05 | −0.70 | 2.10 | yes |
| split | split | −311.9005 | −296.3650 | −0.234 | O–H 0.97 | H–Ga 1.63, O–Ga 1.81 | −1.51 | 1.18 | yes |
| whole | whole | −311.7752 | −296.3650 | −0.108 | O–H 0.96, O–H 0.96 | O–Cs 3.16, H–Cs 3.81 | 1.63 | 0.10 | yes |
| split | split | −311.4237 | −296.3650 | 0.243 | O–H 0.96 | H–Cl 1.32, O–Ga 1.88 | −1.33 | 3.27 | yes |
| split | split | −309.8854 | −296.3650 | 1.782 | O–H 0.96 | H–Cl 1.38, O–Cs 2.72 | 0.29 | 3.78 | yes, though still falling |
| split | split | −308.7921 | −296.3650 | 2.875 | O–H 0.96 | H–Cl 1.31, O–Li 1.85 | −1.74 | 1.36 | yes, though still falling |
| split | split | −306.1092 | −296.3650 | 5.558 | O–H 1.01 | H–Cl 2.67, O–Cs 2.72 | −0.80 | 0.32 | yes, though still falling |

#### CO₂

| Started | Ended | Energy (eV) | E_slab (eV) | Adsorption energy (eV) | Its bonds (Å) | Closest contacts (Å) | Height (Å) | Face's largest move (Å) | Counts |
| --- | --- | --- | --- | --- | --- | --- | --- | --- | --- |
| whole | whole | −321.5400 | −296.3650 | −0.418 | C–O 1.15, C–O 1.16 | O–Na 2.78, C–Na 3.64 | −0.39 | 0.16 | yes |
| whole | whole | −321.5396 | −296.3650 | −0.418 | C–O 1.16, C–O 1.16 | O–Na 2.76, C–Cl 3.61 | −0.52 | 0.20 | yes |
| whole | whole | −321.5356 | −296.3650 | −0.414 | C–O 1.16, C–O 1.16 | C–Cl 3.04, O–Cl 3.27 | 0.81 | 0.25 | yes |
| whole | whole | −321.5212 | −296.3650 | −0.399 | C–O 1.15, C–O 1.16 | O–Cs 3.25, C–Cl 3.32 | 2.58 | 0.08 | yes |
| whole | whole | −321.5045 | −296.3650 | −0.383 | C–O 1.16, C–O 1.16 | C–Cl 3.24, O–Cs 3.27 | 0.18 | 0.30 | yes |
| whole | whole | −321.5011 | −296.3650 | −0.379 | C–O 1.15, C–O 1.17 | O–Cs 3.23, C–Cl 3.45 | 1.52 | 0.23 | yes |
| whole | whole | −321.4887 | −296.3650 | −0.367 | C–O 1.16, C–O 1.16 | C–Cl 3.31, O–Cs 3.38 | 1.19 | 0.15 | yes |
| whole | whole | −321.4726 | −296.3650 | −0.351 | C–O 1.16, C–O 1.16 | O–Cs 3.21, C–Li 3.84 | −0.32 | 0.15 | yes |
| whole | whole | −321.4675 | −296.3650 | −0.345 | C–O 1.16, C–O 1.16 | C–Cl 3.38, O–Cl 3.48 | 1.32 | 0.06 | yes |
| whole | whole | −321.4592 | −296.3650 | −0.337 | C–O 1.16, C–O 1.16 | C–Cl 3.45, O–Cl 3.60 | 2.25 | 0.15 | yes |
| whole | whole | −321.4376 | −296.3650 | −0.316 | C–O 1.15, C–O 1.16 | O–Na 2.54, C–Cl 3.13 | 1.17 | 0.18 | yes |
| whole | whole | −321.4236 | −296.3650 | −0.302 | C–O 1.16, C–O 1.17 | O–Cs 3.35, C–Cs 4.39 | 1.97 | 0.10 | yes |
| whole | whole | −321.4069 | −296.3650 | −0.285 | C–O 1.16, C–O 1.16 | O–Na 2.57, C–Na 3.46 | 1.26 | 0.22 | yes |
| whole | whole | −321.3173 | −296.3650 | −0.195 | C–O 1.16, C–O 1.16 | O–Cs 3.63, C–Cs 4.00 | 1.64 | 0.16 | yes |

#### CO

| Started | Ended | Energy (eV) | E_slab (eV) | Adsorption energy (eV) | Its bonds (Å) | Closest contacts (Å) | Height (Å) | Face's largest move (Å) | Counts |
| --- | --- | --- | --- | --- | --- | --- | --- | --- | --- |
| whole | whole | −312.5904 | −296.3650 | −0.186 | O–C 1.13 | C–Cl 3.15, O–Cl 3.59 | −0.46 | 0.16 | yes |
| whole | whole | −312.5688 | −296.3650 | −0.164 | O–C 1.12 | C–Cl 3.41, O–Cl 3.77 | 1.63 | 0.10 | yes |
| whole | whole | −312.5374 | −296.3650 | −0.133 | O–C 1.12 | O–Na 3.31, C–Cl 3.33 | 1.13 | 0.06 | yes |
| whole | whole | −312.5370 | −296.3650 | −0.133 | O–C 1.12 | O–Cl 3.67, C–Cs 3.71 | −0.08 | 0.09 | yes |
| whole | whole | −312.5370 | −296.3650 | −0.133 | O–C 1.13 | C–Cl 3.31, O–Cl 3.58 | 0.99 | 0.13 | yes |
| whole | whole | −312.5331 | −296.3650 | −0.129 | O–C 1.13 | C–Cl 3.23, O–Cl 3.53 | −0.53 | 0.12 | yes |
| whole | whole | −312.5217 | −296.3650 | −0.117 | O–C 1.13 | C–Cl 3.48, O–Cl 3.71 | 2.47 | 0.04 | yes |
| whole | whole | −312.5090 | −296.3650 | −0.105 | O–C 1.13 | C–Cl 3.26, O–Cl 3.64 | 1.41 | 0.05 | yes |
| whole | whole | −312.5037 | −296.3650 | −0.099 | O–C 1.12 | C–Cl 3.32, O–Cl 3.45 | −0.62 | 0.13 | yes |
| whole | whole | −312.5025 | −296.3650 | −0.098 | O–C 1.13 | C–Cl 3.30, O–Cl 3.65 | 0.36 | 0.23 | yes |
| whole | whole | −312.4909 | −296.3650 | −0.086 | O–C 1.13 | C–Cl 3.35, O–Cl 3.66 | 1.61 | 0.06 | yes |
| whole | whole | −312.4539 | −296.3650 | −0.049 | O–C 1.13 | C–Cl 3.35, O–Cl 3.67 | 1.64 | 0.05 | yes |
| whole | whole | −312.4505 | −296.3650 | −0.046 | O–C 1.13 | C–Cl 3.31, O–Cl 3.61 | 1.91 | 0.15 | yes |
| whole | whole | −312.4146 | −296.3650 | −0.010 | O–C 1.12 | O–Na 3.34, C–Cl 3.37 | 0.42 | 0.24 | yes |

#### NH₃

| Started | Ended | Energy (eV) | E_slab (eV) | Adsorption energy (eV) | Its bonds (Å) | Closest contacts (Å) | Height (Å) | Face's largest move (Å) | Counts |
| --- | --- | --- | --- | --- | --- | --- | --- | --- | --- |
| whole | whole | −317.6762 | −296.3650 | −0.534 | N–H 1.01, N–H 1.02, N–H 1.02 | H–Cl 2.68, N–Cs 3.35 | −0.63 | 0.47 | yes |
| whole | whole | −317.6724 | −296.3650 | −0.531 | N–H 1.01, N–H 1.02, N–H 1.02 | H–Cl 2.43, N–Na 3.14 | −0.04 | 0.24 | yes |
| whole | whole | −317.6421 | −296.3650 | −0.500 | N–H 1.01, N–H 1.01, N–H 1.02 | H–Cl 2.58, N–Cs 3.24 | −0.16 | 0.36 | yes |
| whole | whole | −317.6408 | −296.3650 | −0.499 | N–H 1.01, N–H 1.01, N–H 1.02 | H–Cl 2.78, N–Cs 3.30 | −0.16 | 0.34 | yes |
| whole | whole | −317.6053 | −296.3650 | −0.464 | N–H 1.01, N–H 1.01, N–H 1.02 | H–Cl 2.52, N–Cs 3.20 | 1.47 | 0.29 | yes |
| whole | whole | −317.5634 | −296.3650 | −0.422 | N–H 1.01, N–H 1.01, N–H 1.01 | N–Na 2.55, H–Na 2.56 | 0.80 | 0.46 | yes |
| whole | whole | −317.5609 | −296.3650 | −0.419 | N–H 1.01, N–H 1.01, N–H 1.02 | H–Cl 2.65, N–Cs 3.17 | 2.15 | 0.24 | yes |
| whole | whole | −317.5487 | −296.3650 | −0.407 | N–H 1.01, N–H 1.01, N–H 1.02 | H–Cl 2.43, N–Cs 3.26 | 0.08 | 0.27 | yes |
| whole | whole | −317.5458 | −296.3650 | −0.404 | N–H 1.01, N–H 1.01, N–H 1.02 | H–Cl 2.49, N–Cs 3.18 | 2.61 | 0.12 | yes |
| whole | whole | −317.5431 | −296.3650 | −0.401 | N–H 1.01, N–H 1.01, N–H 1.01 | H–Cl 2.74, N–Cs 3.28 | −0.74 | 0.31 | yes |
| whole | whole | −317.5286 | −296.3650 | −0.387 | N–H 1.01, N–H 1.01, N–H 1.01 | N–Na 2.44, H–Cl 2.57 | 0.04 | 0.31 | yes |
| whole | whole | −317.5225 | −296.3650 | −0.381 | N–H 1.01, N–H 1.01, N–H 1.01 | H–Cl 2.71, N–Cs 3.23 | 0.85 | 0.29 | yes |
| whole | whole | −317.4031 | −296.3650 | −0.261 | N–H 1.01, N–H 1.01, N–H 1.01 | H–Cl 2.64, N–Cs 3.28 | 1.36 | 0.09 | yes |
| whole | whole | −317.2196 | −296.3650 | −0.078 | N–H 1.01, N–H 1.01, N–H 1.01 | H–Cl 2.78, N–Cl 3.69 | 2.14 | 0.19 | yes |

For the most strongly bound try, H₂O, E = −312.4177 − (−296.3650) − (−15.3019) = −0.751 eV. The whole search took 11 minutes on a machine with 60 CPU cores.

### The check in DFT

These lowest tries are run as they are in r²SCAN+rVV10, with a dipole correction, a 600 eV cutoff and a 1×1×1 mesh. Forces remain, since DFT relaxes nothing here and the held atoms never moved. For the clean slab VASP printed:

```
       N       E                     dE             d eps       ncg     rms          rms(c)
DAV:   1    -0.942685063086E+03   -0.94269E+03   -0.20608E-02  1230   0.789E-01    0.329E-01
DAV:   2    -0.942683846827E+03    0.12163E-02   -0.16266E-02  1065   0.581E-01    0.236E-01
DAV:   3    -0.942683483465E+03    0.36336E-03   -0.30685E-03  1050   0.195E-01    0.942E-02
DAV:   4    -0.942683433422E+03    0.50044E-04   -0.66597E-04  1005   0.528E-02    0.339E-02
DAV:   5    -0.942683419864E+03    0.13558E-04   -0.60865E-05   660   0.276E-02    0.169E-02
DAV:   6    -0.942683412299E+03    0.75647E-05   -0.34489E-05   630   0.240E-02    0.781E-03
DAV:   7    -0.942683410478E+03    0.18217E-05   -0.24794E-05   585   0.172E-02    0.592E-03
DAV:   8    -0.942683410087E+03    0.39025E-06   -0.13624E-05   570   0.188E-02
   1 F= -.94268341E+03 E0= -.94268341E+03  d E =-.264461E-51

  FREE ENERGIE OF THE ION-ELECTRON SYSTEM (eV)
  ---------------------------------------------------
  free  energy   TOTEN  =      -942.68341009 eV

  energy  without entropy=     -942.68341009  energy(sigma->0) =     -942.68341009

 dipolmoment           0.000000      0.000000      0.867368 electrons x Angstroem
```

With H₂O:

```
       N       E                     dE             d eps       ncg     rms          rms(c)
DAV:   1    -0.958671417664E+03   -0.95867E+03   -0.16847E+01   975   0.100E+01    0.778E+00
DAV:   2    -0.958574049326E+03    0.97368E-01   -0.17362E+00  1095   0.618E+00    0.533E+00
DAV:   3    -0.958564073241E+03    0.99761E-02   -0.62603E-01  1305   0.311E+00    0.348E+00
DAV:   4    -0.958562104398E+03    0.19688E-02   -0.17610E-01  1335   0.121E+00    0.221E+00
DAV:   5    -0.958561859956E+03    0.24444E-03   -0.57392E-02  1350   0.107E+00    0.206E+00
DAV:   6    -0.958563463806E+03   -0.16039E-02   -0.77568E-02  1425   0.877E-01    0.642E-01
DAV:   7    -0.958558814911E+03    0.46489E-02   -0.26780E-02  1305   0.815E-01    0.334E-01
DAV:   8    -0.958559233413E+03   -0.41850E-03   -0.93089E-03  1200   0.181E-01    0.257E-01
DAV:   9    -0.958559023031E+03    0.21038E-03   -0.15178E-03   975   0.127E-01    0.131E-01
DAV:  10    -0.958559373930E+03   -0.35090E-03   -0.33878E-04   795   0.776E-02    0.207E-01
DAV:  11    -0.958559193261E+03    0.18067E-03   -0.10318E-04   660   0.403E-02    0.139E-01
DAV:  12    -0.958559534671E+03   -0.34141E-03   -0.56997E-05   660   0.423E-02    0.296E-01
DAV:  13    -0.958559491009E+03    0.43662E-04   -0.31571E-05   645   0.167E-02
   1 F= -.95855949E+03 E0= -.95855949E+03  d E =-.590795E-19

  FREE ENERGIE OF THE ION-ELECTRON SYSTEM (eV)
  ---------------------------------------------------
  free  energy   TOTEN  =      -958.55949101 eV

  energy  without entropy=     -958.55949101  energy(sigma->0) =     -958.55949101

 dipolmoment           0.000000      0.000000      0.668666 electrons x Angstroem

 POSITION                                       TOTAL-FORCE (eV/Angst)
 -----------------------------------------------------------------------------------
      9.24443      6.06359     22.23623         0.003854      0.080305      0.022624
      9.67790      4.74374     22.84080         0.014835     -0.043095      0.066328
     13.64493      3.84935     12.07091        -0.008525     -0.023425      0.024247
     15.46562     11.14615     19.03300        -0.000536      0.016377      0.023887
      9.39407      5.11662     22.00294        -0.038146     -0.017389     -0.078257
     12.52835      9.10710      8.75354        -0.001867     -0.031654     -0.020049
     11.50571      5.07617      9.88428        -0.000806      0.012766     -0.020756
      8.53615      0.90242      9.03873        -0.014111     -0.027281     -0.055416
     15.35335      6.84754     11.02356        -0.017830     -0.035916     -0.004655
     10.07416      2.04144     11.41097         0.024705      0.013333      0.004389
      6.79291      1.64069     13.49661        -0.058744      0.002137      0.088125
      4.16673      6.24736     13.88084         0.065831     -0.020867      0.018129
     10.34881      3.13352     15.12699         0.011925     -0.004311      0.154355
      9.91832     11.15241     15.17403        -0.050156      0.083792      0.091255
     13.39647     12.63523     16.47268        -0.038979      0.009494      0.101245
      8.27671      7.73470     16.65112         0.046567      0.094679     -0.028965
     12.37281      1.51325     17.99017         0.074051     -0.016799      0.079091
     11.98667      9.27176     18.09540         0.034808      0.094118      0.173333
      8.88135      8.95843     20.52968         0.024742     -0.024700      0.015547
      1.50537      0.90335     20.78355         0.009771      0.084103     -0.003713
      6.98685      5.71574     21.43027        -0.028555     -0.060865      0.031598
     10.42099      2.91056      8.75796         0.000811     -0.001899      0.043510
     11.59175     11.50270      8.81973        -0.032582      0.018814      0.018397
     15.05444      8.74397      9.13513        -0.010255     -0.011662     -0.004248
      5.41079     10.70127      9.70005         0.019755     -0.036221      0.031909
     14.12966      4.61874      9.83962         0.008578      0.000819      0.015612
     15.30974     12.32729     10.40878         0.003774      0.004372     -0.017699
     11.13619      7.68044     10.49459        -0.012952     -0.009540      0.017741
      7.48428      2.48350     10.94270        -0.034552     -0.006445      0.014892
      4.86783      6.47683     11.17055         0.020162      0.025273      0.007932
      9.77551     12.50985     12.63008         0.004257      0.004261      0.022893
     11.27212      4.12593     12.43600        -0.010156      0.000612      0.003789
      1.15832      1.65615     12.06093         0.022671     -0.011307     -0.015308
     15.77624      8.99792     12.75576         0.062792     -0.005216     -0.021405
     14.88338      5.34286     13.34640         0.071587     -0.000111     -0.122497
      9.36835      1.00047     13.80755         0.080022     -0.048108      0.154301
      9.03917      8.76974     13.93596        -0.098193     -0.004094     -0.107645
      5.60864      3.98846     14.01067         0.011958      0.065479     -0.128805
      7.05364     11.35851     14.96193        -0.132682     -0.133481     -0.070718
      5.85709      7.93256     15.45804         0.005419      0.058765     -0.174597
     12.49333     10.16680     15.49482         0.023108     -0.052415     -0.103490
      9.22806      5.48075     15.69757         0.032346     -0.011866     -0.139132
     12.89642      3.26895     15.92612        -0.017264     -0.042258     -0.023966
      6.12659      0.83496     16.05307         0.032955      0.041641      0.129150
      3.15117      5.26718     16.72612        -0.032392     -0.029644     -0.010264
     16.08199     11.88194     16.81332         0.087496     -0.023524     -0.022228
     12.96392      6.78065     17.43654         0.110897     -0.086412     -0.131562
      9.57667      2.23474     17.69123         0.088544      0.096031     -0.139173
      9.40258      9.88414     17.73248        -0.066925     -0.005381     -0.132391
      2.13232      1.03130     18.11043        -0.097810     -0.014980     -0.098117
      7.32278      7.05680     19.08903         0.011132      0.005306      0.017041
     13.16248     11.57066     19.10726         0.007798     -0.008335     -0.034271
     16.20571      8.97413     19.35892         0.006652      0.012895     -0.029347
     13.14753      3.37527     19.90498        -0.047709     -0.029100     -0.002943
     16.88977     12.47033     20.37434         0.006192     -0.017962     -0.006443
     11.40404      8.16464     20.50473        -0.024163      0.020114     -0.014836
      6.45695      3.19025     20.63246         0.085942      0.004453      0.005272
      7.42611     11.20466     20.96139         0.015933      0.005798     -0.000426
      4.33534      5.65499     22.08518         0.036018      0.043748      0.029303
      3.51522      2.12642     22.26521        -0.009177     -0.089588      0.079757
      8.00612      7.71897     22.77914        -0.011670      0.013528     -0.027167
     16.43722     10.27701      9.90453        -0.016224      0.021011      0.017824
     14.14010      4.89203     16.76618         0.034452      0.041841      0.039210
      6.73879      9.42746     13.65008        -0.072160      0.023178      0.157214
      4.05030      3.73710     20.71674        -0.157378      0.049480     -0.230731
      5.15193      9.02124     11.78770        -0.010726      0.005224     -0.007286
      2.48696      3.55517     18.78835         0.031328      0.025789      0.081038
     13.31986      1.25290      8.90185        -0.032709     -0.008883      0.016711
      8.77403     10.27687     10.46147        -0.034815      0.005117     -0.000383
      4.10906      3.09922     11.03371         0.016107     -0.018433      0.018707
     12.81793     10.82387     12.16239        -0.002926     -0.010226     -0.021095
      8.02005      5.69872     12.39388         0.009138     -0.004960     -0.011963
     17.05977     12.12432     13.62292         0.015381      0.040967     -0.101252
     11.97624      6.90845     14.17236         0.024896      0.096955      0.066525
      2.91858      2.15066     15.04372         0.012411     -0.075603     -0.046843
     15.49636      8.56564     16.10083         0.031261      0.006583      0.121441
      6.48175      4.15169     17.29288        -0.090733     -0.057018     -0.006088
      5.90572     10.45532     18.05376        -0.035967     -0.035068      0.076638
     10.41138      5.30929     18.98853         0.032181     -0.036640      0.032245
      5.27156      0.09883     19.37359        -0.002727      0.065770      0.011380
     14.32690      6.54451     20.64116         0.017941     -0.036737      0.027176
      9.53358      1.59814     20.91816        -0.009734     -0.000685      0.054910
      5.04471      9.23952     22.10511        -0.030149     -0.024824      0.009464
 -----------------------------------------------------------------------------------
    total drift:                               -0.002039      0.029644     -0.001386
```

For H₂O alone:

```
  FREE ENERGIE OF THE ION-ELECTRON SYSTEM (eV)
  ---------------------------------------------------
  free  energy   TOTEN  =       -15.06444121 eV

  energy  without entropy=      -15.06444121  energy(sigma->0) =      -15.06444121
```

So E = −958.5595 − (−942.6834) − (−15.0644) = −0.812 eV, against PET-MAD's −0.751. The largest force on the molecule's atoms is 0.09 eV/Å.

With NH₃:

```
       N       E                     dE             d eps       ncg     rms          rms(c)
DAV:   1    -0.963566263702E+03   -0.96357E+03   -0.16873E+01   960   0.101E+01    0.776E+00
DAV:   2    -0.963470313082E+03    0.95951E-01   -0.17331E+00  1095   0.615E+00    0.532E+00
DAV:   3    -0.963460990758E+03    0.93223E-02   -0.62190E-01  1365   0.306E+00    0.348E+00
DAV:   4    -0.963458682610E+03    0.23081E-02   -0.16909E-01  1335   0.118E+00    0.229E+00
DAV:   5    -0.963458197446E+03    0.48516E-03   -0.50006E-02  1365   0.998E-01    0.210E+00
DAV:   6    -0.963460625865E+03   -0.24284E-02   -0.80271E-02  1365   0.907E-01    0.751E-01
DAV:   7    -0.963455348639E+03    0.52772E-02   -0.29898E-02  1335   0.816E-01    0.342E-01
DAV:   8    -0.963455764108E+03   -0.41547E-03   -0.95900E-03  1230   0.177E-01    0.327E-01
DAV:   9    -0.963455430882E+03    0.33323E-03   -0.19607E-03   885   0.133E-01    0.222E-01
DAV:  10    -0.963455976231E+03   -0.54535E-03   -0.37253E-04   780   0.759E-02    0.345E-01
DAV:  11    -0.963456074420E+03   -0.98189E-04   -0.10578E-04   735   0.224E-02    0.492E-01
DAV:  12    -0.963455997904E+03    0.76516E-04   -0.25255E-05   570   0.293E-02
   1 F= -.96345600E+03 E0= -.96345600E+03  d E =-.333953E-20

  FREE ENERGIE OF THE ION-ELECTRON SYSTEM (eV)
  ---------------------------------------------------
  free  energy   TOTEN  =      -963.45599790 eV

  energy  without entropy=     -963.45599790  energy(sigma->0) =     -963.45599790

 dipolmoment           0.000000      0.000000      0.712466 electrons x Angstroem

 POSITION                                       TOTAL-FORCE (eV/Angst)
 -----------------------------------------------------------------------------------
     10.24272     11.65763     22.19988        -0.113817      0.012776      0.001236
     11.41438     10.77528     21.49298        -0.000199     -0.056329     -0.046482
     11.60779     11.35176     22.97854         0.032062      0.002553      0.095792
     13.64493      3.84935     12.07091        -0.008546     -0.023266      0.025228
     15.50498     11.15889     19.01425         0.021269      0.025661      0.035902
     11.24871     11.60341     22.06424         0.087252      0.075918     -0.043815
     12.52835      9.10710      8.75354        -0.001536     -0.031447     -0.019532
     11.50571      5.07617      9.88428        -0.000353      0.012700     -0.020478
      8.53615      0.90242      9.03873        -0.013533     -0.027518     -0.055073
     15.35335      6.84754     11.02356        -0.017788     -0.036425     -0.004806
     10.07416      2.04144     11.41097         0.025028      0.012747      0.005529
      6.79291      1.64069     13.49661        -0.054343      0.002904      0.082996
      4.16673      6.24736     13.88084         0.066161     -0.022394      0.018485
     10.34881      3.13352     15.12699         0.010040     -0.015649      0.166801
      9.91832     11.15241     15.17403        -0.046408      0.067514      0.095979
     13.39647     12.63523     16.47268        -0.016268      0.023476      0.043935
      8.27671      7.73470     16.65112         0.062491      0.121739     -0.068449
     12.37281      1.51325     17.99017        -0.003749      0.031683      0.141299
     11.98667      9.27176     18.09540        -0.062710     -0.013533      0.066702
      8.79336      8.94812     20.58540        -0.014560     -0.012681      0.006977
      1.47700      0.98467     20.76974         0.028608      0.053934      0.006467
      6.70402      6.02957     21.46165        -0.049244     -0.071891     -0.012091
     10.42099      2.91056      8.75796         0.001075     -0.001993      0.042966
     11.59175     11.50270      8.81973        -0.032607      0.018885      0.017215
     15.05444      8.74397      9.13513        -0.008975     -0.012496     -0.005444
      5.41079     10.70127      9.70005         0.020380     -0.036557      0.030928
     14.12966      4.61874      9.83962         0.009467      0.001017      0.014309
     15.30974     12.32729     10.40878         0.004911      0.005271     -0.018366
     11.13619      7.68044     10.49459        -0.012736     -0.009538      0.017174
      7.48428      2.48350     10.94270        -0.034955     -0.005839      0.014301
      4.86783      6.47683     11.17055         0.021240      0.024048      0.007443
      9.77551     12.50985     12.63008         0.004373      0.006948      0.025825
     11.27212      4.12593     12.43600        -0.010892      0.001962      0.002561
      1.15832      1.65615     12.06093         0.024130     -0.012111     -0.014807
     15.77624      8.99792     12.75576         0.062043     -0.006410     -0.014968
     14.88338      5.34286     13.34640         0.073763      0.001361     -0.123809
      9.36835      1.00047     13.80755         0.078752     -0.049903      0.149052
      9.03917      8.76974     13.93596        -0.101600     -0.005554     -0.111942
      5.60864      3.98846     14.01067         0.013091      0.063723     -0.127912
      7.05364     11.35851     14.96193        -0.134993     -0.129903     -0.068924
      5.85709      7.93256     15.45804         0.000519      0.060612     -0.175859
     12.49333     10.16680     15.49482         0.013883     -0.069452     -0.159908
      9.22806      5.48075     15.69757         0.046000     -0.007409     -0.110583
     12.89642      3.26895     15.92612        -0.020387     -0.042591     -0.040612
      6.12659      0.83496     16.05307         0.045043      0.059582      0.067459
      3.15117      5.26718     16.72612        -0.018468     -0.015348     -0.025099
     16.08199     11.88194     16.81332         0.158057     -0.017070     -0.051313
     12.96392      6.78065     17.43654         0.043811     -0.068458     -0.084700
      9.57667      2.23474     17.69123         0.038812      0.051135      0.058491
      9.40258      9.88414     17.73248        -0.069550      0.033891     -0.112689
      2.13232      1.03130     18.11043        -0.135512     -0.012628     -0.127054
      7.33040      7.06193     19.05971         0.016867      0.009020      0.012505
     13.18476     11.45373     18.98908         0.006915     -0.018962     -0.032522
     16.25960      9.00311     19.40002        -0.001319      0.012358     -0.025971
     13.19815      3.44541     19.86378        -0.042435     -0.027826     -0.015161
     16.80707     12.56437     20.41156         0.004817     -0.021405     -0.004528
     11.37825      8.26451     20.54733        -0.039673      0.001507     -0.025837
      6.51983      3.42626     20.69704         0.093450      0.027812     -0.000529
      7.46904     11.31114     20.96772        -0.002514     -0.022049     -0.022410
      4.13470      5.67023     22.13562         0.046360      0.044194      0.024992
      3.60903      2.09295     22.21817        -0.011751     -0.067917      0.045536
      7.72493      7.92242     22.81137        -0.001005     -0.007013     -0.006850
     16.43722     10.27701      9.90453        -0.015477      0.021216      0.017143
     14.14010      4.89203     16.76618         0.037531      0.023325      0.048931
      6.73879      9.42746     13.65008        -0.067849      0.021151      0.155617
      4.06576      3.77253     20.70809        -0.183598      0.024822     -0.170102
      5.15193      9.02124     11.78770        -0.007255      0.005388     -0.006570
      2.48696      3.55517     18.78835         0.099040      0.070357      0.087791
     13.31986      1.25290      8.90185        -0.032430     -0.008862      0.016391
      8.77403     10.27687     10.46147        -0.033900      0.004779     -0.000312
      4.10906      3.09922     11.03371         0.016420     -0.018250      0.017707
     12.81793     10.82387     12.16239        -0.003209     -0.011067     -0.017302
      8.02005      5.69872     12.39388         0.009861     -0.004676     -0.013549
     17.05977     12.12432     13.62292         0.015014      0.043365     -0.102772
     11.97624      6.90845     14.17236         0.025117      0.100794      0.063352
      2.91858      2.15066     15.04372         0.004629     -0.069848     -0.052204
     15.49636      8.56564     16.10083         0.030433      0.024023      0.165616
      6.48175      4.15169     17.29288        -0.081084     -0.051008      0.000168
      5.90572     10.45532     18.05376         0.030930     -0.021827      0.113309
     10.39542      5.30043     19.00194         0.035381     -0.043267      0.034494
      5.27936      0.20132     19.29520         0.002122      0.039029      0.060142
     14.29632      6.60396     20.63998         0.042127     -0.033970      0.017553
      9.05135      1.13471     21.09694         0.007331      0.020155      0.021079
      4.91956      9.59471     22.24728        -0.009374     -0.022994     -0.002043
 -----------------------------------------------------------------------------------
    total drift:                               -0.040559      0.029613     -0.009026
```

For NH₃ alone:

```
  FREE ENERGIE OF THE ION-ELECTRON SYSTEM (eV)
  ---------------------------------------------------
  free  energy   TOTEN  =       -20.19720939 eV

  energy  without entropy=      -20.19720939  energy(sigma->0) =      -20.19720939
```

So E = −963.4560 − (−942.6834) − (−20.1972) = −0.575 eV, against PET-MAD's −0.534. The largest force on the molecule's atoms is 0.12 eV/Å.

With CO₂:

```
       N       E                     dE             d eps       ncg     rms          rms(c)
DAV:   1    -0.968293095771E+03   -0.96829E+03   -0.17142E+01   960   0.105E+01    0.780E+00
DAV:   2    -0.968179690063E+03    0.11341E+00   -0.18593E+00  1080   0.646E+00    0.555E+00
DAV:   3    -0.968170355323E+03    0.93347E-02   -0.50593E-01  1305   0.278E+00    0.352E+00
DAV:   4    -0.968174388165E+03   -0.40328E-02   -0.16137E-01  1320   0.104E+00    0.216E+00
DAV:   5    -0.968174675785E+03   -0.28762E-03   -0.41575E-02  1350   0.100E+00    0.191E+00
DAV:   6    -0.968175365118E+03   -0.68933E-03   -0.63803E-02  1350   0.743E-01    0.530E-01
DAV:   7    -0.968171893537E+03    0.34716E-02   -0.20669E-02  1320   0.710E-01    0.322E-01
DAV:   8    -0.968172306041E+03   -0.41250E-03   -0.66631E-03  1215   0.177E-01    0.193E-01
DAV:   9    -0.968172306214E+03   -0.17336E-06   -0.75390E-04   990   0.912E-02
   1 F= -.96817231E+03 E0= -.96817231E+03  d E =-.544742E-83

  FREE ENERGIE OF THE ION-ELECTRON SYSTEM (eV)
  ---------------------------------------------------
  free  energy   TOTEN  =      -968.17230621 eV

  energy  without entropy=     -968.17230621  energy(sigma->0) =     -968.17230621

 dipolmoment           0.000000      0.000000      0.805778 electrons x Angstroem

 POSITION                                       TOTAL-FORCE (eV/Angst)
 -----------------------------------------------------------------------------------
     13.64493      3.84935     12.07091        -0.008648     -0.023200      0.024042
     15.46169     11.14940     19.00895         0.034998      0.007069      0.035969
     11.04215     11.32909     22.54045         0.009036     -0.027333     -0.074915
     10.26119     10.49309     22.69307        -0.173198     -0.166766      0.088334
     11.82229     12.17653     22.37551         0.141535      0.181239     -0.003007
     12.52835      9.10710      8.75354        -0.001418     -0.031141     -0.018801
     11.50571      5.07617      9.88428        -0.000043      0.012744     -0.020407
      8.53615      0.90242      9.03873        -0.013842     -0.027743     -0.054305
     15.35335      6.84754     11.02356        -0.017017     -0.035143     -0.005063
     10.07416      2.04144     11.41097         0.024898      0.013327      0.003593
      6.79291      1.64069     13.49661        -0.057524      0.001975      0.082215
      4.16673      6.24736     13.88084         0.067724     -0.019165      0.016959
     10.34881      3.13352     15.12699         0.012907     -0.009206      0.149833
      9.91832     11.15241     15.17403        -0.054783      0.059402      0.114294
     13.39647     12.63523     16.47268        -0.035750      0.009174      0.064403
      8.27671      7.73470     16.65112         0.060524      0.135723     -0.005271
     12.37281      1.51325     17.99017         0.043161      0.000208      0.092193
     11.98667      9.27176     18.09540        -0.051648      0.046141      0.136906
      8.85833      8.96180     20.83812        -0.014114     -0.028402     -0.015135
      1.47050      0.95161     20.76905         0.030693      0.075253      0.010466
      6.71562      5.96760     21.45772        -0.036316     -0.054473     -0.014108
     10.42099      2.91056      8.75796         0.001560     -0.001924      0.044784
     11.59175     11.50270      8.81973        -0.032875      0.019179      0.018229
     15.05444      8.74397      9.13513        -0.008328     -0.010260     -0.002855
      5.41079     10.70127      9.70005         0.018049     -0.037065      0.032941
     14.12966      4.61874      9.83962         0.009074      0.000289      0.017393
     15.30974     12.32729     10.40878         0.004949      0.004178     -0.016884
     11.13619      7.68044     10.49459        -0.012066     -0.010677      0.018712
      7.48428      2.48350     10.94270        -0.034181     -0.006146      0.017057
      4.86783      6.47683     11.17055         0.020051      0.024187      0.008454
      9.77551     12.50985     12.63008         0.006227      0.008620      0.025007
     11.27212      4.12593     12.43600        -0.010267      0.000102      0.004955
      1.15832      1.65615     12.06093         0.023088     -0.010325     -0.013662
     15.77624      8.99792     12.75576         0.062840     -0.005881     -0.018876
     14.88338      5.34286     13.34640         0.071987     -0.001307     -0.121572
      9.36835      1.00047     13.80755         0.079088     -0.046658      0.156718
      9.03917      8.76974     13.93596        -0.103846     -0.007496     -0.118205
      5.60864      3.98846     14.01067         0.013600      0.063123     -0.125410
      7.05364     11.35851     14.96193        -0.138059     -0.131575     -0.081368
      5.85709      7.93256     15.45804         0.000694      0.052564     -0.177040
     12.49333     10.16680     15.49482         0.034907     -0.055313     -0.128618
      9.22806      5.48075     15.69757         0.042767     -0.022408     -0.132368
     12.89642      3.26895     15.92612        -0.020669     -0.040135     -0.028610
      6.12659      0.83496     16.05307         0.037331      0.058278      0.118593
      3.15117      5.26718     16.72612        -0.029800     -0.030346     -0.011307
     16.08199     11.88194     16.81332         0.090432     -0.017033     -0.046798
     12.96392      6.78065     17.43654         0.088976     -0.093731     -0.130661
      9.57667      2.23474     17.69123         0.066821      0.073578     -0.032248
      9.40258      9.88414     17.73248        -0.045324      0.051026     -0.147556
      2.13232      1.03130     18.11043        -0.118577      0.004379     -0.128354
      7.37521      7.04284     19.09102         0.006368      0.019476      0.026671
     13.14972     11.52632     19.05842        -0.009617     -0.009938     -0.004087
     16.22273      8.98630     19.37422        -0.011349      0.034975     -0.030642
     13.16448      3.40682     19.87903        -0.048790     -0.027752     -0.003554
     16.84977     12.51142     20.36297        -0.003074     -0.023379      0.005644
     11.39788      8.16739     20.51085        -0.046823      0.029997     -0.014780
      6.48863      3.35353     20.71406         0.098656      0.018633     -0.024785
      7.38928     11.26196     20.95398         0.011475      0.003213     -0.006849
      4.14155      5.64712     22.14588         0.037718      0.018727      0.006414
      3.56352      2.07739     22.23026         0.005041     -0.079474      0.039309
      7.65927      7.81509     22.92396        -0.006298      0.001953     -0.042150
     16.43722     10.27701      9.90453        -0.015562      0.020338      0.020685
     14.14010      4.89203     16.76618         0.034889      0.037125      0.044103
      6.73879      9.42746     13.65008        -0.063680      0.026441      0.166858
      4.03972      3.75338     20.72135        -0.122576      0.015778     -0.139707
      5.15193      9.02124     11.78770        -0.009282      0.007769     -0.006346
      2.48696      3.55517     18.78835         0.048240      0.043318      0.057482
     13.31986      1.25290      8.90185        -0.032367     -0.009472      0.016625
      8.77403     10.27687     10.46147        -0.034736      0.004407      0.001643
      4.10906      3.09922     11.03371         0.016024     -0.018555      0.018113
     12.81793     10.82387     12.16239        -0.003668     -0.011893     -0.018275
      8.02005      5.69872     12.39388         0.009633     -0.002098     -0.013486
     17.05977     12.12432     13.62292         0.018126      0.039669     -0.102498
     11.97624      6.90845     14.17236         0.024368      0.103839      0.064659
      2.91858      2.15066     15.04372         0.007402     -0.075005     -0.054095
     15.49636      8.56564     16.10083         0.034806      0.010273      0.134933
      6.48175      4.15169     17.29288        -0.086747     -0.043328      0.027819
      5.90572     10.45532     18.05376         0.017736     -0.069804      0.110297
     10.40250      5.30666     18.97132         0.035308     -0.014414      0.035641
      5.24657      0.15136     19.32793        -0.016335      0.049895      0.008317
     14.31252      6.57083     20.63691         0.023351     -0.042263      0.022850
      9.35640      1.39858     20.97518        -0.003489      0.015207      0.035023
      4.87839      9.50150     22.23335         0.005630     -0.024562      0.009525
 -----------------------------------------------------------------------------------
    total drift:                               -0.031501      0.033898     -0.023057
```

For CO₂ alone:

```
  FREE ENERGIE OF THE ION-ELECTRON SYSTEM (eV)
  ---------------------------------------------------
  free  energy   TOTEN  =       -25.19075556 eV

  energy  without entropy=      -25.19075556  energy(sigma->0) =      -25.19075556
```

So E = −968.1723 − (−942.6834) − (−25.1908) = −0.298 eV, against PET-MAD's −0.418. The largest force on the molecule's atoms is 0.26 eV/Å.

With H₂O, split:

```
       N       E                     dE             d eps       ncg     rms          rms(c)
DAV:   1    -0.958112248202E+03   -0.95811E+03   -0.16956E+01   990   0.101E+01    0.782E+00
DAV:   2    -0.958009910398E+03    0.10234E+00   -0.17215E+00  1140   0.635E+00    0.545E+00
DAV:   3    -0.958001404373E+03    0.85060E-02   -0.60722E-01  1365   0.299E+00    0.363E+00
DAV:   4    -0.957996672349E+03    0.47320E-02   -0.14501E-01  1365   0.118E+00    0.201E+00
DAV:   5    -0.957998114559E+03   -0.14422E-02   -0.67960E-02  1395   0.127E+00    0.159E+00
DAV:   6    -0.957995248094E+03    0.28665E-02   -0.64813E-02  1425   0.727E-01    0.481E-01
DAV:   7    -0.957992661671E+03    0.25864E-02   -0.13215E-02  1275   0.634E-01    0.270E-01
DAV:   8    -0.957993041204E+03   -0.37953E-03   -0.62797E-03  1275   0.163E-01    0.335E-01
DAV:   9    -0.957992813268E+03    0.22794E-03   -0.85484E-04   945   0.103E-01    0.147E-01
DAV:  10    -0.957993294040E+03   -0.48077E-03   -0.44294E-04  1020   0.972E-02    0.295E-01
DAV:  11    -0.957993328468E+03   -0.34428E-04   -0.96195E-05   735   0.198E-02
   1 F= -.95799333E+03 E0= -.95799333E+03  d E =-.721694E-26

  FREE ENERGIE OF THE ION-ELECTRON SYSTEM (eV)
  ---------------------------------------------------
  free  energy   TOTEN  =      -957.99332847 eV

  energy  without entropy=     -957.99332847  energy(sigma->0) =     -957.99332847

 dipolmoment           0.000000      0.000000      0.918656 electrons x Angstroem

 POSITION                                       TOTAL-FORCE (eV/Angst)
 -----------------------------------------------------------------------------------
     14.15110      3.90335     21.60754        -0.103385     -0.011093      0.009057
      3.65001      4.23325     20.01114         0.004656      0.005116     -0.085808
     13.64493      3.84935     12.07091        -0.014042     -0.025248      0.021596
     15.53837     11.13620     19.01731        -0.026154     -0.009175      0.035001
      1.61935      4.36353     22.17186         0.040663     -0.013076      0.075197
     12.52835      9.10710      8.75354        -0.002477     -0.031256     -0.019430
     11.50571      5.07617      9.88428        -0.002051      0.013751     -0.020439
      8.53615      0.90242      9.03873        -0.014221     -0.027085     -0.054911
     15.35335      6.84754     11.02356        -0.016502     -0.033326     -0.008516
     10.07416      2.04144     11.41097         0.023543      0.013403      0.006141
      6.79291      1.64069     13.49661        -0.054000      0.003756      0.089086
      4.16673      6.24736     13.88084         0.087570     -0.011419     -0.001951
     10.34881      3.13352     15.12699         0.002154     -0.013307      0.178445
      9.91832     11.15241     15.17403        -0.055421      0.063780      0.119749
     13.39647     12.63523     16.47268        -0.022548      0.024086      0.099293
      8.27671      7.73470     16.65112         0.059911      0.146848     -0.059626
     12.37281      1.51325     17.99017        -0.051831     -0.053709      0.001185
     11.98667      9.27176     18.09540        -0.089701      0.035734      0.096556
      8.71517      8.90885     20.61975        -0.002579     -0.039437      0.008198
      1.53981      0.82698     20.78441        -0.010484      0.013595     -0.008898
      6.78250      5.79498     21.34629        -0.012099     -0.003190     -0.005688
     10.42099      2.91056      8.75796         0.001942     -0.001544      0.042552
     11.59175     11.50270      8.81973        -0.032406      0.019602      0.016381
     15.05444      8.74397      9.13513        -0.008384     -0.011117     -0.003144
      5.41079     10.70127      9.70005         0.017786     -0.035074      0.030633
     14.12966      4.61874      9.83962         0.010390      0.001472      0.018490
     15.30974     12.32729     10.40878         0.005792      0.004013     -0.018431
     11.13619      7.68044     10.49459        -0.010969     -0.010102      0.016301
      7.48428      2.48350     10.94270        -0.035113     -0.006325      0.013635
      4.86783      6.47683     11.17055         0.016810      0.025102      0.008230
      9.77551     12.50985     12.63008         0.002336      0.009976      0.022658
     11.27212      4.12593     12.43600        -0.005951      0.000431      0.001361
      1.15832      1.65615     12.06093         0.026953     -0.009237     -0.008242
     15.77624      8.99792     12.75576         0.059999     -0.008632     -0.014013
     14.88338      5.34286     13.34640         0.083458      0.000095     -0.105193
      9.36835      1.00047     13.80755         0.081355     -0.053244      0.146252
      9.03917      8.76974     13.93596        -0.106011     -0.003012     -0.121631
      5.60864      3.98846     14.01067        -0.010466      0.061346     -0.147115
      7.05364     11.35851     14.96193        -0.139674     -0.110940     -0.072660
      5.85709      7.93256     15.45804        -0.014943      0.070674     -0.217246
     12.49333     10.16680     15.49482         0.037371     -0.047600     -0.121695
      9.22806      5.48075     15.69757         0.040704     -0.008654     -0.150838
     12.89642      3.26895     15.92612         0.013714     -0.055925     -0.063535
      6.12659      0.83496     16.05307         0.021048      0.037594      0.130252
      3.15117      5.26718     16.72612         0.008975     -0.167327      0.177239
     16.08199     11.88194     16.81332         0.132591     -0.023848     -0.038102
     12.96392      6.78065     17.43654         0.052137     -0.119865     -0.038874
      9.57667      2.23474     17.69123         0.143385     -0.013932     -0.096276
      9.40258      9.88414     17.73248        -0.086532      0.089962     -0.191107
      2.13232      1.03130     18.11043         0.092923      0.317897      0.115749
      7.22307      7.12232     19.01773        -0.007341     -0.008432      0.021980
     13.22320     11.46052     19.09347        -0.004466     -0.012996     -0.027934
     16.29866      8.97498     19.37453        -0.002111      0.011135     -0.008958
     13.11356      3.45248     19.73731         0.048695     -0.017462      0.008755
     16.91278     12.50698     20.36971         0.042347     -0.030512     -0.014904
     11.21647      8.19828     20.45887         0.016399      0.019149     -0.004665
      6.91934      3.32736     20.50638        -0.011190      0.019507     -0.037257
      7.42845     11.22742     20.97694         0.019171      0.042562     -0.013396
      4.41353      5.61580     22.63760         0.015952      0.000064     -0.011304
      3.79217      1.92940     22.14076        -0.065574     -0.045847     -0.026522
      7.70335      7.71926     22.77739        -0.028298     -0.006487     -0.038163
     16.43722     10.27701      9.90453        -0.015289      0.021183      0.016542
     14.14010      4.89203     16.76618        -0.018199      0.052628      0.064033
      6.73879      9.42746     13.65008        -0.070880      0.003764      0.166785
      3.29757      4.01105     21.59104         0.043872      0.047551      0.034934
      5.15193      9.02124     11.78770        -0.001717      0.008006     -0.003953
      2.48696      3.55517     18.78835        -0.280886     -0.039714     -0.137829
     13.31986      1.25290      8.90185        -0.033197     -0.009858      0.014294
      8.77403     10.27687     10.46147        -0.035044      0.003796      0.000978
      4.10906      3.09922     11.03371         0.020933     -0.017640      0.014948
     12.81793     10.82387     12.16239        -0.005023     -0.009776     -0.018677
      8.02005      5.69872     12.39388         0.010082     -0.002773     -0.008172
     17.05977     12.12432     13.62292         0.014470      0.040241     -0.108387
     11.97624      6.90845     14.17236         0.014469      0.103738      0.074492
      2.91858      2.15066     15.04372         0.018413     -0.084117     -0.103918
     15.49636      8.56564     16.10083         0.026366      0.022598      0.147056
      6.48175      4.15169     17.29288        -0.028449     -0.056528      0.023117
      5.90572     10.45532     18.05376         0.057915     -0.076117      0.067601
     10.26875      5.30087     18.99648         0.025000     -0.018487      0.047157
      5.36971      0.13633     19.39451         0.001937      0.055160      0.007534
     14.14082      6.89291     20.78977         0.024567     -0.001553     -0.012066
      9.40709      1.34463     21.01094         0.060059      0.020291      0.041297
      4.94692      9.43822     22.26471         0.006794     -0.033608      0.018732
 -----------------------------------------------------------------------------------
    total drift:                               -0.026828      0.009130     -0.005899
```

So E = −957.9933 − (−942.6834) − (−15.0644) = −0.245 eV, against PET-MAD's −0.234. The largest force on the molecule's atoms is 0.10 eV/Å.

### Result

| Molecule | PET-MAD (eV) | DFT at that geometry, where checked (eV) | Closest contacts (Å) |
| --- | --- | --- | --- |
| H₂O | −0.75 | −0.81 | H–Cl 2.14, O–Na 2.55 |
| NH₃ | −0.53 | −0.58 | H–Cl 2.68, N–Cs 3.35 |
| CO₂ | −0.42 | −0.30 | O–Na 2.78, C–Na 3.64 |
| H₂O, split | −0.23 | −0.25 | H–Ga 1.63, O–Ga 1.81 |
| CO | −0.19 |  | C–Cl 3.15, O–Cl 3.59 |

DFT differs from PET-MAD by −0.06, −0.04, +0.12 and −0.01 eV. The largest in size, 0.12 eV, is taken as PET-MAD's error bar for the molecules that were checked.

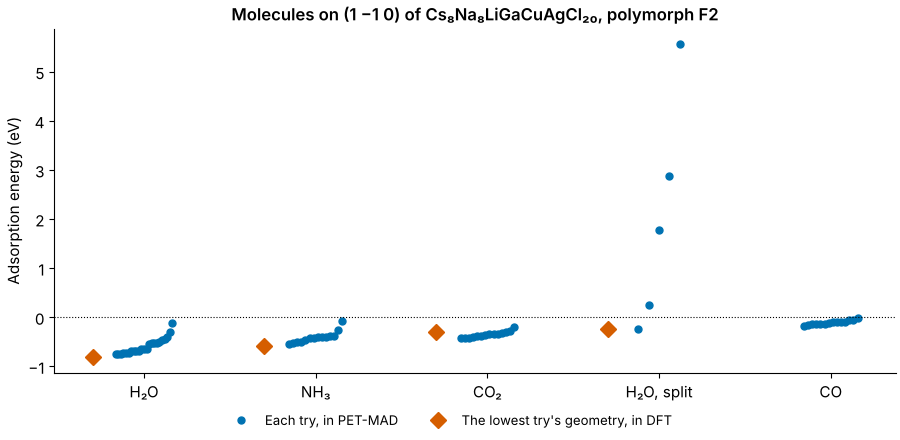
The adsorption energy at the end of each try that counts. Below zero the molecule is bound.

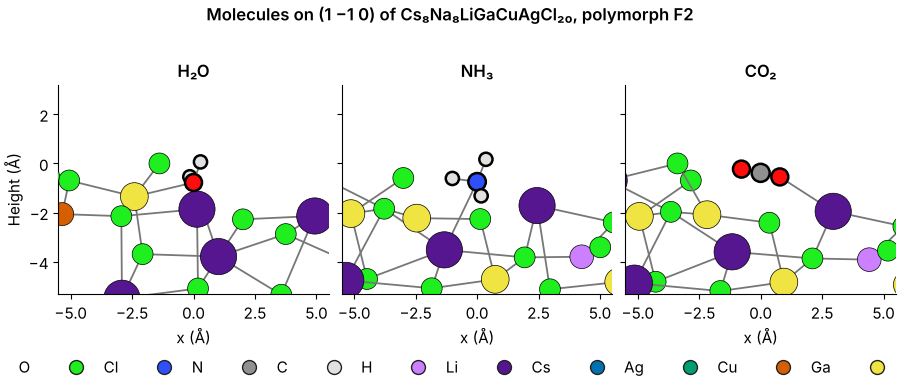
The geometries of the most strongly bound molecules in PET-MAD, seen along y, with a slice of the slab 7.2 Å deep. The molecule's atoms have heavy outlines and are drawn in front, and heights are from the face's outermost atom, which can lie outside the slice.

### Limits

These are static energies at 0 K for one molecule in each cell, with no zero-point energy or entropy. No barrier to splitting was calculated, and a search from random starts can miss the lowest site. Molecules with a spin, such as O₂, were left out, as PET-MAD has none. CO₂ was only started straight, and its lowest try stayed nearly so. Bent and bonded to the face, it might bind far more strongly. Under H₂O, split, an atom of the face moves 1.2 Å.
